# Simulated properties of Ga2Sb5F21, polymorph S2 (part 2 of 2)

The nominal charges in Ga2Sb5F21 are Ga +3, Sb +3 and F -1. A structure search gave the polymorphs and their orderings their names. “The learned potential” is the interatomic potential of that search. PET-MAD and PET-OMat are open learned potentials, and are named wherever they're used. Our DFT code, like VASP, is a plane-wave DFT code. These logs supplement a report on the compound, whose other calculations supply the inputs that aren't derived here.

S2, an ordered state, as relaxed in r²SCAN+rVV10 with no U, in fractional coordinates:
P1; a 4.724, b 8.628, c 9.941, α 88.5, β 89.3, γ 81.1
Ga 0.478 0.401 0.550
Ga 0.918 0.564 0.782
Sb 0.147 0.133 0.323
Sb 0.791 0.967 0.658
Sb 0.457 0.344 0.017
Sb 0.958 0.631 0.301
Sb 0.377 0.859 0.002
F 0.529 0.534 0.105
F 0.067 0.022 0.783
F 0.705 0.221 0.629
F 0.576 0.010 0.902
F 0.277 0.327 0.231
F 0.134 0.575 0.933
F 0.726 0.812 0.110
F 0.226 0.270 0.487
F 0.544 0.057 0.361
F 0.221 0.574 0.462
F 0.194 0.799 0.267
F 0.616 0.716 0.852
F 0.805 0.242 0.104
F 0.312 0.058 0.123
F 0.754 0.398 0.870
F 0.713 0.407 0.401
F 0.723 0.759 0.424
F 0.098 0.975 0.524
F 0.225 0.424 0.705
F 0.047 0.740 0.697
F 0.682 0.545 0.634
Ga has 6 F at 1.84–1.97 Å; Sb has 3 or 4 F at 1.90–2.29 Å.
By those neighbours, the Ga polyhedra share corners with one another and form chains; the Sb polyhedra share corners with one another and form isolated groups. All the bonds between cations and anions together form a three-dimensional network.

A calculation below may use another cell or other axes, or relax the structure again.

## NMR shieldings of Ga2Sb5F21, polymorph S2

A magnetic field drives currents in the electrons, whose own field at a nucleus is −σB. The shielding tensor σ has principal values σ₁₁ ≤ σ₂₂ ≤ σ₃₃. Their mean is the isotropic shielding, which places a line under fast spinning. The span σ₃₃ − σ₁₁ and the skew, 3(mean − σ₂₂)/span, give the shape of a powder's line at rest. A spectrum shows shifts and not shieldings, δ = σ(reference) − σ, so each reference here is calculated too.

VASP finds the currents by linear response with gauge-including projectors (GIPAW), at a cutoff of 600 eV and with scalar relativity. It has that response neither for hybrids nor with the kinetic-energy density, so the functional is r²SCAN-L, the form of r²SCAN that takes the density's Laplacian in its place, on the structures as r²SCAN+rVV10 relaxed them. Its gaps are too narrow, which tends to stretch the differences between sites. The k-meshes are moved off Γ, which makes them converge faster, and each crystal is run on two. Their difference is the error bar, which leaves out the functional's error, vibrations and spin–orbit coupling. That last omission matters at and beside Sb.

VASP lists each atom's tensor without and with the field of the sample's own magnetisation. The first is used here, and that field is added for a sphere from the valence electrons' susceptibility, since spherical cores add nothing to another nucleus's isotropic shielding. VASP has two approximations to that susceptibility, and this is the one called vGv, whereas its own second column takes pGv. The tensors are then averaged over the crystal's symmetry, of which VASP may use only a part.

Polymorph S2 has the space group P1 and 28 atoms in its cell.

For reference, SbF3 and GaF3 are relaxed in the same way and put through the same calculation. They made up the lowest mixture of competing phases at 0 K in the learned potential of the structure search. DFT may favour another mixture, so a sample that split could hold other phases, with other spectra.

### Ga2Sb5F21, polymorph S2

Within 0.02 Å its space group is P1, and its cell of 28 atoms has these vectors in Å, which fix x, y and z: a₁ = (4.7242, 0.0000, 0.0000); a₂ = (1.3320, 8.5242, 0.0000); a₃ = (0.1250, 0.2411, 9.9372). Each atom's number in VASP's tables for this cell (a supercell has its own), its site and its fractional coordinates are:

```
  1 F1    0.52948 0.53378 0.10474
  2 F2    0.06716 0.02228 0.78262
  3 F3    0.70471 0.22132 0.62867
  4 F4    0.57555 0.01034 0.90170
  5 F5    0.27678 0.32666 0.23083
  6 F6    0.13382 0.57498 0.93317
  7 F7    0.72588 0.81164 0.10989
  8 F8    0.22637 0.27025 0.48717
  9 F9    0.54401 0.05684 0.36108
 10 F10   0.22091 0.57395 0.46199
 11 F11   0.19360 0.79879 0.26679
 12 F12   0.61601 0.71630 0.85202
 13 F13   0.80493 0.24171 0.10399
 14 F14   0.31181 0.05758 0.12309
 15 F15   0.75423 0.39827 0.86992
 16 F16   0.71308 0.40706 0.40095
 17 F17   0.72336 0.75899 0.42422
 18 F18   0.09796 0.97457 0.52419
 19 F19   0.22533 0.42354 0.70473
 20 F20   0.04732 0.74026 0.69656
 21 F21   0.68235 0.54462 0.63391
 22 Ga1   0.47843 0.40139 0.55029
 23 Ga2   0.91829 0.56426 0.78200
 24 Sb1   0.14685 0.13289 0.32300
 25 Sb2   0.79136 0.96657 0.65806
 26 Sb3   0.45705 0.34392 0.01695
 27 Sb4   0.95782 0.63052 0.30060
 28 Sb5   0.37724 0.85877 0.00210
```

| Site | Atoms in the cell | Neighbours (within 1.2 times either atom's nearest, as they are or scaled by covalent radii, with no atom but hydrogen between; a cation among anions lists only those) |
| --- | --- | --- |
| F1 | 1 | 1 Sb at 1.95 Å |
| F2 | 1 | 1 Sb at 1.93 Å |
| F3 | 1 | 1 Ga at 1.90 Å; 1 Sb at 2.19 Å |
| F4 | 1 | 1 Sb at 1.97 Å |
| F5 | 1 | 2 Sb at 2.06–2.29 Å |
| F6 | 1 | 1 Ga at 1.84 Å |
| F7 | 1 | 1 Sb at 1.96 Å |
| F8 | 1 | 1 Ga at 1.89 Å; 1 Sb at 2.11 Å |
| F9 | 1 | 1 Sb at 1.93 Å |
| F10 | 1 | 1 Ga at 1.97 Å; 1 Sb at 2.04 Å |
| F11 | 1 | 1 Sb at 1.98 Å |
| F12 | 1 | 1 Ga at 1.92 Å; 1 Sb at 2.15 Å |
| F13 | 1 | 1 Sb at 1.94 Å |
| F14 | 1 | 2 Sb at 2.10–2.20 Å |
| F15 | 1 | 1 Ga at 1.92 Å; 1 Sb at 2.11 Å |
| F16 | 1 | 1 Ga at 1.85 Å |
| F17 | 1 | 1 Sb at 1.90 Å |
| F18 | 1 | 1 Sb at 1.96 Å |
| F19 | 1 | 2 Ga at 1.91–1.93 Å |
| F20 | 1 | 1 Ga at 1.90 Å; 1 Sb at 2.16 Å |
| F21 | 1 | 2 Ga at 1.88–1.89 Å |
| Ga1 | 1 | 6 F at 1.85–1.97 Å |
| Ga2 | 1 | 6 F at 1.84–1.92 Å |
| Sb1 | 1 | 4 F at 1.93–2.20 Å |
| Sb2 | 1 | 4 F at 1.93–2.19 Å |
| Sb3 | 1 | 4 F at 1.94–2.29 Å |
| Sb4 | 1 | 3 F at 1.90–2.04 Å |
| Sb5 | 1 | 4 F at 1.96–2.15 Å |

The main mesh makes the crystal repeat after at least 19.9 Å, with 30 k-points. On it r²SCAN-L's least direct gap is 4.98 eV. VASP's susceptibility, in 10⁻⁶ cm³ per mole of cells, and its tensors, in ppm, are:

```
Approximate magnetic susceptibility, vGv (10^-6 cm^3/mole)
     1       -195.799854         -1.901519         -0.979914
     2         -1.738647       -199.883972         -2.279308
     3         -0.882060         -2.336592       -195.210315

CSA tensor (J. Mason, Solid State Nucl. Magn. Reson. 2, 285 (1993))
  for chemical shielding  (including the isotropic core contribution)
  BDIR labels direction of applied magnetic field (i.e. B0)
  For BDIR==1, B0 along x-axis, etc.
  Induced field listed along cartesian directions for each BDIR
 ------------------------------------------------------------------------------------------
                 EXCLUDING G=0 CONTRIBUTION              INCLUDING G=0 CONTRIBUTION
 ------------------------------------------------------------------------------------------
  ion  BDIR            X           Y           Z                X           Y           Z
          (   iso_shield        span        skew ) (   iso_shield        span        skew )
 ------------------------------------------------------------------------------------------
    1     1     156.2216     54.4454     32.5020         163.9325     54.5121     32.5180
          2      54.9876    238.0524     59.2197          55.0447    245.8538     59.2709
          3      37.5314     55.1055    158.4183          37.5454     55.1573    166.1052
          (     184.2308    175.2879      0.8794 ) (     191.9638    175.4503      0.8796 )
    2     1     235.8759     30.1612     95.8997         243.5869     30.2280     95.9156
          2      31.5579    138.2340     12.5194          31.6150    146.0354     12.5705
          3      91.5636     16.8186    184.4891          91.5776     16.8704    192.1759
          (     186.1997    203.0340      0.7693 ) (     193.9327    203.0905      0.7687 )
    3     1     182.7139     -4.3008      6.3095         190.4249     -4.2340      6.3255
          2      -5.0159    342.0775    -27.7299          -4.9589    349.8789    -27.6788
          3      13.4669    -23.2196    207.4743          13.4809    -23.1678    215.1611
          (     244.0886    167.8489      0.6782 ) (     251.8216    167.9276      0.6779 )
    4     1     176.6860     53.6791    -63.3858         184.3969     53.7459    -63.3699
          2      58.6895    174.2654    -26.6854          58.7466    182.0668    -26.6342
          3     -66.0284    -28.4382    171.2969         -66.0143    -28.3864    178.9838
          (     174.0828    173.3553      0.4885 ) (     181.8158    173.4123      0.4872 )
    5     1     121.2832     34.3380    -52.4273         128.9941     34.4047    -52.4114
          2      44.8878    176.7511    -32.4095          44.9449    184.5525    -32.3583
          3     -51.8070    -33.5920    199.6803         -51.7929    -33.5402    207.3672
          (     165.9049    165.8978      0.2275 ) (     173.6379    165.9173      0.2260 )
    6     1     213.3851    -22.7278     46.8235         221.0960    -22.6610     46.8394
          2     -24.0895    245.5816     -8.0659         -24.0324    253.3830     -8.0147
          3      40.4713    -11.2027    230.6871          40.4853    -11.1509    238.3739
          (     229.8846    105.7761     -0.0947 ) (     237.6176    105.7442     -0.0976 )
    7     1     243.9460    -32.5210     79.6504         251.6569    -32.4543     79.6663
          2     -30.0808    131.8722    -32.1910         -30.0237    139.6736    -32.1398
          3      83.6140    -34.1246    171.6918          83.6280    -34.0728    179.3787
          (     182.5034    199.0864      0.7901 ) (     190.2364    199.0147      0.7900 )
    8     1     206.6955     32.8288     51.8934         214.4064     32.8955     51.9093
          2      37.5442    234.9507     58.4156          37.6013    242.7521     58.4668
          3      55.6350     55.6439    233.0219          55.6490     55.6957    240.7087
          (     224.8894    161.9930      0.6994 ) (     232.6224    162.1180      0.6997 )
    9     1     286.9719    -44.1476     39.7039         294.6828    -44.0808     39.7198
          2     -48.2518    140.3954      4.1758         -48.1947    148.1968      4.2270
          3      35.7598     10.6978    130.2043          35.7739     10.7496    137.8912
          (     185.8572    199.0812      0.6509 ) (     193.5903    199.0652      0.6498 )
   10     1     229.4416    -28.1329     58.7099         237.1525    -28.0662     58.7259
          2     -22.4599    174.3784    -26.4983         -22.4028    182.1798    -26.4471
          3      64.4163    -33.9388    270.0805          64.4304    -33.8870    277.7674
          (     224.6335    161.0989      0.7330 ) (     232.3666    160.9390      0.7346 )
   11     1     183.7129     82.2125      3.0045         191.4238     82.2792      3.0204
          2      73.7315    225.2911    -21.1809          73.7886    233.0925    -21.1297
          3       0.7752    -17.1097    100.6328           0.7892    -17.0579    108.3197
          (     169.8789    192.4393      0.6287 ) (     177.6120    192.5499      0.6294 )
   12     1     206.1277    -53.4665    -64.5550         213.8386    -53.3998    -64.5391
          2     -58.7846    233.7264     36.7697         -58.7276    241.5278     36.8209
          3     -67.7469     38.1227    232.2211         -67.7329     38.1745    239.9080
          (     224.0251    185.3553      0.4501 ) (     231.7581    185.2979      0.4506 )
   13     1     253.0260    -60.2508     73.4189         260.7370    -60.1841     73.4348
          2     -59.1088    127.2962    -31.7929         -59.0518    135.0976    -31.7417
          3      70.8210    -34.4218    193.1727          70.8350    -34.3700    200.8595
          (     191.1650    221.4655      0.6163 ) (     198.8980    221.3050      0.6174 )
   14     1      81.0927     -4.9827    -14.6742          88.8036     -4.9159    -14.6583
          2      -2.6037    186.6008     64.9147          -2.5466    194.4022     64.9659
          3     -19.7542     61.1927    201.1636         -19.7401     61.2445    208.8505
          (     156.2857    180.3457      0.4069 ) (     164.0187    180.4176      0.4071 )
   15     1     266.7793     44.1208    -63.1136         274.4902     44.1875    -63.0977
          2      40.7097    217.2949    -38.2636          40.7668    225.0963    -38.2125
          3     -69.0090    -38.8432    240.6612         -68.9949    -38.7914    248.3481
          (     241.5785    161.1116      0.9054 ) (     249.3115    161.0625      0.9059 )
   16     1     261.6828     11.4910    -43.6413         269.3937     11.5577    -43.6253
          2      18.5035    239.5266    -26.4930          18.5606    247.3280    -26.4418
          3     -38.5342    -17.9570    252.6962         -38.5201    -17.9052    260.3830
          (     251.3019     94.9109      0.6099 ) (     259.0349     94.8476      0.6106 )
   17     1     116.2723    -58.5021    -38.2981         123.9832    -58.4353    -38.2822
          2     -66.5777    201.1946     84.7991         -66.5206    208.9960     84.8503
          3     -41.9967     83.7337    228.0525         -41.9826     83.7855    235.7393
          (     181.8398    241.5692      0.5441 ) (     189.5729    241.5365      0.5450 )
   18     1     195.8390      8.8613    -85.6009         203.5500      8.9280    -85.5849
          2       4.2945    138.9224    -28.4784           4.3515    146.7238    -28.4272
          3     -80.5253    -26.5741    204.0032         -80.5113    -26.5223    211.6901
          (     179.5882    178.0595      0.6247 ) (     187.3213    177.9484      0.6254 )
   19     1     301.7172    -25.6987    -34.8873         309.4282    -25.6320    -34.8713
          2     -26.3693    272.9956     25.7636         -26.3122    280.7970     25.8147
          3     -36.6369     27.0692    319.5124         -36.6229     27.1210    327.1992
          (     298.0751    105.7137      0.6648 ) (     305.8081    105.6000      0.6668 )
   20     1     196.7213    -46.1099      7.9413         204.4322    -46.0431      7.9572
          2     -49.4162    283.8762    -26.2868         -49.3591    291.6776    -26.2356
          3      -1.2227    -22.6014    185.6736          -1.2087    -22.5496    193.3604
          (     222.0903    138.3474      0.7913 ) (     229.8234    138.2789      0.7928 )
   21     1     301.0238     35.8193     33.9531         308.7347     35.8861     33.9690
          2      37.0522    278.5199     21.7070          37.1092    286.3213     21.7582
          3      35.1763     20.5109    316.0739          35.1904     20.5627    323.7607
          (     298.5392    111.4645      0.4599 ) (     306.2722    111.5465      0.4605 )
   22     1    1841.6851     20.4275    -39.0396        1849.3961     20.4942    -39.0236
          2      15.9228   1807.4174      1.8095          15.9798   1815.2188      1.8607
          3     -23.8723      6.4009   1847.2002         -23.8582      6.4527   1854.8870
          (    1832.1009     84.1892      0.2226 ) (    1839.8340     84.1887      0.2194 )
   23     1    1817.6913      2.3222     44.7040        1825.4022      2.3889     44.7199
          2       6.7166   1796.0996     -2.0118           6.7737   1803.9010     -1.9607
          3      32.6433      1.3935   1839.5871          32.6573      1.4453   1847.2739
          (    1817.7927     82.0423      0.7389 ) (    1825.5257     82.0669      0.7365 )
   24     1    3594.9146     25.3230     75.8780        3602.6255     25.3898     75.8940
          2       4.2221   2837.3607    -10.1481           4.2792   2845.1621    -10.0970
          3      54.6200    -42.1385   2659.8876          54.6340    -42.0867   2667.5744
          (    3030.7209    948.2633      0.5999 ) (    3038.4540    948.2777      0.5997 )
   25     1    3355.7615    167.1643    122.6149        3363.4725    167.2311    122.6309
          2     171.7426   2577.8916     42.1055         171.7997   2585.6930     42.1567
          3     107.6215     53.7585   2696.9343         107.6356     53.8103   2704.6212
          (    2876.8625    873.3926      0.6767 ) (    2884.5955    873.3812      0.6769 )
   26     1    3129.7872    158.6103    315.7549        3137.4981    158.6770    315.7708
          2     151.0991   2773.2004    155.7860         151.1562   2781.0018    155.8371
          3     317.6825    181.3706   2782.6518         317.6966    181.4224   2790.3386
          (    2895.2131    830.4552      0.6129 ) (    2902.9462    830.5494      0.6128 )
   27     1    2611.7952     47.7776     -9.7712        2619.5061     47.8443     -9.7552
          2      42.7196   2941.3784    432.0183          42.7767   2949.1798    432.0695
          3      -8.8342    426.3591   2867.3993          -8.8201    426.4109   2875.0861
          (    2806.8576    872.1176      0.6416 ) (    2814.5907    872.2470      0.6416 )
   28     1    3360.6123    230.4399     77.1874        3368.3232    230.5066     77.2033
          2     228.6163   2757.3068    -85.4704         228.6734   2765.1082    -85.4192
          3     110.4213    -75.7436   2695.8683         110.4354    -75.6918   2703.5552
          (    2937.9292    864.3813      0.5090 ) (    2945.6622    864.3830      0.5092 )
```

The susceptibility's mean is -197.0. For a cell of 400.2 Å³ that is -0.817×10⁻⁶ by volume, so the sample's own field adds −(8π/3) × (-0.817) = 6.85 ppm. Atom 1's tensor without that term has the diagonal 156.22, 238.05, 158.42, whose mean is 184.23. With the term, and averaged over like atoms, F1 has 191.08 ppm. Like atoms differ by at most 0.00 ppm before they are averaged.

| Site | σ₁₁ | σ₂₂ | σ₃₃ | Isotropic |
| --- | --- | --- | --- | --- |
| F1 | 129.0 | 139.6 | 304.6 | 191.1 |
| F2 | 117.5 | 141.0 | 320.6 | 193.0 |
| F3 | 185.9 | 213.0 | 353.9 | 250.9 |
| F4 | 108.3 | 152.8 | 281.7 | 180.9 |
| F5 | 96.0 | 160.3 | 261.9 | 172.8 |
| F6 | 182.1 | 240.2 | 287.9 | 236.7 |
| F7 | 116.1 | 136.9 | 315.1 | 189.4 |
| F8 | 169.5 | 193.9 | 331.7 | 231.7 |
| F9 | 114.7 | 149.6 | 313.8 | 192.7 |
| F10 | 170.8 | 192.0 | 331.6 | 231.5 |
| F11 | 100.6 | 136.3 | 293.2 | 176.7 |
| F12 | 152.1 | 203.0 | 337.4 | 230.9 |
| F13 | 110.2 | 152.4 | 331.4 | 198.0 |
| F14 | 85.2 | 138.6 | 265.6 | 163.1 |
| F15 | 192.2 | 199.8 | 353.2 | 248.4 |
| F16 | 220.4 | 238.9 | 315.2 | 258.1 |
| F17 | 89.9 | 144.8 | 331.4 | 188.7 |
| F18 | 116.0 | 149.3 | 293.9 | 186.4 |
| F19 | 263.9 | 281.4 | 369.5 | 304.9 |
| F20 | 178.1 | 192.4 | 316.4 | 228.9 |
| F21 | 258.2 | 288.2 | 369.7 | 305.4 |
| Ga1 | 1799.9 | 1832.8 | 1884.1 | 1838.9 |
| Ga2 | 1793.7 | 1804.5 | 1875.7 | 1824.6 |
| Sb1 | 2658.2 | 2848.0 | 3606.5 | 3037.6 |
| Sb2 | 2545.6 | 2686.6 | 3418.9 | 2883.7 |
| Sb3 | 2571.6 | 2732.4 | 3402.2 | 2902.1 |
| Sb4 | 2470.8 | 2627.1 | 3343.1 | 2813.7 |
| Sb5 | 2586.0 | 2798.1 | 3450.3 | 2944.8 |

The coarser mesh makes the crystal repeat after at least 14.2 Å, with 12 k-points. On it r²SCAN-L's least direct gap is 5.00 eV. VASP's susceptibility, in 10⁻⁶ cm³ per mole of cells, and its tensors, in ppm, are:

```
Approximate magnetic susceptibility, vGv (10^-6 cm^3/mole)
     1       -195.693077         -1.872202         -0.876493
     2         -1.719811       -199.248179         -2.025320
     3         -0.755247         -1.986773       -195.099964

CSA tensor (J. Mason, Solid State Nucl. Magn. Reson. 2, 285 (1993))
  for chemical shielding  (including the isotropic core contribution)
  BDIR labels direction of applied magnetic field (i.e. B0)
  For BDIR==1, B0 along x-axis, etc.
  Induced field listed along cartesian directions for each BDIR
 ------------------------------------------------------------------------------------------
                 EXCLUDING G=0 CONTRIBUTION              INCLUDING G=0 CONTRIBUTION
 ------------------------------------------------------------------------------------------
  ion  BDIR            X           Y           Z                X           Y           Z
          (   iso_shield        span        skew ) (   iso_shield        span        skew )
 ------------------------------------------------------------------------------------------
    1     1     156.4880     54.5022     32.1838         164.1965     54.5689     32.1944
          2      54.9474    237.3316     58.8812          55.0057    245.1196     58.9263
          3      37.0851     54.2002    157.5672          37.0924     54.2422    165.2588
          (     183.7956    174.0593      0.8826 ) (     191.5250    174.1992      0.8830 )
    2     1     235.9084     30.0099     95.6185         243.6169     30.0766     95.6291
          2      31.9455    136.5440     13.2282          32.0037    144.3320     13.2733
          3      91.5956     17.0388    184.1113          91.6029     17.0808    191.8028
          (     185.5212    202.9593      0.7864 ) (     193.2505    203.0060      0.7859 )
    3     1     182.6611     -4.3464      6.2902         190.3696     -4.2797      6.3008
          2      -4.9101    342.0311    -27.6139          -4.8518    349.8190    -27.5688
          3      13.3522    -23.1683    207.5463          13.3595    -23.1263    215.2378
          (     244.0795    167.7667      0.6776 ) (     251.8088    167.8330      0.6774 )
    4     1     177.2576     53.5712    -62.9160         184.9661     53.6379    -62.9053
          2      58.5597    173.4351    -26.8930          58.6180    181.2231    -26.8479
          3     -65.5942    -29.1034    171.1285         -65.5869    -29.0613    178.8200
          (     173.9404    172.4006      0.5063 ) (     181.6697    172.4676      0.5052 )
    5     1     121.2654     34.3801    -52.0409         128.9739     34.4468    -52.0302
          2      45.1555    176.6917    -33.5800          45.2138    184.4797    -33.5350
          3     -50.1371    -35.3184    197.2456         -50.1298    -35.2764    204.9372
          (     165.0676    164.6248      0.2556 ) (     172.7969    164.6592      0.2544 )
    6     1     213.3104    -22.7384     46.6117         221.0189    -22.6717     46.6224
          2     -24.5808    245.8043     -7.1037         -24.5226    253.5923     -7.0586
          3      39.9041    -11.4466    231.6026          39.9114    -11.4046    239.2941
          (     230.2391    105.3187     -0.1009 ) (     237.9684    105.2762     -0.1034 )
    7     1     243.7735    -32.5848     79.5779         251.4820    -32.5181     79.5885
          2     -29.9679    130.7533    -32.4190         -29.9097    138.5412    -32.3739
          3      83.7493    -34.3897    171.2555          83.7566    -34.3477    178.9470
          (     181.9274    199.8233      0.7867 ) (     189.6567    199.7535      0.7866 )
    8     1     206.7679     32.6267     51.7816         214.4764     32.6934     51.7923
          2      37.0528    234.3424     58.6465          37.1110    242.1304     58.6916
          3      56.2015     56.1371    232.5181          56.2088     56.1791    240.2096
          (     224.5428    162.4938      0.6939 ) (     232.2721    162.5964      0.6943 )
    9     1     286.6452    -44.0090     39.6911         294.3537    -43.9423     39.7017
          2     -48.3457    138.9643      3.3768         -48.2874    146.7523      3.4219
          3      35.9922      9.1751    127.0911          35.9995      9.2172    134.7826
          (     184.2336    199.9844      0.6724 ) (     191.9629    199.9601      0.6714 )
   10     1     229.2952    -28.1568     58.4914         237.0037    -28.0901     58.5021
          2     -22.7458    174.4427    -26.3170         -22.6875    182.2307    -26.2719
          3      64.1235    -33.8766    269.9832          64.1308    -33.8345    277.6747
          (     224.5737    160.7785      0.7302 ) (     232.3030    160.6315      0.7316 )
   11     1     183.4618     82.3196      2.7528         191.1703     82.3863      2.7634
          2      73.9396    225.8763    -21.3569          73.9978    233.6643    -21.3119
          3       0.7246    -17.1345    100.7701           0.7319    -17.0925    108.4617
          (     170.0361    192.7528      0.6322 ) (     177.7654    192.8550      0.6328 )
   12     1     206.3180    -53.4029    -64.3719         214.0265    -53.3362    -64.3612
          2     -58.6863    233.4525     36.8375         -58.6280    241.2404     36.8825
          3     -67.7403     38.1153    232.2374         -67.7330     38.1573    239.9289
          (     224.0026    185.0106      0.4535 ) (     231.7320    184.9567      0.4539 )
   13     1     252.9971    -60.1999     73.1962         260.7056    -60.1332     73.2068
          2     -59.7069    125.7167    -31.8756         -59.6487    133.5047    -31.8306
          3      70.4713    -34.9174    192.6766          70.4786    -34.8754    200.3681
          (     190.4634    222.7802      0.6054 ) (     198.1928    222.6284      0.6063 )
   14     1      81.0942     -5.1061    -14.8305          88.8027     -5.0394    -14.8198
          2      -3.4888    184.8640     65.1770          -3.4306    192.6520     65.2221
          3     -19.5964     62.0856    201.2803         -19.5891     62.1277    208.9719
          (     155.7462    180.2414      0.4250 ) (     163.4755    180.3058      0.4251 )
   15     1     266.6572     44.1204    -63.1070         274.3657     44.1871    -63.0963
          2      40.2584    218.3365    -37.5800          40.3166    226.1245    -37.5349
          3     -68.9849    -38.3793    240.9059         -68.9776    -38.3372    248.5974
          (     241.9665    160.4387      0.8991 ) (     249.6959    160.4150      0.8994 )
   16     1     261.7940     11.6898    -43.0106         269.5025     11.7565    -43.0000
          2      18.0676    239.3351    -26.3955          18.1258    247.1230    -26.3504
          3     -38.3867    -17.4366    251.4914         -38.3794    -17.3946    259.1829
          (     250.8735     94.1651      0.6019 ) (     258.6028     94.1193      0.6027 )
   17     1     116.4222    -58.4469    -38.3353         124.1307    -58.3802    -38.3247
          2     -66.6917    200.9106     84.7788         -66.6335    208.6986     84.8238
          3     -42.0014     83.9873    228.1339         -41.9941     84.0293    235.8254
          (     181.8222    241.6183      0.5454 ) (     189.5516    241.5811      0.5463 )
   18     1     195.7655      8.7988    -85.5888         203.4740      8.8655    -85.5781
          2       4.4218    140.0243    -27.9160           4.4800    147.8123    -27.8709
          3     -80.4051    -25.9855    204.4499         -80.3978    -25.9435    212.1414
          (     180.0799    177.2725      0.6254 ) (     187.8092    177.1839      0.6261 )
   19     1     301.3269    -25.6557    -34.7760         309.0354    -25.5890    -34.7654
          2     -26.0366    273.7176     25.7447         -25.9784    281.5056     25.7898
          3     -36.3229     27.3033    319.7522         -36.3156     27.3453    327.4437
          (     298.2656    104.9990      0.6729 ) (     305.9949    104.8937      0.6749 )
   20     1     196.5864    -45.8740      7.9792         204.2949    -45.8073      7.9898
          2     -49.4615    283.5299    -26.5352         -49.4032    291.3179    -26.4902
          3      -1.3723    -22.5024    186.0485          -1.3650    -22.4604    193.7400
          (     222.0549    138.0519      0.7863 ) (     229.7843    137.9836      0.7875 )
   21     1     300.8758     35.7418     33.7443         308.5843     35.8084     33.7549
          2      36.9744    278.6493     21.5268          37.0326    286.4372     21.5718
          3      34.9364     20.5249    316.0975          34.9437     20.5669    323.7890
          (     298.5409    111.0633      0.4565 ) (     306.2702    111.1449      0.4567 )
   22     1    1842.0647     20.3626    -39.0193        1849.7732     20.4293    -39.0087
          2      15.8905   1807.6857      1.7398          15.9488   1815.4737      1.7849
          3     -24.0908      6.5718   1847.4037         -24.0835      6.6138   1855.0952
          (    1832.3847     84.2937      0.2246 ) (    1840.1140     84.3081      0.2217 )
   23     1    1818.0421      2.2781     44.5576        1825.7506      2.3448     44.5682
          2       6.6623   1796.5581     -1.9973           6.7205   1804.3460     -1.9523
          3      32.5298      1.4315   1839.7862          32.5371      1.4735   1847.4778
          (    1818.1288     81.7058      0.7391 ) (    1825.8581     81.7270      0.7368 )
   24     1    3598.9095     25.3344     75.3961        3606.6180     25.4011     75.4068
          2       3.7545   2839.9799    -11.2604           3.8128   2847.7679    -11.2153
          3      55.2466    -41.7357   2660.8645          55.2539    -41.6937   2668.5560
          (    3033.2513    951.3254      0.5975 ) (    3040.9807    951.3337      0.5973 )
   25     1    3360.6675    167.8801    122.4566        3368.3760    167.9468    122.4673
          2     172.9375   2581.4646     43.2269         172.9957   2589.2526     43.2719
          3     107.8038     54.4348   2702.6830         107.8111     54.4768   2710.3746
          (    2881.6050    875.6550      0.6712 ) (    2889.3344    875.6496      0.6713 )
   26     1    3133.9345    158.9004    315.2222        3141.6430    158.9671    315.2328
          2     149.7207   2771.2343    158.0800         149.7790   2779.0222    158.1250
          3     316.4665    177.8365   2788.2783         316.4738    177.8786   2795.9698
          (    2897.8157    828.2069      0.6230 ) (    2905.5450    828.2810      0.6229 )
   27     1    2616.2698     47.3948     -9.7066        2623.9783     47.4615     -9.6960
          2      42.4136   2945.9940    432.5526          42.4718   2953.7820    432.5977
          3      -9.1578    426.7028   2872.1027          -9.1505    426.7448   2879.7942
          (    2811.4555    872.8775      0.6417 ) (    2819.1849    872.9919      0.6416 )
   28     1    3365.0485    230.3320     76.7572        3372.7570    230.3987     76.7678
          2     229.0387   2761.4703    -85.6294         229.0970   2769.2583    -85.5843
          3     109.8864    -76.1987   2700.2280         109.8937    -76.1567   2707.9196
          (    2942.2490    864.6679      0.5084 ) (    2949.9783    864.6743      0.5086 )
```

The susceptibility's mean is -196.7. For a cell of 400.2 Å³ that is -0.816×10⁻⁶ by volume, so the sample's own field adds −(8π/3) × (-0.816) = 6.84 ppm. Atom 1's tensor without that term has the diagonal 156.49, 237.33, 157.57, whose mean is 183.80. With the term, and averaged over like atoms, F1 has 190.63 ppm. Like atoms differ by at most 0.00 ppm before they are averaged.

| Site | σ₁₁ | σ₂₂ | σ₃₃ | Isotropic |
| --- | --- | --- | --- | --- |
| F1 | 129.1 | 139.4 | 303.4 | 190.6 |
| F2 | 117.4 | 139.2 | 320.5 | 192.4 |
| F3 | 185.9 | 213.0 | 353.8 | 250.9 |
| F4 | 109.1 | 151.8 | 281.5 | 180.8 |
| F5 | 96.6 | 158.0 | 261.2 | 171.9 |
| F6 | 182.6 | 240.7 | 287.9 | 237.1 |
| F7 | 115.1 | 136.4 | 314.8 | 188.8 |
| F8 | 168.9 | 193.8 | 331.5 | 231.4 |
| F9 | 113.4 | 146.4 | 313.4 | 191.1 |
| F10 | 170.7 | 192.2 | 331.3 | 231.4 |
| F11 | 100.8 | 136.2 | 293.7 | 176.9 |
| F12 | 152.4 | 202.8 | 337.3 | 230.8 |
| F13 | 108.5 | 152.3 | 331.1 | 197.3 |
| F14 | 85.2 | 137.0 | 265.5 | 162.6 |
| F15 | 192.7 | 200.7 | 353.0 | 248.8 |
| F16 | 220.1 | 238.8 | 314.2 | 257.7 |
| F17 | 89.9 | 144.7 | 331.5 | 188.7 |
| F18 | 116.8 | 150.0 | 294.0 | 186.9 |
| F19 | 264.5 | 281.5 | 369.3 | 305.1 |
| F20 | 178.0 | 192.6 | 316.0 | 228.9 |
| F21 | 258.3 | 288.4 | 369.4 | 305.4 |
| Ga1 | 1800.2 | 1833.0 | 1884.5 | 1839.2 |
| Ga2 | 1794.1 | 1804.9 | 1875.9 | 1825.0 |
| Sb1 | 2659.1 | 2850.7 | 3610.5 | 3040.1 |
| Sb2 | 2548.6 | 2692.5 | 3424.2 | 2888.4 |
| Sb3 | 2576.5 | 2732.7 | 3404.8 | 2904.7 |
| Sb4 | 2475.1 | 2631.6 | 3348.2 | 2818.3 |
| Sb5 | 2590.1 | 2802.5 | 3454.7 | 2949.1 |

| Site | Atoms | Isotropic shielding (ppm) | Span (ppm) | Skew |
| --- | --- | --- | --- | --- |
| F1 | 1 | 191.1 ± 0.4 | 175.5 ± 1.3 | +0.88 |
| F2 | 1 | 193.0 ± 0.7 | 203.1 ± 0.1 | +0.77 |
| F3 | 1 | 250.9 ± <0.1 | 168.0 ± 0.1 | +0.68 |
| F4 | 1 | 180.9 ± 0.2 | 173.4 ± 0.9 | +0.49 |
| F5 | 1 | 172.8 ± 0.8 | 165.9 ± 1.3 | +0.23 |
| F6 | 1 | 236.7 ± 0.3 | 105.8 ± 0.5 | -0.10 |
| F7 | 1 | 189.4 ± 0.6 | 199.0 ± 0.7 | +0.79 |
| F8 | 1 | 231.7 ± 0.4 | 162.2 ± 0.5 | +0.70 |
| F9 | 1 | 192.7 ± 1.6 | 199.1 ± 0.9 | +0.65 |
| F10 | 1 | 231.5 ± 0.1 | 160.9 ± 0.3 | +0.74 |
| F11 | 1 | 176.7 ± 0.1 | 192.6 ± 0.3 | +0.63 |
| F12 | 1 | 230.9 ± <0.1 | 185.3 ± 0.3 | +0.45 |
| F13 | 1 | 198.0 ± 0.7 | 221.3 ± 1.3 | +0.62 |
| F14 | 1 | 163.1 ± 0.5 | 180.5 ± 0.1 | +0.41 |
| F15 | 1 | 248.4 ± 0.4 | 161.0 ± 0.6 | +0.91 |
| F16 | 1 | 258.1 ± 0.4 | 94.8 ± 0.7 | +0.61 |
| F17 | 1 | 188.7 ± <0.1 | 241.6 ± <0.1 | +0.55 |
| F18 | 1 | 186.4 ± 0.5 | 177.9 ± 0.8 | +0.63 |
| F19 | 1 | 304.9 ± 0.2 | 105.6 ± 0.7 | +0.67 |
| F20 | 1 | 228.9 ± <0.1 | 138.3 ± 0.3 | +0.79 |
| F21 | 1 | 305.4 ± <0.1 | 111.6 ± 0.4 | +0.46 |
| Ga1 | 1 | 1838.9 ± 0.3 | 84.1 ± 0.1 | +0.22 |
| Ga2 | 1 | 1824.6 ± 0.3 | 82.1 ± 0.3 | +0.74 |
| Sb1 | 1 | 3037.6 ± 2.5 | 948.3 ± 3.1 | +0.60 |
| Sb2 | 1 | 2883.7 ± 4.7 | 873.4 ± 2.3 | +0.68 |
| Sb3 | 1 | 2902.1 ± 2.6 | 830.6 ± 2.3 | +0.61 |
| Sb4 | 1 | 2813.7 ± 4.6 | 872.3 ± 0.7 | +0.64 |
| Sb5 | 1 | 2944.8 ± 4.3 | 864.3 ± 0.3 | +0.51 |

### SbF3, a competing phase

Within 0.02 Å its space group is Ama2, and its cell of 8 atoms has these vectors in Å, which fix x, y and z: a₁ = (0.0000, 3.6475, 2.3643); a₂ = (0.0000, -3.6475, 2.3643); a₃ = (7.1917, 0.0000, 0.0000). Each atom's number in VASP's tables for this cell (a supercell has its own), its site and its fractional coordinates are:

```
  1 F1    0.31727 0.39413 0.75000
  2 F1    0.39413 0.31727 0.25000
  3 F2    0.98590 0.57469 0.42909
  4 F2    0.57469 0.98590 0.57091
  5 F2    0.98590 0.57469 0.07091
  6 F2    0.57469 0.98590 0.92909
  7 Sb1   0.20000 0.78943 0.75000
  8 Sb1   0.78943 0.20000 0.25000
```

| Site | Atoms in the cell | Neighbours (within 1.2 times either atom's nearest, as they are or scaled by covalent radii, with no atom but hydrogen between; a cation among anions lists only those) |
| --- | --- | --- |
| F1 | 2 | 1 Sb at 1.98 Å |
| F2 | 4 | 1 Sb at 1.98 Å |
| Sb1 | 2 | 3 F at 1.98–1.98 Å |

The main mesh makes the crystal repeat after at least 28.4 Å, with 192 k-points. On it r²SCAN-L's least direct gap is 5.34 eV. VASP's susceptibility, in 10⁻⁶ cm³ per mole of cells, and its tensors, in ppm, are:

```
Approximate magnetic susceptibility, vGv (10^-6 cm^3/mole)
     1        -57.413448          0.000000          0.000000
     2          0.000000        -59.849383          0.000000
     3          0.000000          0.000000        -55.978096

CSA tensor (J. Mason, Solid State Nucl. Magn. Reson. 2, 285 (1993))
  for chemical shielding  (including the isotropic core contribution)
  BDIR labels direction of applied magnetic field (i.e. B0)
  For BDIR==1, B0 along x-axis, etc.
  Induced field listed along cartesian directions for each BDIR
 ------------------------------------------------------------------------------------------
                 EXCLUDING G=0 CONTRIBUTION              INCLUDING G=0 CONTRIBUTION
 ------------------------------------------------------------------------------------------
  ion  BDIR            X           Y           Z                X           Y           Z
          (   iso_shield        span        skew ) (   iso_shield        span        skew )
 ------------------------------------------------------------------------------------------
    1     1     131.4377     -0.0000      0.0000         138.7684     -0.0000      0.0000
          2       0.0000    293.5957    -75.3179           0.0000    301.1340    -75.3179
          3       0.0000    -72.0919    146.7001           0.0000    -72.0919    153.9759
          (     190.5778    208.1057      0.8525 ) (     197.9594    208.2911      0.8525 )
    2     1     131.4377      0.0000      0.0000         138.7684      0.0000      0.0000
          2       0.0000    293.5957     75.3179           0.0000    301.1340     75.3179
          3       0.0000     72.0919    146.7001           0.0000     72.0919    153.9759
          (     190.5778    208.1057      0.8525 ) (     197.9594    208.2911      0.8525 )
    3     1     215.9921    -51.9844     80.1132         223.3228    -51.9844     80.1132
          2     -53.8456    124.7568    -48.8461         -53.8456    132.2951    -48.8461
          3      80.6257    -49.3279    206.7353          80.6257    -49.3279    214.0111
          (     182.4947    220.8323      0.7013 ) (     189.8763    220.6555      0.7030 )
    4     1     215.9921    -51.9844    -80.1132         223.3228    -51.9844    -80.1132
          2     -53.8456    124.7568     48.8461         -53.8456    132.2951     48.8461
          3     -80.6257     49.3279    206.7353         -80.6257     49.3279    214.0111
          (     182.4947    220.8323      0.7013 ) (     189.8763    220.6555      0.7030 )
    5     1     215.9921     51.9844    -80.1132         223.3228     51.9844    -80.1132
          2      53.8456    124.7568    -48.8461          53.8456    132.2951    -48.8461
          3     -80.6257    -49.3279    206.7353         -80.6257    -49.3279    214.0111
          (     182.4947    220.8323      0.7013 ) (     189.8763    220.6555      0.7030 )
    6     1     215.9921     51.9844     80.1132         223.3228     51.9844     80.1132
          2      53.8456    124.7568     48.8461          53.8456    132.2951     48.8461
          3      80.6257     49.3279    206.7353          80.6257     49.3279    214.0111
          (     182.4947    220.8323      0.7013 ) (     189.8763    220.6555      0.7030 )
    7     1    2660.2315      0.0000      0.0000        2667.5622      0.0000      0.0000
          2       0.0000   3203.9757    331.3758           0.0000   3211.5140    331.3758
          3       0.0000    330.3486   2930.4494           0.0000    330.3486   2937.7252
          (    2931.5522    764.9949      0.8720 ) (    2938.9338    765.1214      0.8719 )
    8     1    2660.2315      0.0000      0.0000        2667.5622      0.0000      0.0000
          2       0.0000   3203.9757   -331.3758           0.0000   3211.5140   -331.3758
          3      -0.0000   -330.3486   2930.4494          -0.0000   -330.3486   2937.7252
          (    2931.5522    764.9949      0.8720 ) (    2938.9338    765.1214      0.8719 )
```

The susceptibility's mean is -57.7. For a cell of 124.0 Å³ that is -0.773×10⁻⁶ by volume, so the sample's own field adds −(8π/3) × (-0.773) = 6.48 ppm. Atom 1's tensor without that term has the diagonal 131.44, 293.60, 146.70, whose mean is 190.58. With the term, and averaged over like atoms, F1 has 197.05 ppm. Like atoms differ by at most 0.00 ppm before they are averaged.

| Site | σ₁₁ | σ₂₂ | σ₃₃ | Isotropic |
| --- | --- | --- | --- | --- |
| F1 | 122.4 | 137.9 | 330.8 | 197.1 |
| F2 | 104.6 | 137.2 | 325.1 | 189.0 |
| Sb1 | 2666.7 | 2715.6 | 3431.8 | 2938.0 |

The coarser mesh makes the crystal repeat after at least 18.9 Å, with 72 k-points. On it r²SCAN-L's least direct gap is 5.34 eV. VASP's susceptibility, in 10⁻⁶ cm³ per mole of cells, and its tensors, in ppm, are:

```
Approximate magnetic susceptibility, vGv (10^-6 cm^3/mole)
     1        -57.365817          0.000000          0.000000
     2          0.000000        -59.982300         -0.000000
     3          0.000000         -0.000000        -56.137798

CSA tensor (J. Mason, Solid State Nucl. Magn. Reson. 2, 285 (1993))
  for chemical shielding  (including the isotropic core contribution)
  BDIR labels direction of applied magnetic field (i.e. B0)
  For BDIR==1, B0 along x-axis, etc.
  Induced field listed along cartesian directions for each BDIR
 ------------------------------------------------------------------------------------------
                 EXCLUDING G=0 CONTRIBUTION              INCLUDING G=0 CONTRIBUTION
 ------------------------------------------------------------------------------------------
  ion  BDIR            X           Y           Z                X           Y           Z
          (   iso_shield        span        skew ) (   iso_shield        span        skew )
 ------------------------------------------------------------------------------------------
    1     1     131.4481      0.0000      0.0000         138.7933      0.0000      0.0000
          2      -0.0000    293.5791    -75.2507          -0.0000    301.1564    -75.2507
          3       0.0000    -71.9433    146.6494           0.0000    -71.9433    153.9715
          (     190.5589    207.9769      0.8527 ) (     197.9737    208.1572      0.8529 )
    2     1     131.4481      0.0000      0.0000         138.7933      0.0000      0.0000
          2       0.0000    293.5791     75.2507           0.0000    301.1564     75.2507
          3      -0.0000     71.9433    146.6494          -0.0000     71.9433    153.9715
          (     190.5589    207.9769      0.8527 ) (     197.9737    208.1572      0.8529 )
    3     1     216.0051    -51.9861     80.0721         223.3503    -51.9861     80.0721
          2     -53.8485    124.8957    -48.6918         -53.8485    132.4729    -48.6918
          3      80.6219    -49.3413    206.6705          80.6219    -49.3413    213.9926
          (     182.5238    220.6328      0.7024 ) (     189.9386    220.4490      0.7041 )
    4     1     216.0051    -51.9861    -80.0721         223.3503    -51.9861    -80.0721
          2     -53.8485    124.8957     48.6918         -53.8485    132.4729     48.6918
          3     -80.6219     49.3413    206.6705         -80.6219     49.3413    213.9926
          (     182.5238    220.6328      0.7024 ) (     189.9386    220.4490      0.7041 )
    5     1     216.0051     51.9861    -80.0721         223.3503     51.9861    -80.0721
          2      53.8485    124.8957    -48.6918          53.8485    132.4729    -48.6918
          3     -80.6219    -49.3413    206.6705         -80.6219    -49.3413    213.9926
          (     182.5238    220.6328      0.7024 ) (     189.9386    220.4490      0.7041 )
    6     1     216.0051     51.9861     80.0721         223.3503     51.9861     80.0721
          2      53.8485    124.8957     48.6918          53.8485    132.4729     48.6918
          3      80.6219     49.3413    206.6705          80.6219     49.3413    213.9926
          (     182.5238    220.6328      0.7024 ) (     189.9386    220.4490      0.7041 )
    7     1    2660.3671      0.0000      0.0000        2667.7123      0.0000      0.0000
          2      -0.0000   3205.3345    330.4174          -0.0000   3212.9117    330.4174
          3       0.0000    330.2372   2930.0873           0.0000    330.2372   2937.4094
          (    2931.9296    765.1934      0.8706 ) (    2939.3445    765.3470      0.8705 )
    8     1    2660.3671      0.0000      0.0000        2667.7123      0.0000      0.0000
          2       0.0000   3205.3345   -330.4174           0.0000   3212.9117   -330.4174
          3      -0.0000   -330.2372   2930.0873          -0.0000   -330.2372   2937.4094
          (    2931.9296    765.1934      0.8706 ) (    2939.3445    765.3470      0.8705 )
```

The susceptibility's mean is -57.8. For a cell of 124.0 Å³ that is -0.774×10⁻⁶ by volume, so the sample's own field adds −(8π/3) × (-0.774) = 6.49 ppm. Atom 1's tensor without that term has the diagonal 131.45, 293.58, 146.65, whose mean is 190.56. With the term, and averaged over like atoms, F1 has 197.04 ppm. Like atoms differ by at most 0.00 ppm before they are averaged.

| Site | σ₁₁ | σ₂₂ | σ₃₃ | Isotropic |
| --- | --- | --- | --- | --- |
| F1 | 122.5 | 137.9 | 330.8 | 197.0 |
| F2 | 104.7 | 137.2 | 325.1 | 189.0 |
| Sb1 | 2666.8 | 2716.3 | 3432.2 | 2938.4 |

| Site | Atoms | Isotropic shielding (ppm) | Span (ppm) | Skew |
| --- | --- | --- | --- | --- |
| F1 | 2 | 197.1 ± <0.1 | 208.4 ± 0.1 | +0.85 |
| F2 | 4 | 189.0 ± <0.1 | 220.6 ± 0.2 | +0.70 |
| Sb1 | 2 | 2938.0 ± 0.4 | 765.1 ± 0.2 | +0.87 |

### GaF3, a competing phase

Within 0.02 Å its space group is R-3c, and its cell of 8 atoms has these vectors in Å, which fix x, y and z: a₁ = (-4.8482, 0.0000, 0.0000); a₂ = (2.4241, -4.1987, 0.0000); a₃ = (2.4241, 1.3996, 4.3859). Each atom's number in VASP's tables for this cell (a supercell has its own), its site and its fractional coordinates are:

```
  1 F1    0.13346 0.75000 0.25000
  2 F1    0.50000 0.38346 0.25000
  3 F1    0.13346 0.88346 0.75000
  4 F1    0.50000 0.61654 0.75000
  5 F1    0.86654 0.25000 0.75000
  6 F1    0.86654 0.11654 0.25000
  7 Ga1   0.00000 0.50000 0.50000
  8 Ga1   0.00000 0.00000 0.00000
```

| Site | Atoms in the cell | Neighbours (within 1.2 times either atom's nearest, as they are or scaled by covalent radii, with no atom but hydrogen between; a cation among anions lists only those) |
| --- | --- | --- |
| F1 | 6 | 2 Ga at 1.89 Å |
| Ga1 | 2 | 6 F at 1.89 Å |

The main mesh makes the crystal repeat after at least 26.3 Å, with 216 k-points. On it r²SCAN-L's least direct gap is 5.88 eV. VASP's susceptibility, in 10⁻⁶ cm³ per mole of cells, and its tensors, in ppm, are:

```
Approximate magnetic susceptibility, vGv (10^-6 cm^3/mole)
     1        -55.158044          0.000000         -0.000000
     2          0.000000        -55.172992         -0.274283
     3         -0.000000         -0.186301        -54.684374

CSA tensor (J. Mason, Solid State Nucl. Magn. Reson. 2, 285 (1993))
  for chemical shielding  (including the isotropic core contribution)
  BDIR labels direction of applied magnetic field (i.e. B0)
  For BDIR==1, B0 along x-axis, etc.
  Induced field listed along cartesian directions for each BDIR
 ------------------------------------------------------------------------------------------
                 EXCLUDING G=0 CONTRIBUTION              INCLUDING G=0 CONTRIBUTION
 ------------------------------------------------------------------------------------------
  ion  BDIR            X           Y           Z                X           Y           Z
          (   iso_shield        span        skew ) (   iso_shield        span        skew )
 ------------------------------------------------------------------------------------------
    1     1     286.3726      0.0000     -0.0000         295.6651      0.0000     -0.0000
          2       0.0000    336.3877     44.5532           0.0000    345.6849     44.5815
          3      -0.0000     45.0169    311.0781          -0.0000     45.0363    320.3371
          (     311.2795     93.0773      0.8028 ) (     320.5624     93.1335      0.8020 )
    2     1     323.8867     21.6523    -38.5896         333.1792     21.6523    -38.5896
          2      21.6509    298.8954    -22.2825          21.6509    308.1926    -22.2543
          3     -38.9727    -22.5039    311.0829         -38.9727    -22.4845    320.3419
          (     311.2883     93.0708      0.8025 ) (     320.5713     93.0574      0.8022 )
    3     1     323.8867    -21.6523     38.5896         333.1792    -21.6523     38.5896
          2     -21.6509    298.8954    -22.2825         -21.6509    308.1926    -22.2543
          3      38.9727    -22.5039    311.0829          38.9727    -22.4845    320.3419
          (     311.2883     93.0708      0.8025 ) (     320.5713     93.0574      0.8022 )
    4     1     323.8867     21.6523    -38.5896         333.1792     21.6523    -38.5896
          2      21.6509    298.8954    -22.2825          21.6509    308.1926    -22.2543
          3     -38.9727    -22.5039    311.0829         -38.9727    -22.4845    320.3419
          (     311.2883     93.0708      0.8025 ) (     320.5713     93.0574      0.8022 )
    5     1     286.3726      0.0000     -0.0000         295.6651      0.0000     -0.0000
          2       0.0000    336.3877     44.5532           0.0000    345.6849     44.5815
          3      -0.0000     45.0169    311.0781          -0.0000     45.0363    320.3371
          (     311.2795     93.0773      0.8028 ) (     320.5624     93.1335      0.8020 )
    6     1     323.8867    -21.6523     38.5896         333.1792    -21.6523     38.5896
          2     -21.6509    298.8954    -22.2825         -21.6509    308.1926    -22.2543
          3      38.9727    -22.5039    311.0829          38.9727    -22.4845    320.3419
          (     311.2883     93.0708      0.8025 ) (     320.5713     93.0574      0.8022 )
    7     1    1825.2908    -13.5367      0.0050        1834.5834    -13.5367      0.0050
          2      13.5358   1825.2794      0.0067          13.5358   1834.5766      0.0349
          3      -0.0002      0.0223   1830.8125          -0.0002      0.0417   1840.0715
          (    1827.1276      5.5332      0.9959 ) (    1836.4105      5.4955      0.9974 )
    8     1    1825.2908     13.5367     -0.0050        1834.5834     13.5367     -0.0050
          2     -13.5358   1825.2794      0.0067         -13.5358   1834.5766      0.0349
          3       0.0002      0.0223   1830.8125           0.0002      0.0417   1840.0715
          (    1827.1276      5.5332      0.9959 ) (    1836.4105      5.4955      0.9974 )
```

The susceptibility's mean is -55.0. For a cell of 89.3 Å³ that is -1.023×10⁻⁶ by volume, so the sample's own field adds −(8π/3) × (-1.023) = 8.57 ppm. Atom 1's tensor without that term has the diagonal 286.37, 336.39, 311.08, whose mean is 311.28. With the term, and averaged over like atoms, F1 has 319.86 ppm. Like atoms differ by at most 0.01 ppm before they are averaged.

| Site | σ₁₁ | σ₂₂ | σ₃₃ | Isotropic |
| --- | --- | --- | --- | --- |
| F1 | 285.7 | 295.0 | 378.8 | 319.9 |
| Ga1 | 1833.9 | 1833.9 | 1839.3 | 1835.7 |

The coarser mesh makes the crystal repeat after at least 19.4 Å, with 96 k-points. On it r²SCAN-L's least direct gap is 6.00 eV. VASP's susceptibility, in 10⁻⁶ cm³ per mole of cells, and its tensors, in ppm, are:

```
Approximate magnetic susceptibility, vGv (10^-6 cm^3/mole)
     1        -55.005729          0.000000         -0.000000
     2          0.000000        -55.292607         -0.350511
     3         -0.000000         -0.179989        -54.553887

CSA tensor (J. Mason, Solid State Nucl. Magn. Reson. 2, 285 (1993))
  for chemical shielding  (including the isotropic core contribution)
  BDIR labels direction of applied magnetic field (i.e. B0)
  For BDIR==1, B0 along x-axis, etc.
  Induced field listed along cartesian directions for each BDIR
 ------------------------------------------------------------------------------------------
                 EXCLUDING G=0 CONTRIBUTION              INCLUDING G=0 CONTRIBUTION
 ------------------------------------------------------------------------------------------
  ion  BDIR            X           Y           Z                X           Y           Z
          (   iso_shield        span        skew ) (   iso_shield        span        skew )
 ------------------------------------------------------------------------------------------
    1     1     286.4624      0.0000     -0.0000         295.7210      0.0000     -0.0000
          2       0.0000    336.3444     44.5571           0.0000    345.6535     44.6047
          3      -0.0000     44.9984    311.1432          -0.0000     45.0232    320.3652
          (     311.3167     93.0339      0.8015 ) (     320.5799     93.1271      0.8008 )
    2     1     323.9843     21.6597    -38.5839         333.2428     21.6597    -38.5839
          2      21.6670    298.8690    -22.2679          21.6670    308.1781    -22.2203
          3     -38.9799    -22.4942    311.1702         -38.9799    -22.4695    320.3922
          (     311.3411     93.0575      0.8045 ) (     320.6043     93.0360      0.8036 )
    3     1     323.9843    -21.6597     38.5839         333.2428    -21.6597     38.5839
          2     -21.6670    298.8690    -22.2679         -21.6670    308.1781    -22.2203
          3      38.9799    -22.4942    311.1702          38.9799    -22.4695    320.3922
          (     311.3411     93.0575      0.8045 ) (     320.6043     93.0360      0.8036 )
    4     1     323.9843     21.6597    -38.5839         333.2428     21.6597    -38.5839
          2      21.6670    298.8690    -22.2679          21.6670    308.1781    -22.2203
          3     -38.9799    -22.4942    311.1702         -38.9799    -22.4695    320.3922
          (     311.3411     93.0575      0.8045 ) (     320.6043     93.0360      0.8036 )
    5     1     286.4624      0.0000     -0.0000         295.7210      0.0000     -0.0000
          2       0.0000    336.3444     44.5571           0.0000    345.6535     44.6047
          3      -0.0000     44.9984    311.1432          -0.0000     45.0232    320.3652
          (     311.3167     93.0339      0.8015 ) (     320.5799     93.1271      0.8008 )
    6     1     323.9843    -21.6597     38.5839         333.2428    -21.6597     38.5839
          2     -21.6670    298.8690    -22.2679         -21.6670    308.1781    -22.2203
          3      38.9799    -22.4942    311.1702          38.9799    -22.4695    320.3922
          (     311.3411     93.0575      0.8045 ) (     320.6043     93.0360      0.8036 )
    7     1    1825.3037    -13.5402      0.0027        1834.5623    -13.5402      0.0027
          2      13.5370   1825.2652      0.0029          13.5370   1834.5743      0.0505
          3      -0.0165      0.0202   1830.8058          -0.0165      0.0450   1840.0278
          (    1827.1249      5.5407      0.9860 ) (    1836.3881      5.4662      0.9956 )
    8     1    1825.3037     13.5402     -0.0027        1834.5623     13.5402     -0.0027
          2     -13.5370   1825.2652      0.0029         -13.5370   1834.5743      0.0505
          3       0.0165      0.0202   1830.8058           0.0165      0.0450   1840.0278
          (    1827.1249      5.5407      0.9860 ) (    1836.3881      5.4662      0.9956 )
```

The susceptibility's mean is -55.0. For a cell of 89.3 Å³ that is -1.022×10⁻⁶ by volume, so the sample's own field adds −(8π/3) × (-1.022) = 8.56 ppm. Atom 1's tensor without that term has the diagonal 286.46, 336.34, 311.14, whose mean is 311.32. With the term, and averaged over like atoms, F1 has 319.90 ppm. Like atoms differ by at most 0.02 ppm before they are averaged.

| Site | σ₁₁ | σ₂₂ | σ₃₃ | Isotropic |
| --- | --- | --- | --- | --- |
| F1 | 285.8 | 295.0 | 378.9 | 319.9 |
| Ga1 | 1833.9 | 1833.9 | 1839.3 | 1835.7 |

| Site | Atoms | Isotropic shielding (ppm) | Span (ppm) | Skew |
| --- | --- | --- | --- | --- |
| F1 | 6 | 319.9 ± <0.1 | 93.1 ± <0.1 | +0.80 |
| Ga1 | 2 | 1835.7 ± <0.1 | 5.5 ± <0.1 | +1.00 |

### Shifts

F's mean shielding in SbF3 is 191.7 ppm, so F1 has a shift of 191.7 − (191.1) = +0.6 ppm. The others follow in the same way.

| Element | Reference | Its mean shielding (ppm) |
| --- | --- | --- |
| F | SbF3 | 191.7 |
| Ga | GaF3 | 1835.7 |
| Sb | SbF3 | 2938.0 |

| Phase | Site | Reference | Shift (ppm) |
| --- | --- | --- | --- |
| S2 | F1 | SbF3 | +0.6 ± 0.5 |
| S2 | F2 | SbF3 | -1.4 ± 0.7 |
| S2 | F3 | SbF3 | -59.3 ± <0.1 |
| S2 | F4 | SbF3 | +10.7 ± 0.2 |
| S2 | F5 | SbF3 | +18.9 ± 0.9 |
| S2 | F6 | SbF3 | -45.1 ± 0.3 |
| S2 | F7 | SbF3 | +2.3 ± 0.6 |
| S2 | F8 | SbF3 | -40.1 ± 0.4 |
| S2 | F9 | SbF3 | -1.0 ± 1.7 |
| S2 | F10 | SbF3 | -39.8 ± 0.1 |
| S2 | F11 | SbF3 | +14.9 ± 0.1 |
| S2 | F12 | SbF3 | -39.2 ± 0.1 |
| S2 | F13 | SbF3 | -6.3 ± 0.7 |
| S2 | F14 | SbF3 | +28.5 ± 0.6 |
| S2 | F15 | SbF3 | -56.8 ± 0.4 |
| S2 | F16 | SbF3 | -66.5 ± 0.5 |
| S2 | F17 | SbF3 | +3.0 ± <0.1 |
| S2 | F18 | SbF3 | +5.2 ± 0.5 |
| S2 | F19 | SbF3 | -113.3 ± 0.2 |
| S2 | F20 | SbF3 | -37.3 ± 0.1 |
| S2 | F21 | SbF3 | -113.7 ± <0.1 |
| SbF3 | F1 | SbF3 | -5.4 ± <0.1 |
| SbF3 | F2 | SbF3 | +2.7 ± <0.1 |
| GaF3 | F1 | SbF3 | -128.2 ± <0.1 |
| S2 | Ga1 | GaF3 | -3.2 ± 0.3 |
| S2 | Ga2 | GaF3 | +11.1 ± 0.3 |
| S2 | Sb1 | SbF3 | -99.5 ± 2.1 |
| S2 | Sb2 | SbF3 | +54.3 ± 4.3 |
| S2 | Sb3 | SbF3 | +36.0 ± 2.2 |
| S2 | Sb4 | SbF3 | +124.3 ± 4.2 |
| S2 | Sb5 | SbF3 | -6.7 ± 3.9 |

### Pictures

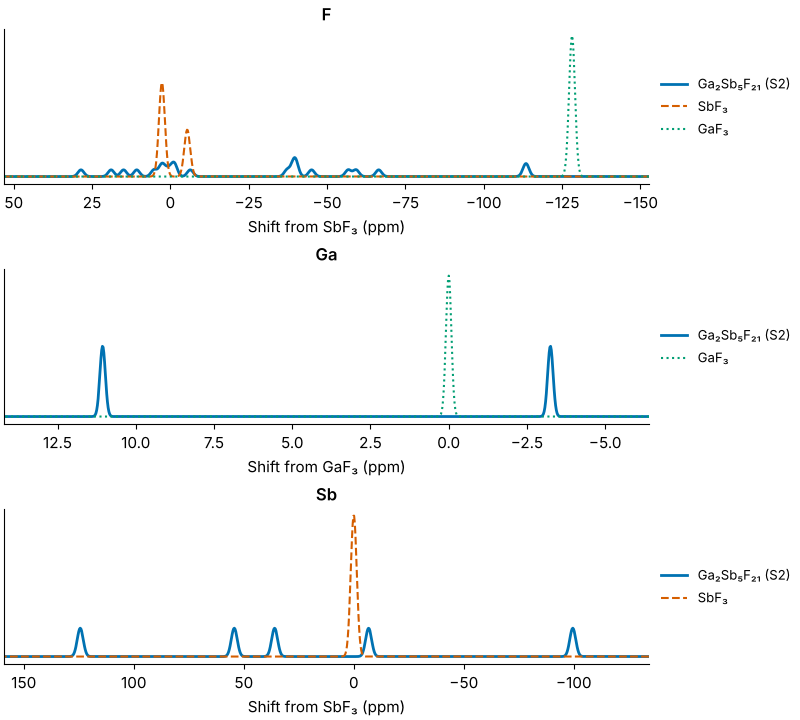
The isotropic NMR lines of Ga2Sb5F21 (S2) and of its competing phases, as fast spinning would leave them, in r²SCAN-L. Areas follow the numbers of atoms. The widths are only for drawing, and quadrupolar shifts and broadening are left out.

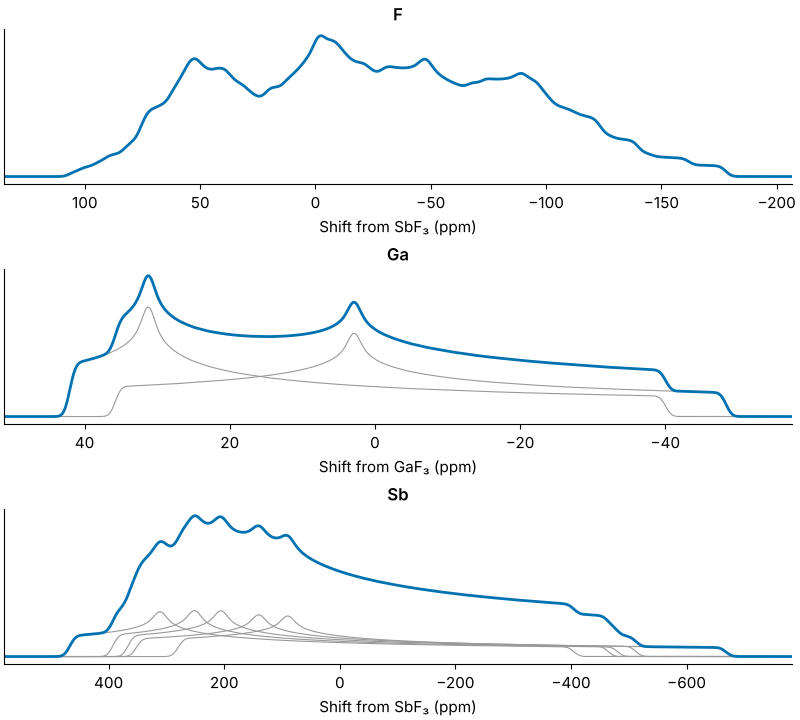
The lines of a powder of Ga2Sb5F21 (S2) at rest, from the shieldings' anisotropy alone. Thick lines are the sums, and thin ones single sites. Quadrupolar and dipolar broadening are left out.

### Wall times

Each is the whole time from the start to the converged result. Like runs can differ several times over from one machine to another.

```
VASP, r²SCAN-L, NMR shieldings, Ga2Sb5F21 (S2), 28 atoms, 600 eV, 30 k-points: 134.4 min on 60 virtual CPU cores (Intel(R) Xeon(R) Processor)
VASP, r²SCAN-L, NMR shieldings, Ga2Sb5F21 (S2), 28 atoms, 600 eV, 12 k-points: 15.7 min on 60 virtual CPU cores (AMD EPYC)
VASP, r²SCAN-L, NMR shieldings, SbF3, 8 atoms, 600 eV, 192 k-points: 11.0 min on 16 virtual CPU cores (AMD EPYC)
VASP, r²SCAN-L, NMR shieldings, SbF3, 8 atoms, 600 eV, 72 k-points: 7.3 min on 16 virtual CPU cores (Intel(R) Xeon(R) Processor @ 2.80GHz)
VASP, r²SCAN-L, NMR shieldings, GaF3, 8 atoms, 600 eV, 216 k-points: 9.8 min on 16 virtual CPU cores (Intel(R) Xeon(R) Processor @ 2.80GHz)
VASP, r²SCAN-L, NMR shieldings, GaF3, 8 atoms, 600 eV, 96 k-points: 4.8 min on 16 virtual CPU cores (Intel(R) Xeon(R) Processor @ 2.80GHz)
```

## Core-level photoemission of Ga2Sb5F21, polymorph S2

A core electron's binding energy is the cost of taking it out, and has two parts. The first is the depth of its level in the ground state, which follows the electrostatic potential at the atom. The second is the energy that the other electrons gain as they screen the hole. The second's change between crystals can outweigh the first's, so both are calculated. What the hole adds to the depth is E(hole) − E(ground) + the level in that supercell + the images' correction, or in a metal less the Fermi level in place of that correction. Softer PAW files move the zero of all levels, so a supercell's level differs from that in the crystal's own cell.

The depths come from the crystal's own cell, in r²SCAN at a cutoff of 500 eV, on the structure that r²SCAN+rVV10 relaxed. They are repeated in LAK, a meta-GGA of another design, for an error bar. A level includes exchange and correlation, and feels the potential over its own shell, so its shifts differ from shell to shell, and from those of the electrostatic potential at the core. The holes are made one at a time in supercells, in the same functional at 450 eV with the atoms held, and with softer PAW files for the atoms that only screen. They are made on sites that are picked to differ in depth and in neighbours, and each other site takes the screening of the one that is most like it in both.

Every energy with a hole holds a constant of that atom's PAW file, so the sums below aren't binding energies, and only their differences between crystals or sites have meaning. Each crystal's energies are counted from its own valence top, or from its Fermi level if it has no gap. A spectrometer counts from the Fermi level, whose place in a gap depends on the sample, so a measurement would shift all of one insulator's lines together, and their spacings are the safer test. Spin–orbit partners, multiplets and satellites aren't calculated.

Polymorph S2 has the space group P1 and 28 atoms in its cell.

For reference, SbF3 and GaF3 are relaxed in the same way and put through the same calculation. They made up the lowest mixture of competing phases at 0 K in the learned potential of the structure search. DFT may favour another mixture, so a sample that split could hold other phases, with other spectra.

### Ga2Sb5F21, polymorph S2

Within 0.02 Å its space group is P1, and its cell of 28 atoms has these vectors in Å, which fix x, y and z: a₁ = (4.7241, -0.0202, -0.0019); a₂ = (1.3684, 8.5184, 0.0038); a₃ = (0.1299, 0.2355, 9.9373). Each atom's number in VASP's tables for this cell (a supercell has its own), its site and its fractional coordinates are:

(This output is printed above, under “Field gradients at the nuclei of Ga2Sb5F21, polymorph S2”.)

(This table is printed above, under “NMR shieldings of Ga2Sb5F21, polymorph S2”.)

The ground state in r²SCAN, on a 5×3×3 mesh, where the highest filled level is at 0.2784 and the lowest empty one at 5.4221 eV. Its core levels, by atom, are:

```
       N       E                     dE             d eps       ncg     rms          rms(c)
DAV:   9    -0.288572143433E+03   -0.94662E-06   -0.16741E-05  5968   0.727E-02
   1 F= -.28857214E+03 E0= -.28857214E+03  d E =-.876973E-31

the core state eigenenergies are
   1-  1s   -667.6345
   2-  1s   -667.5291
   3-  1s   -667.8170
   4-  1s   -667.7436
   5-  1s   -668.0797
   6-  1s   -667.3481
   7-  1s   -667.8848
   8-  1s   -667.8848
   9-  1s   -667.3011
  10-  1s   -668.2187
  11-  1s   -667.6461
  12-  1s   -667.9085
  13-  1s   -667.3974
  14-  1s   -667.9194
  15-  1s   -668.0825
  16-  1s   -667.1429
  17-  1s   -667.5467
  18-  1s   -667.9084
  19-  1s   -667.9454
  20-  1s   -667.8875
  21-  1s   -668.0130
  22-  1s -10288.0742  2s  -1276.4276  2p  -1114.2235  3s   -150.1315  3p   -100.0945
  23-  1s -10287.9957  2s  -1276.3602  2p  -1114.1547  3s   -150.0830  3p   -100.0474
  24-  1s -30413.5517  2s  -4648.9175  2p  -4179.2436  3s   -917.8144  3p   -763.5036
       3d   -528.1517  4s   -150.8550  4p   -103.1055
  25-  1s -30413.6701  2s  -4649.0338  2p  -4179.3596  3s   -917.9338  3p   -763.6230
       3d   -528.2708  4s   -150.9755  4p   -103.2249
  26-  1s -30413.5434  2s  -4648.9103  2p  -4179.2357  3s   -917.8135  3p   -763.5027
       3d   -528.1502  4s   -150.8616  4p   -103.1121
  27-  1s -30413.6355  2s  -4649.0058  2p  -4179.3311  3s   -917.9096  3p   -763.5988
       3d   -528.2464  4s   -150.9577  4p   -103.2083
  28-  1s -30413.6819  2s  -4649.0461  2p  -4179.3719  3s   -917.9466  3p   -763.6358
       3d   -528.2835  4s   -150.9906  4p   -103.2405
```

The ground state in LAK, on a 5×3×3 mesh, where the highest filled level is at 0.4674 and the lowest empty one at 5.6696 eV. Its core levels, by atom, are:

```
       N       E                     dE             d eps       ncg     rms          rms(c)
DAV:   9     0.665342671470E+02   -0.16543E-05   -0.10090E-05  5976   0.717E-02
   1 F= 0.66534267E+02 E0= 0.66534267E+02  d E =-.130622E-26

the core state eigenenergies are
   1-  1s   -668.5181
   2-  1s   -668.3838
   3-  1s   -668.6784
   4-  1s   -668.5913
   5-  1s   -668.9210
   6-  1s   -668.2028
   7-  1s   -668.7321
   8-  1s   -668.7402
   9-  1s   -668.1604
  10-  1s   -669.0763
  11-  1s   -668.5086
  12-  1s   -668.7709
  13-  1s   -668.2827
  14-  1s   -668.7457
  15-  1s   -668.9557
  16-  1s   -668.0040
  17-  1s   -668.3998
  18-  1s   -668.7395
  19-  1s   -668.8136
  20-  1s   -668.7375
  21-  1s   -668.8805
  22-  1s -10300.2700  2s  -1282.2932  2p  -1120.8203  3s   -152.8871  3p   -102.4964
  23-  1s -10300.1863  2s  -1282.2208  2p  -1120.7463  3s   -152.8416  3p   -102.4525
  24-  1s -30436.2506  2s  -4661.4131  2p  -4192.8676  3s   -922.6103  3p   -768.4213
       3d   -533.6095  4s   -153.0037  4p   -105.1537
  25-  1s -30436.3722  2s  -4661.5309  2p  -4192.9851  3s   -922.7318  3p   -768.5428
       3d   -533.7308  4s   -153.1305  4p   -105.2787
  26-  1s -30436.2684  2s  -4661.4311  2p  -4192.8850  3s   -922.6354  3p   -768.4464
       3d   -533.6341  4s   -153.0406  4p   -105.1900
  27-  1s -30436.3411  2s  -4661.5071  2p  -4192.9609  3s   -922.7110  3p   -768.5220
       3d   -533.7099  4s   -153.1139  4p   -105.2633
  28-  1s -30436.3826  2s  -4661.5425  2p  -4192.9966  3s   -922.7441  3p   -768.5551
       3d   -533.7430  4s   -153.1449  4p   -105.2939
```

A level's depth is the highest filled level less its own energy:

| Site | Shell | Depth in r²SCAN (eV) | Depth in LAK (eV) |
| --- | --- | --- | --- |
| F1 | 1s | 667.913 | 668.986 |
| F2 | 1s | 667.808 | 668.851 |
| F3 | 1s | 668.095 | 669.146 |
| F4 | 1s | 668.022 | 669.059 |
| F5 | 1s | 668.358 | 669.388 |
| F6 | 1s | 667.627 | 668.670 |
| F7 | 1s | 668.163 | 669.199 |
| F8 | 1s | 668.163 | 669.208 |
| F9 | 1s | 667.580 | 668.628 |
| F10 | 1s | 668.497 | 669.544 |
| F11 | 1s | 667.925 | 668.976 |
| F12 | 1s | 668.187 | 669.238 |
| F13 | 1s | 667.676 | 668.750 |
| F14 | 1s | 668.198 | 669.213 |
| F15 | 1s | 668.361 | 669.423 |
| F16 | 1s | 667.421 | 668.471 |
| F17 | 1s | 667.825 | 668.867 |
| F18 | 1s | 668.187 | 669.207 |
| F19 | 1s | 668.224 | 669.281 |
| F20 | 1s | 668.166 | 669.205 |
| F21 | 1s | 668.291 | 669.348 |
| Ga1 | 2p | 1114.502 | 1121.288 |
| Ga2 | 2p | 1114.433 | 1121.214 |
| Sb1 | 3d | 528.430 | 534.077 |
| Sb2 | 3d | 528.549 | 534.198 |
| Sb3 | 3d | 528.429 | 534.101 |
| Sb4 | 3d | 528.525 | 534.177 |
| Sb5 | 3d | 528.562 | 534.210 |

Its holes are made in a supercell of 56 atoms, in which a hole's images lie at least 9.2 Å away. The electron leaves the cell, whose charge a uniform background cancels.

The charge's images are screened by the electrons' permittivity, which r²SCAN gives, for independent particles and at zero frequency, as:

```
  frequency dependent      REAL DIELECTRIC FUNCTION (independent particle, no local field effects) density-density
     E(ev)        X           Y           Z
  ------------------------------------------------
    0.000000    2.679987    2.817893    2.835829
```

Only the diagonal is shown and used.

With it, Ewald's sum for a point charge in this supercell gives 0.798 eV, which the images have taken off the hole's energy and is added back.

A hole in F3's 1s shell, on a 2×2×2 mesh. The settings with the hole are below, and then the last cycles without it and with it.

```
ENCUT = 450
LREAL = Auto
NBANDS = 187
ISMEAR = 0
SIGMA = 0.03
METAGGA = R2SCAN
ICORELEVEL = 2
CLNT = 1
CLN = 1
CLL = 0
CLZ = 1
NELECT = 356.0

       N       E                     dE             d eps       ncg     rms          rms(c)
DAV:   7    -0.578378398098E+03    0.41746E-04   -0.57519E-04  3900   0.112E-01    0.382E-02
DAV:   8    -0.578378375254E+03    0.22844E-04   -0.10372E-04  2340   0.418E-02
   1 F= -.57837838E+03 E0= -.57837838E+03  d E =-.182506E-19
the core state eigenenergies are
   1-  1s   -668.0834

       N       E                     dE             d eps       ncg     rms          rms(c)
DAV:  12    -0.756244910285E+03    0.23760E-03   -0.20012E-03  3915   0.233E-01    0.483E-02
DAV:  13    -0.756244953301E+03   -0.43016E-04   -0.48342E-04  3675   0.709E-02
   1 F= -.75624495E+03 E0= -.75624495E+03  d E =-.264875E-11
```

VASP's list of core levels for the supercell without the hole has it at -668.0834 eV. So the hole adds (-756.245) − (-578.378) + (-668.083) + 0.798 = -845.152 eV to the level's depth.

A hole in F5's 1s shell, on a 2×2×2 mesh. The settings with the hole are below, and then the last cycles without it and with it.

```
ENCUT = 450
LREAL = Auto
NBANDS = 187
ISMEAR = 0
SIGMA = 0.03
METAGGA = R2SCAN
ICORELEVEL = 2
CLNT = 1
CLN = 1
CLL = 0
CLZ = 1
NELECT = 356.0

       N       E                     dE             d eps       ncg     rms          rms(c)
DAV:   6    -0.578377605943E+03    0.22435E-03   -0.13267E-03  3600   0.106E-01    0.740E-02
DAV:   7    -0.578377573529E+03    0.32414E-04   -0.42620E-04  3585   0.926E-02
   1 F= -.57837757E+03 E0= -.57837757E+03  d E =-.386576E-20
the core state eigenenergies are
   1-  1s   -668.3594

       N       E                     dE             d eps       ncg     rms          rms(c)
DAV:  12    -0.756346947842E+03    0.12582E-03   -0.31392E-03  3645   0.275E-01    0.732E-02
DAV:  13    -0.756346903916E+03    0.43926E-04   -0.48467E-04  3525   0.948E-02
   1 F= -.75634690E+03 E0= -.75634690E+03  d E =-.251919E-12
```

VASP's list of core levels for the supercell without the hole has it at -668.3594 eV. So the hole adds (-756.347) − (-578.378) + (-668.359) + 0.798 = -845.531 eV to the level's depth.

A hole in F7's 1s shell, on a 2×2×2 mesh. The settings with the hole are below, and then the last cycles without it and with it.

```
ENCUT = 450
LREAL = Auto
NBANDS = 187
ISMEAR = 0
SIGMA = 0.03
METAGGA = R2SCAN
ICORELEVEL = 2
CLNT = 1
CLN = 1
CLL = 0
CLZ = 1
NELECT = 356.0

       N       E                     dE             d eps       ncg     rms          rms(c)
DAV:   7    -0.578384322909E+03    0.35531E-04   -0.57896E-04  4155   0.121E-01    0.391E-02
DAV:   8    -0.578384295680E+03    0.27229E-04   -0.96668E-05  2385   0.455E-02
   1 F= -.57838430E+03 E0= -.57838430E+03  d E =-.380995E-19
the core state eigenenergies are
   1-  1s   -668.1710

       N       E                     dE             d eps       ncg     rms          rms(c)
DAV:  13    -0.756382221423E+03    0.31376E-04   -0.66390E-04  3765   0.108E-01    0.588E-02
DAV:  14    -0.756382206082E+03    0.15341E-04   -0.17618E-04  2895   0.424E-02
   1 F= -.75638221E+03 E0= -.75638221E+03  d E =-.303473E-17
```

VASP's list of core levels for the supercell without the hole has it at -668.1710 eV. So the hole adds (-756.382) − (-578.384) + (-668.171) + 0.798 = -845.371 eV to the level's depth.

A hole in F9's 1s shell, on a 2×2×2 mesh. The settings with the hole are below, and then the last cycles without it and with it.

```
ENCUT = 450
LREAL = Auto
NBANDS = 187
ISMEAR = 0
SIGMA = 0.03
METAGGA = R2SCAN
ICORELEVEL = 2
CLNT = 1
CLN = 1
CLL = 0
CLZ = 1
NELECT = 356.0

       N       E                     dE             d eps       ncg     rms          rms(c)
DAV:   7    -0.578389725568E+03    0.53868E-04   -0.72637E-04  4200   0.133E-01    0.433E-02
DAV:   8    -0.578389690876E+03    0.34692E-04   -0.11827E-04  2280   0.490E-02
   1 F= -.57838969E+03 E0= -.57838969E+03  d E =-.237858E-19
the core state eigenenergies are
   1-  1s   -667.5845

       N       E                     dE             d eps       ncg     rms          rms(c)
DAV:  13    -0.756868703228E+03    0.45766E-04   -0.96702E-04  3750   0.136E-01    0.554E-02
DAV:  14    -0.756868694660E+03    0.85673E-05   -0.21013E-04  2910   0.466E-02
   1 F= -.75686869E+03 E0= -.75686869E+03  d E =-.433186E-13
```

VASP's list of core levels for the supercell without the hole has it at -667.5845 eV. So the hole adds (-756.869) − (-578.390) + (-667.585) + 0.798 = -845.266 eV to the level's depth.

A hole in F10's 1s shell, on a 2×2×2 mesh. The settings with the hole are below, and then the last cycles without it and with it.

```
ENCUT = 450
LREAL = Auto
NBANDS = 187
ISMEAR = 0
SIGMA = 0.03
METAGGA = R2SCAN
ICORELEVEL = 2
CLNT = 1
CLN = 1
CLL = 0
CLZ = 1
NELECT = 356.0

       N       E                     dE             d eps       ncg     rms          rms(c)
DAV:   6    -0.578378478870E+03    0.23823E-03   -0.13568E-03  3600   0.109E-01    0.755E-02
DAV:   7    -0.578378444850E+03    0.34020E-04   -0.49302E-04  3435   0.965E-02
   1 F= -.57837844E+03 E0= -.57837844E+03  d E =-.363326E-19
the core state eigenenergies are
   1-  1s   -668.4831

       N       E                     dE             d eps       ncg     rms          rms(c)
DAV:  13    -0.755848368903E+03   -0.80715E-04   -0.42784E-04  3360   0.799E-02    0.419E-02
DAV:  14    -0.755848380243E+03   -0.11340E-04   -0.67401E-05  2250   0.326E-02
   1 F= -.75584838E+03 E0= -.75584838E+03  d E =-.142866E-26
```

VASP's list of core levels for the supercell without the hole has it at -668.4831 eV. So the hole adds (-755.848) − (-578.378) + (-668.483) + 0.798 = -845.155 eV to the level's depth.

A hole in F11's 1s shell, on a 2×2×2 mesh. The settings with the hole are below, and then the last cycles without it and with it.

```
ENCUT = 450
LREAL = Auto
NBANDS = 187
ISMEAR = 0
SIGMA = 0.03
METAGGA = R2SCAN
ICORELEVEL = 2
CLNT = 1
CLN = 1
CLL = 0
CLZ = 1
NELECT = 356.0

       N       E                     dE             d eps       ncg     rms          rms(c)
DAV:   7    -0.578385155808E+03    0.42424E-04   -0.57495E-04  4245   0.118E-01    0.384E-02
DAV:   8    -0.578385124172E+03    0.31636E-04   -0.97054E-05  2325   0.431E-02
   1 F= -.57838512E+03 E0= -.57838512E+03  d E =-.203243E-19
the core state eigenenergies are
   1-  1s   -667.9177

       N       E                     dE             d eps       ncg     rms          rms(c)
DAV:  13    -0.756710170442E+03   -0.59828E-04   -0.71301E-04  3480   0.109E-01    0.606E-02
DAV:  14    -0.756710165126E+03    0.53163E-05   -0.16557E-04  2640   0.489E-02
   1 F= -.75671017E+03 E0= -.75671017E+03  d E =-.592640E-11
```

VASP's list of core levels for the supercell without the hole has it at -667.9177 eV. So the hole adds (-756.710) − (-578.385) + (-667.918) + 0.798 = -845.445 eV to the level's depth.

A hole in F16's 1s shell, on a 2×2×2 mesh. The settings with the hole are below, and then the last cycles without it and with it.

```
ENCUT = 450
LREAL = Auto
NBANDS = 187
ISMEAR = 0
SIGMA = 0.03
METAGGA = R2SCAN
ICORELEVEL = 2
CLNT = 1
CLN = 1
CLL = 0
CLZ = 1
NELECT = 356.0

       N       E                     dE             d eps       ncg     rms          rms(c)
DAV:   7    -0.578379763776E+03    0.47606E-04   -0.58090E-04  3705   0.108E-01    0.393E-02
DAV:   8    -0.578379736266E+03    0.27510E-04   -0.10805E-04  2385   0.426E-02
   1 F= -.57837974E+03 E0= -.57837974E+03  d E =-.141565E-19
the core state eigenenergies are
   1-  1s   -667.4179

       N       E                     dE             d eps       ncg     rms          rms(c)
DAV:  12    -0.756941868609E+03    0.13487E-03   -0.12085E-03  3870   0.182E-01    0.385E-02
DAV:  13    -0.756941881866E+03   -0.13258E-04   -0.24979E-04  3330   0.633E-02
   1 F= -.75694188E+03 E0= -.75694188E+03  d E =-.511408E-16
```

VASP's list of core levels for the supercell without the hole has it at -667.4179 eV. So the hole adds (-756.942) − (-578.380) + (-667.418) + 0.798 = -845.182 eV to the level's depth.

A hole in F19's 1s shell, on a 2×2×2 mesh. The settings with the hole are below, and then the last cycles without it and with it.

```
ENCUT = 450
LREAL = Auto
NBANDS = 187
ISMEAR = 0
SIGMA = 0.03
METAGGA = R2SCAN
ICORELEVEL = 2
CLNT = 1
CLN = 1
CLL = 0
CLZ = 1
NELECT = 356.0

       N       E                     dE             d eps       ncg     rms          rms(c)
DAV:   6    -0.578377895073E+03    0.25413E-03   -0.15043E-03  3600   0.113E-01    0.798E-02
DAV:   7    -0.578377853584E+03    0.41489E-04   -0.55622E-04  4050   0.113E-01
   1 F= -.57837785E+03 E0= -.57837785E+03  d E =-.593311E-20
the core state eigenenergies are
   1-  1s   -668.2112

       N       E                     dE             d eps       ncg     rms          rms(c)
DAV:  12    -0.755827799851E+03    0.26240E-03   -0.22970E-03  3780   0.239E-01    0.592E-02
DAV:  13    -0.755827811276E+03   -0.11425E-04   -0.49774E-04  3690   0.776E-02
   1 F= -.75582781E+03 E0= -.75582781E+03  d E =-.106653E-26
```

VASP's list of core levels for the supercell without the hole has it at -668.2112 eV. So the hole adds (-755.828) − (-578.378) + (-668.211) + 0.798 = -844.863 eV to the level's depth.

A hole in Ga2's 2p shell, on a 2×2×2 mesh. The settings with the hole are below, and then the last cycles without it and with it.

```
ENCUT = 450
LREAL = Auto
NBANDS = 192
ISMEAR = 0
SIGMA = 0.03
NELECT = 366.0
METAGGA = R2SCAN
ICORELEVEL = 2
CLNT = 2
CLN = 2
CLL = 1
CLZ = 1

       N       E                     dE             d eps       ncg     rms          rms(c)
DAV:   7    -0.578202836141E+03    0.58919E-04   -0.92453E-04  3392   0.134E-01    0.405E-02
DAV:   8    -0.578202800116E+03    0.36024E-04   -0.12757E-04  2064   0.555E-02
   1 F= -.57820280E+03 E0= -.57820280E+03  d E =-.586530E-25
the core state eigenenergies are
  43-  1s -10287.9581  2s  -1276.3237  2p  -1114.1180  3s   -150.0488  3p   -100.0132

       N       E                     dE             d eps       ncg     rms          rms(c)
DAV:  10    -0.935431966013E+03    0.46846E-04   -0.10257E-03  3344   0.110E-01    0.819E-02
DAV:  11    -0.935431937163E+03    0.28851E-04   -0.92142E-05  1792   0.385E-02
   1 F= -.93543194E+03 E0= -.93543194E+03  d E =-.744558E-23
```

VASP's list of core levels for the supercell without the hole has it at -1114.1180 eV. So the hole adds (-935.432) − (-578.203) + (-1114.118) + 0.798 = -1470.549 eV to the level's depth.

A hole in Sb3's 3d shell, on a 2×2×2 mesh. The settings with the hole are below, and then the last cycles without it and with it.

```
ENCUT = 450
LREAL = Auto
NBANDS = 192
ISMEAR = 0
SIGMA = 0.03
NELECT = 366.0
METAGGA = R2SCAN
ICORELEVEL = 2
CLNT = 3
CLN = 3
CLL = 2
CLZ = 1

       N       E                     dE             d eps       ncg     rms          rms(c)
DAV:   7    -0.578307326510E+03    0.83644E-04   -0.93891E-04  4104   0.149E-01    0.419E-02
DAV:   8    -0.578307289372E+03    0.37137E-04   -0.10346E-04  2088   0.591E-02
   1 F= -.57830729E+03 E0= -.57830729E+03  d E =-.520226E-27
the core state eigenenergies are
  47-  1s -30413.6276  2s  -4648.9953  2p  -4179.3206  3s   -917.9001  3p   -763.5893
       3d   -528.2366  4s   -150.9509  4p   -103.2016

       N       E                     dE             d eps       ncg     rms          rms(c)
DAV:  11    -0.856366300786E+03    0.17135E-03   -0.42563E-04  3552   0.916E-02    0.439E-02
DAV:  12    -0.856366260289E+03    0.40497E-04   -0.16515E-04  2256   0.800E-02
   1 F= -.85636626E+03 E0= -.85636626E+03  d E =-.336748E-25
```

VASP's list of core levels for the supercell without the hole has it at -528.2366 eV. So the hole adds (-856.366) − (-578.307) + (-528.237) + 0.798 = -805.498 eV to the level's depth.

A hole in Sb4's 3d shell, on a 2×2×2 mesh. The settings with the hole are below, and then the last cycles without it and with it.

```
ENCUT = 450
LREAL = Auto
NBANDS = 192
ISMEAR = 0
SIGMA = 0.03
NELECT = 366.0
METAGGA = R2SCAN
ICORELEVEL = 2
CLNT = 3
CLN = 3
CLL = 2
CLZ = 1

       N       E                     dE             d eps       ncg     rms          rms(c)
DAV:   7    -0.578317686342E+03    0.11477E-03   -0.94512E-04  4096   0.150E-01    0.435E-02
DAV:   8    -0.578317650284E+03    0.36059E-04   -0.15117E-04  2200   0.585E-02
   1 F= -.57831765E+03 E0= -.57831765E+03  d E =-.176434E-20
the core state eigenenergies are
  47-  1s -30413.7145  2s  -4649.0855  2p  -4179.4107  3s   -917.9906  3p   -763.6798
       3d   -528.3273  4s   -151.0409  4p   -103.2918

       N       E                     dE             d eps       ncg     rms          rms(c)
DAV:  11    -0.856241366302E+03    0.14691E-03   -0.10586E-03  4568   0.206E-01    0.539E-02
DAV:  12    -0.856241330428E+03    0.35874E-04   -0.10193E-04  1896   0.826E-02
   1 F= -.85624133E+03 E0= -.85624133E+03  d E =-.498841E-26
```

VASP's list of core levels for the supercell without the hole has it at -528.3273 eV. So the hole adds (-856.241) − (-578.318) + (-528.327) + 0.798 = -805.453 eV to the level's depth.

A hole in Sb5's 3d shell, on a 2×2×2 mesh. The settings with the hole are below, and then the last cycles without it and with it.

```
ENCUT = 450
LREAL = Auto
NBANDS = 192
ISMEAR = 0
SIGMA = 0.03
NELECT = 366.0
METAGGA = R2SCAN
ICORELEVEL = 2
CLNT = 3
CLN = 3
CLL = 2
CLZ = 1

       N       E                     dE             d eps       ncg     rms          rms(c)
DAV:   7    -0.578306189517E+03    0.70854E-04   -0.96619E-04  4072   0.146E-01    0.437E-02
DAV:   8    -0.578306153737E+03    0.35780E-04   -0.10606E-04  2104   0.630E-02
   1 F= -.57830615E+03 E0= -.57830615E+03  d E =-.194546E-19
the core state eigenenergies are
  47-  1s -30413.7652  2s  -4649.1301  2p  -4179.4558  3s   -918.0322  3p   -763.7214
       3d   -528.3690  4s   -151.0788  4p   -103.3290

       N       E                     dE             d eps       ncg     rms          rms(c)
DAV:  12    -0.856258827568E+03    0.91665E-04   -0.49529E-04  3864   0.145E-01    0.512E-02
DAV:  13    -0.856258830531E+03   -0.29627E-05   -0.49291E-04  3832   0.126E-01
   1 F= -.85625883E+03 E0= -.85625883E+03  d E =-.260325E-33
```

VASP's list of core levels for the supercell without the hole has it at -528.3690 eV. So the hole adds (-856.259) − (-578.306) + (-528.369) + 0.798 = -805.524 eV to the level's depth.

| Site | Depth (eV) | Hole taken from | What it adds (eV) | Sum (eV) |
| --- | --- | --- | --- | --- |
| F1 | 667.913 | F11 | -845.445 | -177.532 |
| F2 | 667.808 | F11 | -845.445 | -177.637 |
| F3 | 668.095 | F3 | -845.152 | -177.057 |
| F4 | 668.022 | F11 | -845.445 | -177.423 |
| F5 | 668.358 | F5 | -845.531 | -177.173 |
| F6 | 667.627 | F16 | -845.182 | -177.556 |
| F7 | 668.163 | F7 | -845.371 | -177.208 |
| F8 | 668.163 | F3 | -845.152 | -176.989 |
| F9 | 667.580 | F9 | -845.266 | -177.686 |
| F10 | 668.497 | F10 | -845.155 | -176.658 |
| F11 | 667.925 | F11 | -845.445 | -177.520 |
| F12 | 668.187 | F3 | -845.152 | -176.965 |
| F13 | 667.676 | F9 | -845.266 | -177.590 |
| F14 | 668.198 | F5 | -845.531 | -177.333 |
| F15 | 668.361 | F10 | -845.155 | -176.794 |
| F16 | 667.421 | F16 | -845.182 | -177.761 |
| F17 | 667.825 | F11 | -845.445 | -177.620 |
| F18 | 668.187 | F7 | -845.371 | -177.184 |
| F19 | 668.224 | F19 | -844.863 | -176.639 |
| F20 | 668.166 | F3 | -845.152 | -176.986 |
| F21 | 668.291 | F19 | -844.863 | -176.572 |
| Ga1 | 1114.502 | Ga2 | -1470.549 | -356.047 |
| Ga2 | 1114.433 | Ga2 | -1470.549 | -356.116 |
| Sb1 | 528.430 | Sb3 | -805.498 | -277.068 |
| Sb2 | 528.549 | Sb5 | -805.524 | -276.975 |
| Sb3 | 528.429 | Sb3 | -805.498 | -277.069 |
| Sb4 | 528.525 | Sb4 | -805.453 | -276.928 |
| Sb5 | 528.562 | Sb5 | -805.524 | -276.962 |

### SbF3, a competing phase

Within 0.02 Å its space group is Ama2, and its cell of 8 atoms has these vectors in Å, which fix x, y and z: a₁ = (0.0000, 3.6475, 2.3643); a₂ = (0.0000, -3.6475, 2.3643); a₃ = (7.1917, 0.0000, 0.0000). Each atom's number in VASP's tables for this cell (a supercell has its own), its site and its fractional coordinates are:

```
  1 F1    0.31727 0.39413 0.75000
  2 F1    0.39413 0.31727 0.25000
  3 F2    0.98590 0.57469 0.42909
  4 F2    0.57469 0.98590 0.57091
  5 F2    0.98590 0.57469 0.07091
  6 F2    0.57469 0.98590 0.92909
  7 Sb1   0.20000 0.78943 0.75000
  8 Sb1   0.78943 0.20000 0.25000
```

(This table is printed above, under “NMR shieldings of Ga2Sb5F21, polymorph S2”.)

The ground state in r²SCAN, on a 6×6×3 mesh, where the highest filled level is at 0.4469 and the lowest empty one at 5.5384 eV. Its core levels, by atom, are:

```
       N       E                     dE             d eps       ncg     rms          rms(c)
DAV:  10    -0.898912843102E+02   -0.31819E-06   -0.95820E-07  1456   0.328E-02
   1 F= -.89891284E+02 E0= -.89891284E+02  d E =-.509166E-13

the core state eigenenergies are
   1-  1s   -667.8769
   2-  1s   -667.8769
   3-  1s   -667.7208
   4-  1s   -667.7208
   5-  1s   -667.7208
   6-  1s   -667.7208
   7-  1s -30413.6057  2s  -4648.9722  2p  -4179.2977  3s   -917.8751  3p   -763.5643
       3d   -528.2119  4s   -150.9229  4p   -103.1734
   8-  1s -30413.6057  2s  -4648.9722  2p  -4179.2977  3s   -917.8751  3p   -763.5643
       3d   -528.2119  4s   -150.9229  4p   -103.1734
```

The ground state in LAK, on a 6×6×3 mesh, where the highest filled level is at 0.6382 and the lowest empty one at 5.7547 eV. Its core levels, by atom, are:

```
       N       E                     dE             d eps       ncg     rms          rms(c)
DAV:   9     0.284982251465E+02   -0.48970E-06   -0.11822E-06  1472   0.313E-02
   1 F= 0.28498225E+02 E0= 0.28498225E+02  d E =-.337990E-33

the core state eigenenergies are
   1-  1s   -668.7352
   2-  1s   -668.7352
   3-  1s   -668.5781
   4-  1s   -668.5781
   5-  1s   -668.5781
   6-  1s   -668.5781
   7-  1s -30436.3079  2s  -4661.4706  2p  -4192.9245  3s   -922.6741  3p   -768.4851
       3d   -533.6729  4s   -153.0776  4p   -105.2271
   8-  1s -30436.3079  2s  -4661.4706  2p  -4192.9245  3s   -922.6741  3p   -768.4851
       3d   -533.6729  4s   -153.0776  4p   -105.2271
```

A level's depth is the highest filled level less its own energy:

| Site | Shell | Depth in r²SCAN (eV) | Depth in LAK (eV) |
| --- | --- | --- | --- |
| F1 | 1s | 668.324 | 669.373 |
| F2 | 1s | 668.168 | 669.216 |
| Sb1 | 3d | 528.659 | 534.311 |

Its holes are made in a supercell of 32 atoms, in which a hole's images lie at least 8.6 Å away. The electron leaves the cell, whose charge a uniform background cancels.

The charge's images are screened by the electrons' permittivity, which r²SCAN gives, for independent particles and at zero frequency, as:

```
  frequency dependent      REAL DIELECTRIC FUNCTION (independent particle, no local field effects) density-density
     E(ev)        X           Y           Z
  ------------------------------------------------
    0.000000    3.129239    2.868675    2.952733
```

Only the diagonal is shown and used.

With it, Ewald's sum for a point charge in this supercell gives 0.881 eV, which the images have taken off the hole's energy and is added back.

A hole in F1's 1s shell, on a 3×3×3 mesh. The settings with the hole are below, and then the last cycles without it and with it.

```
ENCUT = 450
LREAL = Auto
NBANDS = 112
ISMEAR = 0
SIGMA = 0.03
METAGGA = R2SCAN
ICORELEVEL = 2
CLNT = 1
CLN = 1
CLL = 0
CLZ = 1
NELECT = 208.0

       N       E                     dE             d eps       ncg     rms          rms(c)
DAV:   6    -0.360000338024E+03    0.94985E-04   -0.49203E-04  2392   0.933E-02    0.393E-02
DAV:   7    -0.360000357332E+03   -0.19307E-04   -0.11508E-04  1624   0.420E-02
   1 F= -.36000036E+03 E0= -.36000036E+03  d E =-.971416E-17
the core state eigenenergies are
   1-  1s   -667.6487

       N       E                     dE             d eps       ncg     rms          rms(c)
DAV:  12    -0.538633568069E+03   -0.45491E-04   -0.67163E-04  2432   0.141E-01    0.415E-02
DAV:  13    -0.538633547500E+03    0.20569E-04   -0.11337E-04  1928   0.555E-02
   1 F= -.53863355E+03 E0= -.53863355E+03  d E =-.348124E-27
```

VASP's list of core levels for the supercell without the hole has it at -667.6487 eV. So the hole adds (-538.634) − (-360.000) + (-667.649) + 0.881 = -845.401 eV to the level's depth.

A hole in F2's 1s shell, on a 3×3×3 mesh. The settings with the hole are below, and then the last cycles without it and with it.

```
ENCUT = 450
LREAL = Auto
NBANDS = 112
ISMEAR = 0
SIGMA = 0.03
METAGGA = R2SCAN
ICORELEVEL = 2
CLNT = 1
CLN = 1
CLL = 0
CLZ = 1
NELECT = 208.0

       N       E                     dE             d eps       ncg     rms          rms(c)
DAV:   6    -0.359997225573E+03    0.10227E-03   -0.56385E-04  3312   0.906E-02    0.382E-02
DAV:   7    -0.359997237582E+03   -0.12010E-04   -0.14766E-04  2448   0.675E-02
   1 F= -.35999724E+03 E0= -.35999724E+03  d E =-.402839E-15
the core state eigenenergies are
   1-  1s   -667.5067

       N       E                     dE             d eps       ncg     rms          rms(c)
DAV:  12    -0.538753450209E+03    0.27655E-04   -0.71415E-04  3320   0.164E-01    0.350E-02
DAV:  13    -0.538753463593E+03   -0.13384E-04   -0.20998E-04  2968   0.757E-02
   1 F= -.53875346E+03 E0= -.53875346E+03  d E =-.658072E-18
```

VASP's list of core levels for the supercell without the hole has it at -667.5067 eV. So the hole adds (-538.753) − (-359.997) + (-667.507) + 0.881 = -845.382 eV to the level's depth.

A hole in Sb1's 3d shell, on a 3×3×3 mesh. The settings with the hole are below, and then the last cycles without it and with it.

```
ENCUT = 450
LREAL = Auto
NBANDS = 117
ISMEAR = 0
SIGMA = 0.03
NELECT = 218.0
METAGGA = R2SCAN
ICORELEVEL = 2
CLNT = 2
CLN = 3
CLL = 2
CLZ = 1

       N       E                     dE             d eps       ncg     rms          rms(c)
DAV:   6    -0.359928791244E+03    0.17702E-03   -0.76042E-04  3436   0.144E-01    0.373E-02
DAV:   7    -0.359928792026E+03   -0.78139E-06   -0.16918E-04  2014   0.577E-02
   1 F= -.35992879E+03 E0= -.35992879E+03  d E =-.210207E-15
the core state eigenenergies are
  25-  1s -30413.2383  2s  -4648.6056  2p  -4178.9310  3s   -917.5101  3p   -763.1993
       3d   -527.8467  4s   -150.5605  4p   -102.8113

       N       E                     dE             d eps       ncg     rms          rms(c)
DAV:  10    -0.638529215405E+03    0.43557E-04   -0.22375E-04  2879   0.765E-02    0.683E-02
DAV:  11    -0.638529193214E+03    0.22191E-04   -0.10410E-04  1990   0.109E-01
   1 F= -.63852919E+03 E0= -.63852919E+03  d E =-.129015E-20
```

VASP's list of core levels for the supercell without the hole has it at -527.8467 eV. So the hole adds (-638.529) − (-359.929) + (-527.847) + 0.881 = -805.567 eV to the level's depth.

| Site | Depth (eV) | Hole taken from | What it adds (eV) | Sum (eV) |
| --- | --- | --- | --- | --- |
| F1 | 668.324 | F1 | -845.401 | -177.078 |
| F2 | 668.168 | F2 | -845.382 | -177.215 |
| Sb1 | 528.659 | Sb1 | -805.567 | -276.908 |

### GaF3, a competing phase

Within 0.02 Å its space group is R-3c, and its cell of 8 atoms has these vectors in Å, which fix x, y and z: a₁ = (-4.8482, 0.0000, 0.0000); a₂ = (2.4241, -4.1987, 0.0000); a₃ = (2.4241, 1.3996, 4.3859). Each atom's number in VASP's tables for this cell (a supercell has its own), its site and its fractional coordinates are:

```
  1 F1    0.13346 0.75000 0.25000
  2 F1    0.50000 0.38346 0.25000
  3 F1    0.13346 0.88346 0.75000
  4 F1    0.50000 0.61654 0.75000
  5 F1    0.86654 0.25000 0.75000
  6 F1    0.86654 0.11654 0.25000
  7 Ga1   0.00000 0.50000 0.50000
  8 Ga1   0.00000 0.00000 0.00000
```

| Site | Atoms in the cell | Neighbours (within 1.2 times either atom's nearest, as they are or scaled by covalent radii, with no atom but hydrogen between; a cation among anions lists only those) |
| --- | --- | --- |
| F1 | 6 | 2 Ga at 1.89 Å |
| Ga1 | 2 | 6 F at 1.89 Å |

The ground state in r²SCAN, on a 7×6×5 mesh, where the highest filled level is at -1.3184 and the lowest empty one at 4.8926 eV. Its core levels, by atom, are:

```
       N       E                     dE             d eps       ncg     rms          rms(c)
DAV:   9    -0.646183529586E+02   -0.14677E-06   -0.26730E-07  7358   0.777E-03
   1 F= -.64618353E+02 E0= -.64618353E+02  d E =-.189136E-22

the core state eigenenergies are
   1-  1s   -667.5716
   2-  1s   -667.5716
   3-  1s   -667.5716
   4-  1s   -667.5716
   5-  1s   -667.5716
   6-  1s   -667.5716
   7-  1s -10287.7190  2s  -1276.0730  2p  -1113.8681  3s   -149.8039  3p    -99.7681
   8-  1s -10287.7190  2s  -1276.0730  2p  -1113.8681  3s   -149.8039  3p    -99.7681
```

The ground state in LAK, on a 7×6×5 mesh, where the highest filled level is at -1.2616 and the lowest empty one at 5.1333 eV. Its core levels, by atom, are:

```
       N       E                     dE             d eps       ncg     rms          rms(c)
DAV:   9    -0.548574283412E+01   -0.30805E-06   -0.15234E-06  7392   0.791E-03
   1 F= -.54857428E+01 E0= -.54857428E+01  d E =-.463297E-22

the core state eigenenergies are
   1-  1s   -668.4396
   2-  1s   -668.4396
   3-  1s   -668.4396
   4-  1s   -668.4396
   5-  1s   -668.4396
   6-  1s   -668.4396
   7-  1s -10299.9074  2s  -1281.9317  2p  -1120.4577  3s   -152.5550  3p   -102.1656
   8-  1s -10299.9074  2s  -1281.9317  2p  -1120.4577  3s   -152.5550  3p   -102.1656
```

A level's depth is the highest filled level less its own energy:

| Site | Shell | Depth in r²SCAN (eV) | Depth in LAK (eV) |
| --- | --- | --- | --- |
| F1 | 1s | 666.253 | 667.178 |
| Ga1 | 2p | 1112.550 | 1119.196 |

Its holes are made in a supercell of 48 atoms, in which a hole's images lie at least 8.6 Å away. The electron leaves the cell, whose charge a uniform background cancels.

The charge's images are screened by the electrons' permittivity, which r²SCAN gives, for independent particles and at zero frequency, as:

```
  frequency dependent      REAL DIELECTRIC FUNCTION (independent particle, no local field effects) density-density
     E(ev)        X           Y           Z          XY          YZ          ZX
  --------------------------------------------------------------------------------------------------------------
    0.000000    2.174451    2.174451    2.176049   -0.000000    0.000000   -0.000000
```

With it, Ewald's sum for a point charge in this supercell gives 1.172 eV, which the images have taken off the hole's energy and is added back.

A hole in F1's 1s shell, on a 3×2×2 mesh. The settings with the hole are below, and then the last cycles without it and with it.

```
ENCUT = 450
LREAL = Auto
NBANDS = 152
ISMEAR = 0
SIGMA = 0.03
METAGGA = R2SCAN
ICORELEVEL = 2
CLNT = 1
CLN = 1
CLL = 0
CLZ = 1
NELECT = 288.0

       N       E                     dE             d eps       ncg     rms          rms(c)
DAV:   5    -0.389893455779E+03    0.62291E-03   -0.48839E-03  2568   0.207E-01    0.585E-02
DAV:   6    -0.389893484406E+03   -0.28627E-04   -0.13462E-04  1648   0.646E-02
   1 F= -.38989348E+03 E0= -.38989348E+03  d E =-.218030E-14
the core state eigenenergies are
   1-  1s   -669.5300

       N       E                     dE             d eps       ncg     rms          rms(c)
DAV:  13    -0.566039175239E+03    0.14071E-03   -0.81637E-04  2520   0.165E-01    0.223E-02
DAV:  14    -0.566039195013E+03   -0.19774E-04   -0.15309E-04  1832   0.469E-02
   1 F= -.56603920E+03 E0= -.56603920E+03  d E =-.254754E-29
```

VASP's list of core levels for the supercell without the hole has it at -669.5300 eV. So the hole adds (-566.039) − (-389.893) + (-669.530) + 1.172 = -844.504 eV to the level's depth.

A hole in Ga1's 2p shell, on a 3×2×2 mesh. The settings with the hole are below, and then the last cycles without it and with it.

```
ENCUT = 450
LREAL = Auto
NBANDS = 157
ISMEAR = 0
SIGMA = 0.03
NELECT = 298.0
METAGGA = R2SCAN
ICORELEVEL = 2
CLNT = 2
CLN = 2
CLL = 1
CLZ = 1

       N       E                     dE             d eps       ncg     rms          rms(c)
DAV:   5    -0.389722484783E+03    0.43345E-03   -0.39863E-03  3320   0.208E-01    0.555E-02
DAV:   6    -0.389722506332E+03   -0.21549E-04   -0.12211E-04  1976   0.551E-02
   1 F= -.38972251E+03 E0= -.38972251E+03  d E =-.148375E-20
the core state eigenenergies are
  37-  1s -10289.3472  2s  -1277.7015  2p  -1115.4964  3s   -151.4349  3p   -101.3991

       N       E                     dE             d eps       ncg     rms          rms(c)
DAV:  12    -0.745553000658E+03   -0.76664E-04   -0.19277E-04  2056   0.712E-02    0.120E-02
DAV:  13    -0.745553009541E+03   -0.88832E-05   -0.30692E-05  1488   0.273E-02
   1 F= -.74555301E+03 E0= -.74555301E+03  d E =-.450179E-25
```

VASP's list of core levels for the supercell without the hole has it at -1115.4964 eV. So the hole adds (-745.553) − (-389.723) + (-1115.496) + 1.172 = -1470.155 eV to the level's depth.

| Site | Depth (eV) | Hole taken from | What it adds (eV) | Sum (eV) |
| --- | --- | --- | --- | --- |
| F1 | 666.253 | F1 | -844.504 | -178.251 |
| Ga1 | 1112.550 | Ga1 | -1470.155 | -357.606 |

### Shifts

The mean of F's sums in SbF3, weighted by atoms, is -177.169 eV. So F1's line lies at -177.532 − (-177.169) = -0.36 eV from it. The column without the hole is the same difference of the depths alone, and the error bar is how much that changes in LAK.

| Element | Reference | Mean of its sums (eV) |
| --- | --- | --- |
| F | SbF3 | -177.169 |
| Ga | GaF3 | -357.606 |
| Sb | SbF3 | -276.908 |

| Line | Phase | Site | Atoms | Reference | Shift (eV) | That shell's level, without the hole (eV) | Own hole |
| --- | --- | --- | --- | --- | --- | --- | --- |
| F 1s | S2 | F1 | 1 | SbF3 | -0.36 ± 0.02 | -0.31 | no |
| F 1s | S2 | F2 | 1 | SbF3 | -0.47 ± 0.01 | -0.41 | no |
| F 1s | S2 | F3 | 1 | SbF3 | +0.11 ± <0.01 | -0.12 | yes |
| F 1s | S2 | F4 | 1 | SbF3 | -0.25 ± 0.01 | -0.20 | no |
| F 1s | S2 | F5 | 1 | SbF3 | +0.00 ± 0.02 | +0.14 | yes |
| F 1s | S2 | F6 | 1 | SbF3 | -0.39 ± 0.01 | -0.59 | no |
| F 1s | S2 | F7 | 1 | SbF3 | -0.04 ± 0.01 | -0.06 | yes |
| F 1s | S2 | F8 | 1 | SbF3 | +0.18 ± <0.01 | -0.06 | no |
| F 1s | S2 | F9 | 1 | SbF3 | -0.52 ± <0.01 | -0.64 | yes |
| F 1s | S2 | F10 | 1 | SbF3 | +0.51 ± <0.01 | +0.28 | yes |
| F 1s | S2 | F11 | 1 | SbF3 | -0.35 ± <0.01 | -0.30 | yes |
| F 1s | S2 | F12 | 1 | SbF3 | +0.20 ± <0.01 | -0.03 | no |
| F 1s | S2 | F13 | 1 | SbF3 | -0.42 ± 0.03 | -0.54 | no |
| F 1s | S2 | F14 | 1 | SbF3 | -0.16 ± 0.03 | -0.02 | no |
| F 1s | S2 | F15 | 1 | SbF3 | +0.37 ± 0.01 | +0.14 | no |
| F 1s | S2 | F16 | 1 | SbF3 | -0.59 ± <0.01 | -0.80 | yes |
| F 1s | S2 | F17 | 1 | SbF3 | -0.45 ± 0.01 | -0.39 | no |
| F 1s | S2 | F18 | 1 | SbF3 | -0.02 ± 0.03 | -0.03 | no |
| F 1s | S2 | F19 | 1 | SbF3 | +0.53 ± 0.01 | +0.00 | yes |
| F 1s | S2 | F20 | 1 | SbF3 | +0.18 ± 0.01 | -0.05 | no |
| F 1s | S2 | F21 | 1 | SbF3 | +0.60 ± 0.01 | +0.07 | no |
| F 1s | SbF3 | F1 | 2 | SbF3 | +0.09 ± <0.01 | +0.10 | yes |
| F 1s | SbF3 | F2 | 4 | SbF3 | -0.05 ± <0.01 | -0.05 | yes |
| F 1s | GaF3 | F1 | 6 | SbF3 | -1.08 ± 0.12 | -1.97 | yes |
| Ga 2p | S2 | Ga1 | 1 | GaF3 | +1.56 ± 0.14 | +1.95 | no |
| Ga 2p | S2 | Ga2 | 1 | GaF3 | +1.49 ± 0.13 | +1.88 | yes |
| Sb 3d | S2 | Sb1 | 1 | SbF3 | -0.16 ± 0.01 | -0.23 | no |
| Sb 3d | S2 | Sb2 | 1 | SbF3 | -0.07 ± <0.01 | -0.11 | no |
| Sb 3d | S2 | Sb3 | 1 | SbF3 | -0.16 ± 0.02 | -0.23 | yes |
| Sb 3d | S2 | Sb4 | 1 | SbF3 | -0.02 ± <0.01 | -0.13 | yes |
| Sb 3d | S2 | Sb5 | 1 | SbF3 | -0.05 ± <0.01 | -0.10 | yes |

The spacing of two elements' lines needs no valence top, and no correction for images while both holes stay compact, so its change from a competing phase is the surer mark. Its error bar is how much the same change, taken from the depths alone, differs in LAK.

| Lines | Phase | Competing phase | Difference of the mean sums (eV) | The same in the competing phase (eV) | Change (eV) |
| --- | --- | --- | --- | --- | --- |
| Ga 2p − F 1s | S2 | GaF3 | -178.849 | -179.355 | +0.51 ± 0.02 |
| Sb 3d − F 1s | S2 | SbF3 | -99.768 | -99.739 | -0.03 ± <0.01 |

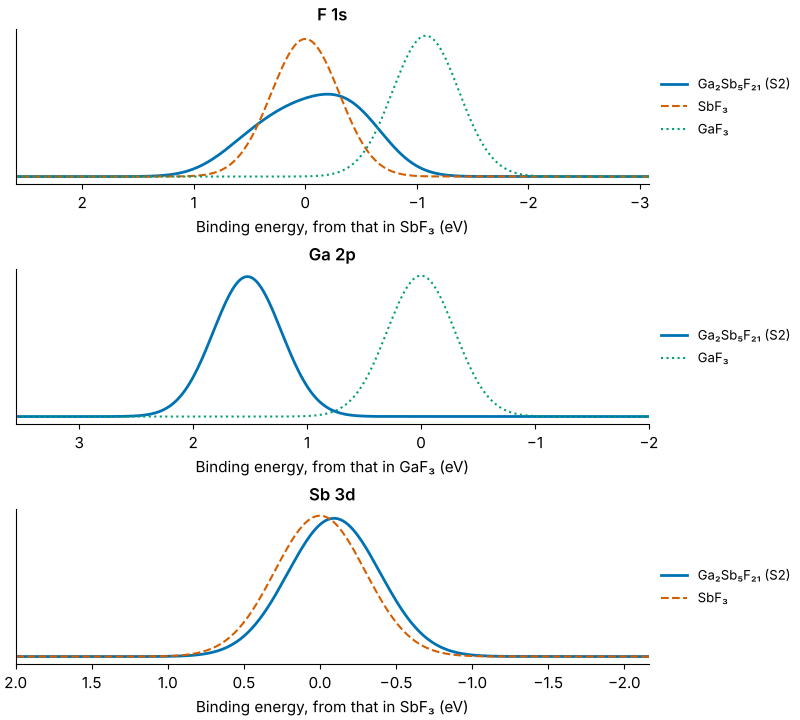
The core-level photoemission lines of Ga2Sb5F21 (S2) and of its competing phases, with a core hole, in r²SCAN. Each crystal's energies are counted from its own valence top, or Fermi level if it has no gap, so unless both are metals, an offset between two crystals' lines includes the difference between those zeros. Each panel's zero is the mean line of the phase that its axis names. Lines are drawn 0.7 eV wide, without spin–orbit partners or satellites.

### Wall times

Each is the whole time from the start to the converged result. Like runs can differ several times over from one machine to another.

```
VASP, r²SCAN, core levels, Ga2Sb5F21 (S2), 28 atoms, 500 eV, 5×3×3 k-points: 6.9 min on 16 virtual CPU cores (Intel(R) Xeon(R) Processor)
VASP, LAK, core levels, Ga2Sb5F21 (S2), 28 atoms, 500 eV, 5×3×3 k-points: 6.7 min on 16 virtual CPU cores (AMD EPYC)
VASP, r²SCAN, permittivity, Ga2Sb5F21 (S2), 28 atoms, 450 eV, 5×3×2 k-points: 5.5 min on 16 virtual CPU cores (Intel(R) Xeon(R) Processor @ 2.80GHz)
VASP, r²SCAN, ground state, a hole in F3's 1s and its K edge, Ga2Sb5F21 (S2), 56 atoms, 450 eV, 2×2×2 k-points, then 660 bands on 3×3×3: 3.8 min on 60 virtual CPU cores (Intel(R) Xeon(R) Processor)
VASP, r²SCAN, ground state, a hole in F5's 1s and its K edge, Ga2Sb5F21 (S2), 56 atoms, 450 eV, 2×2×2 k-points, then 660 bands on 3×3×3: 2.6 min on 60 virtual CPU cores (AMD EPYC)
VASP, r²SCAN, ground state, a hole in F7's 1s and its K edge, Ga2Sb5F21 (S2), 56 atoms, 450 eV, 2×2×2 k-points, then 660 bands on 3×3×3: 7.0 min on 60 virtual CPU cores (AMD EPYC)
VASP, r²SCAN, ground state, a hole in F9's 1s and its K edge, Ga2Sb5F21 (S2), 56 atoms, 450 eV, 2×2×2 k-points, then 660 bands on 3×3×3: 4.8 min on 60 virtual CPU cores (AMD EPYC)
VASP, r²SCAN, ground state, a hole in F10's 1s and its K edge, Ga2Sb5F21 (S2), 56 atoms, 450 eV, 2×2×2 k-points, then 660 bands on 3×3×3: 3.6 min on 60 virtual CPU cores (Intel(R) Xeon(R) Processor)
VASP, r²SCAN, ground state, a hole in F11's 1s and its K edge, Ga2Sb5F21 (S2), 56 atoms, 450 eV, 2×2×2 k-points, then 660 bands on 3×3×3: 7.1 min on 60 virtual CPU cores (AMD EPYC)
VASP, r²SCAN, ground state, a hole in F16's 1s and its K edge, Ga2Sb5F21 (S2), 56 atoms, 450 eV, 2×2×2 k-points, then 660 bands on 3×3×3: 6.2 min on 60 virtual CPU cores (Intel(R) Xeon(R) Processor)
VASP, r²SCAN, ground state, a hole in F19's 1s and its K edge, Ga2Sb5F21 (S2), 56 atoms, 450 eV, 2×2×2 k-points, then 660 bands on 3×3×3: 3.9 min on 60 virtual CPU cores (Intel(R) Xeon(R) Processor)
VASP, r²SCAN, ground state and a hole in Ga2's 2p, Ga2Sb5F21 (S2), 56 atoms, 450 eV, 2×2×2 k-points: 7.5 min on 16 virtual CPU cores (AMD EPYC)
VASP, r²SCAN, ground state and a hole in Sb3's 3d, Ga2Sb5F21 (S2), 56 atoms, 450 eV, 2×2×2 k-points: 6.2 min on 16 virtual CPU cores (AMD EPYC)
VASP, r²SCAN, ground state and a hole in Sb4's 3d, Ga2Sb5F21 (S2), 56 atoms, 450 eV, 2×2×2 k-points: 6.3 min on 16 virtual CPU cores (AMD EPYC)
VASP, r²SCAN, ground state and a hole in Sb5's 3d, Ga2Sb5F21 (S2), 56 atoms, 450 eV, 2×2×2 k-points: 8.4 min on 16 virtual CPU cores (AMD EPYC)
VASP, r²SCAN, core levels, SbF3, 8 atoms, 500 eV, 6×6×3 k-points: 0.57 min on 16 virtual CPU cores (AMD EPYC)
VASP, LAK, core levels, SbF3, 8 atoms, 500 eV, 6×6×3 k-points: 0.67 min on 16 virtual CPU cores (Intel(R) Xeon(R) Processor @ 2.80GHz)
VASP, r²SCAN, permittivity, SbF3, 8 atoms, 450 eV, 5×5×3 k-points: 0.60 min on 16 virtual CPU cores (AMD EPYC)
VASP, r²SCAN, ground state, a hole in F1's 1s and its K edge, SbF3, 32 atoms, 450 eV, 3×3×3 k-points, then 400 bands on 4×4×4: 7.9 min on 16 virtual CPU cores (Intel(R) Xeon(R) Processor @ 2.80GHz)
VASP, r²SCAN, ground state, a hole in F2's 1s and its K edge, SbF3, 32 atoms, 450 eV, 3×3×3 k-points, then 400 bands on 4×4×4: 15.2 min on 16 virtual CPU cores (Intel(R) Xeon(R) Processor @ 2.80GHz)
VASP, r²SCAN, ground state and a hole in Sb1's 3d, SbF3, 32 atoms, 450 eV, 3×3×3 k-points: 3.5 min on 16 virtual CPU cores (Intel(R) Xeon(R) Processor @ 2.80GHz)
VASP, r²SCAN, core levels, GaF3, 8 atoms, 500 eV, 7×6×5 k-points: 1.5 min on 16 virtual CPU cores (Intel(R) Xeon(R) Processor @ 2.80GHz)
VASP, LAK, core levels, GaF3, 8 atoms, 500 eV, 7×6×5 k-points: 1.1 min on 16 virtual CPU cores (Intel(R) Xeon(R) Processor @ 2.80GHz)
VASP, r²SCAN, permittivity, GaF3, 8 atoms, 450 eV, 6×5×5 k-points: 1.3 min on 16 virtual CPU cores (Intel(R) Xeon(R) Processor)
VASP, r²SCAN, ground state, a hole in F1's 1s and its K edge, GaF3, 48 atoms, 450 eV, 3×2×2 k-points, then 448 bands on 4×3×3: 5.2 min on 16 virtual CPU cores (Intel(R) Xeon(R) Processor)
VASP, r²SCAN, ground state and a hole in Ga1's 2p, GaF3, 48 atoms, 450 eV, 3×2×2 k-points: 3.6 min on 16 virtual CPU cores (Intel(R) Xeon(R) Processor @ 2.80GHz)
```

## Valence photoemission of Ga2Sb5F21, polymorph S2

An X-ray ejects a valence electron from close to a nucleus, where its orbital is much as in the free atom. So the spectrum is the density of filled states, with each element's s, p, d and f parts weighted by that atomic shell's cross-section: I(E) = Σ (σ/s) × D(E), with s the share that is explained below. The weights fall at different rates as the photons harden, so two photon energies tell the orbitals apart.

The states are from r²SCAN, at a cutoff of 500 eV, on the structure that r²SCAN+rVV10 relaxed, and are repeated in LAK, a meta-GGA of another design, for an error bar. Their energies are Kohn–Sham levels, which put localised bands at too small a binding energy. Spin–orbit splitting, satellites, lifetimes and the angle of emission are left out. Spectra are broadened to 0.6 eV at half height.

A cross-section is for a whole electron, while D(E) counts only the part of each state that lies inside the atoms' spheres. So each cross-section is divided by the share of the free atom's orbital that lies inside the same sphere. That is rough where the share is small, as for a cation's empty outer shells.

Nothing bound by more than 34 eV is shown.

Polymorph S2 has the space group P1 and 28 atoms in its cell.

For reference, SbF3 and GaF3 are relaxed in the same way and put through the same calculation. They made up the lowest mixture of competing phases at 0 K in the learned potential of the structure search. DFT may favour another mixture, so a sample that split could hold other phases, with other spectra.

The cross-sections are calculated for free atoms in their ground configurations, in the Hartree–Fock–Slater model, without relativity. For each electron of a shell l they are σ = (4π²αω/3)[l R(l − 1)² + (l + 1) R(l + 1)²]/(2l + 1), with R the radial dipole integral to the continuum. Each orbital is given the cross-section of the element's outermost shell of that kind. Where the filled s or p shell beneath is in the valence too, states within 6 eV of that deep band's peak are given the deep shell's cross-section instead. A d or f part with no such shell in the valence is mostly the neighbours' tails, and gets no weight.

| Shell | Level in the free atom (eV) | Barns per electron at 1.5 keV | Barns per electron at 6 keV | Radius set for the sphere (Å) | Share inside it |
| --- | --- | --- | --- | --- | --- |
| F 2s | -35.9 | 1400 | 29.8 | 0.85 | 0.908 |
| F 2p | -17.0 | 126 | 0.679 | 0.85 | 0.846 |
| Ga 4s | -11.4 | 585 | 32.7 | 1.22 | 0.576 |
| Ga 4p | -4.9 | 236 | 5.33 | 1.22 | 0.267 |
| Ga 3d | -27.8 | 1440 | 7.24 | 1.22 | 0.994 |
| Sb 5s | -14.9 | 737 | 50.7 | 1.39 | 0.737 |
| Sb 5p | -7.3 | 516 | 23.3 | 1.39 | 0.503 |
| Sb 4d | -43.0 | 4230 | 58.2 | 1.39 | 0.998 |

### Ga2Sb5F21, polymorph S2

In r²SCAN, on a 6×3×3 mesh, the highest filled level is at 0.4642 eV. The settings and the last cycles are below, and then, as a sample of VASP's projections, those of the highest filled band at the first k-point. The atoms are 21 F, 2 Ga, 5 Sb, in that order.

```
ENCUT = 500
ISMEAR = 0
SIGMA = 0.03
METAGGA = R2SCAN
LORBIT = 1
RWIGS = 0.85 1.22 1.39

       N       E                     dE             d eps       ncg     rms          rms(c)
DAV:  14    -0.288537876795E+03    0.11041E-03   -0.11897E-04  7656   0.108E-01    0.182E-01
DAV:  15    -0.288537864218E+03    0.12577E-04   -0.61863E-05  7416   0.102E-01
   1 F= -.28853786E+03 E0= -.28853786E+03  d E =-.178172E-25

band   124 # energy    0.29953252 # occ.  2.00000000
ion      s     py     pz     px    dxy    dyz    dz2    dxz  x2-y2  fy3x2   fxyz   fyz2    fz3   fxz2   fzx2    fx3    tot
    1  0.000  0.018  0.006  0.003  0.000  0.000  0.000  0.000  0.000  0.000  0.000  0.000  0.000  0.000  0.000  0.000  0.027
    2  0.000  0.002  0.003  0.000  0.000  0.000  0.000  0.000  0.000  0.000  0.000  0.000  0.000  0.000  0.000  0.000  0.005
    3  0.000  0.001  0.000  0.000  0.000  0.000  0.000  0.000  0.000  0.000  0.000  0.000  0.000  0.000  0.000  0.000  0.002
    4  0.000  0.013  0.006  0.005  0.000  0.000  0.000  0.000  0.000  0.000  0.000  0.000  0.000  0.000  0.000  0.000  0.024
    5  0.000  0.003  0.041  0.002  0.000  0.000  0.000  0.000  0.000  0.000  0.000  0.000  0.000  0.000  0.000  0.000  0.046
    6  0.000  0.114  0.000  0.000  0.000  0.000  0.000  0.000  0.000  0.000  0.000  0.000  0.000  0.000  0.000  0.000  0.115
    7  0.000  0.000  0.002  0.003  0.000  0.000  0.000  0.000  0.000  0.000  0.000  0.000  0.000  0.000  0.000  0.000  0.006
    8  0.000  0.004  0.001  0.002  0.000  0.000  0.000  0.000  0.000  0.000  0.000  0.000  0.000  0.000  0.000  0.000  0.006
    9  0.000  0.000  0.003  0.003  0.000  0.000  0.000  0.000  0.000  0.000  0.000  0.000  0.000  0.000  0.000  0.000  0.007
   10  0.000  0.000  0.000  0.000  0.000  0.000  0.000  0.000  0.000  0.000  0.000  0.000  0.000  0.000  0.000  0.000  0.001
   11  0.000  0.001  0.003  0.001  0.000  0.000  0.000  0.000  0.000  0.000  0.000  0.000  0.000  0.000  0.000  0.000  0.006
   12  0.000  0.001  0.004  0.008  0.000  0.000  0.000  0.000  0.000  0.000  0.000  0.000  0.000  0.000  0.000  0.000  0.014
   13  0.000  0.003  0.042  0.022  0.000  0.000  0.000  0.000  0.000  0.000  0.000  0.000  0.000  0.000  0.000  0.000  0.067
   14  0.000  0.042  0.010  0.016  0.000  0.000  0.000  0.000  0.000  0.000  0.000  0.000  0.000  0.000  0.000  0.000  0.067
   15  0.001  0.004  0.004  0.024  0.000  0.000  0.000  0.000  0.000  0.000  0.000  0.000  0.000  0.000  0.000  0.000  0.033
   16  0.000  0.002  0.000  0.000  0.000  0.000  0.000  0.000  0.000  0.000  0.000  0.000  0.000  0.000  0.000  0.000  0.003
   17  0.000  0.000  0.001  0.000  0.000  0.000  0.000  0.000  0.000  0.000  0.000  0.000  0.000  0.000  0.000  0.000  0.001
   18  0.000  0.004  0.014  0.000  0.000  0.000  0.000  0.000  0.000  0.000  0.000  0.000  0.000  0.000  0.000  0.000  0.019
   19  0.000  0.000  0.004  0.000  0.000  0.000  0.000  0.000  0.000  0.000  0.000  0.000  0.000  0.000  0.000  0.000  0.005
   20  0.000  0.000  0.000  0.000  0.000  0.000  0.000  0.000  0.000  0.000  0.000  0.000  0.000  0.000  0.000  0.000  0.001
   21  0.000  0.001  0.000  0.000  0.000  0.000  0.000  0.000  0.000  0.000  0.000  0.000  0.000  0.000  0.000  0.000  0.001
   22  0.000  0.000  0.000  0.000  0.000  0.000  0.000  0.000  0.000  0.000  0.000  0.000  0.000  0.000  0.000  0.000  0.001
   23  0.000  0.000  0.000  0.000  0.002  0.000  0.000  0.000  0.000  0.000  0.000  0.000  0.000  0.000  0.000  0.000  0.004
   24  0.043  0.003  0.000  0.012  0.000  0.000  0.000  0.000  0.000  0.000  0.000  0.000  0.000  0.000  0.000  0.000  0.059
   25  0.006  0.000  0.000  0.006  0.000  0.000  0.000  0.000  0.000  0.000  0.000  0.000  0.000  0.000  0.000  0.000  0.012
   26  0.135  0.009  0.014  0.042  0.001  0.000  0.000  0.000  0.000  0.000  0.000  0.000  0.000  0.000  0.000  0.000  0.202
   27  0.000  0.000  0.000  0.000  0.000  0.000  0.000  0.000  0.000  0.000  0.000  0.000  0.000  0.000  0.000  0.000  0.000
   28  0.046  0.001  0.000  0.017  0.000  0.000  0.000  0.000  0.000  0.000  0.000  0.000  0.000  0.000  0.000  0.000  0.066
tot    0.233  0.228  0.160  0.169  0.003  0.001  0.000  0.001  0.000  0.001  0.001  0.000  0.000  0.000  0.000  0.000  0.800
```

In LAK, on a 6×3×3 mesh, the highest filled level is at 0.6547 eV. The settings and the last cycles are below, and then, as a sample of VASP's projections, those of the highest filled band at the first k-point. The atoms are 21 F, 2 Ga, 5 Sb, in that order.

```
ENCUT = 500
ISMEAR = 0
SIGMA = 0.03
METAGGA = LAK
LORBIT = 1
RWIGS = 0.85 1.22 1.39

       N       E                     dE             d eps       ncg     rms          rms(c)
DAV:  13     0.667199318675E+02    0.62712E-04   -0.27427E-04  9800   0.139E-01    0.688E-02
DAV:  14     0.667199538688E+02    0.22001E-04   -0.27492E-05  7072   0.992E-02
   1 F= 0.66719954E+02 E0= 0.66719954E+02  d E =-.240968E-14

band   124 # energy    0.46061729 # occ.  2.00000000
ion      s     py     pz     px    dxy    dyz    dz2    dxz  x2-y2  fy3x2   fxyz   fyz2    fz3   fxz2   fzx2    fx3    tot
    1  0.000  0.016  0.006  0.002  0.000  0.000  0.000  0.000  0.000  0.000  0.000  0.000  0.000  0.000  0.000  0.000  0.024
    2  0.000  0.002  0.003  0.000  0.000  0.000  0.000  0.000  0.000  0.000  0.000  0.000  0.000  0.000  0.000  0.000  0.005
    3  0.000  0.001  0.000  0.000  0.000  0.000  0.000  0.000  0.000  0.000  0.000  0.000  0.000  0.000  0.000  0.000  0.002
    4  0.000  0.012  0.007  0.004  0.000  0.000  0.000  0.000  0.000  0.000  0.000  0.000  0.000  0.000  0.000  0.000  0.023
    5  0.000  0.005  0.038  0.002  0.000  0.000  0.000  0.000  0.000  0.000  0.000  0.000  0.000  0.000  0.000  0.000  0.046
    6  0.000  0.103  0.000  0.000  0.000  0.000  0.000  0.000  0.000  0.000  0.000  0.000  0.000  0.000  0.000  0.000  0.104
    7  0.000  0.001  0.002  0.003  0.000  0.000  0.000  0.000  0.000  0.000  0.000  0.000  0.000  0.000  0.000  0.000  0.006
    8  0.000  0.004  0.002  0.002  0.000  0.000  0.000  0.000  0.000  0.000  0.000  0.000  0.000  0.000  0.000  0.000  0.008
    9  0.000  0.001  0.004  0.004  0.000  0.000  0.000  0.000  0.000  0.000  0.000  0.000  0.000  0.000  0.000  0.000  0.008
   10  0.000  0.000  0.000  0.000  0.000  0.000  0.000  0.000  0.000  0.000  0.000  0.000  0.000  0.000  0.000  0.000  0.000
   11  0.000  0.002  0.003  0.001  0.000  0.000  0.000  0.000  0.000  0.000  0.000  0.000  0.000  0.000  0.000  0.000  0.006
   12  0.000  0.001  0.004  0.008  0.000  0.000  0.000  0.000  0.000  0.000  0.000  0.000  0.000  0.000  0.000  0.000  0.013
   13  0.000  0.003  0.042  0.019  0.000  0.000  0.000  0.000  0.000  0.000  0.000  0.000  0.000  0.000  0.000  0.000  0.064
   14  0.000  0.038  0.011  0.017  0.000  0.000  0.000  0.000  0.000  0.000  0.000  0.000  0.000  0.000  0.000  0.000  0.066
   15  0.001  0.003  0.003  0.022  0.000  0.000  0.000  0.000  0.000  0.000  0.000  0.000  0.000  0.000  0.000  0.000  0.030
   16  0.000  0.004  0.000  0.000  0.000  0.000  0.000  0.000  0.000  0.000  0.000  0.000  0.000  0.000  0.000  0.000  0.004
   17  0.000  0.000  0.001  0.000  0.000  0.000  0.000  0.000  0.000  0.000  0.000  0.000  0.000  0.000  0.000  0.000  0.001
   18  0.000  0.005  0.017  0.000  0.000  0.000  0.000  0.000  0.000  0.000  0.000  0.000  0.000  0.000  0.000  0.000  0.023
   19  0.000  0.000  0.004  0.000  0.000  0.000  0.000  0.000  0.000  0.000  0.000  0.000  0.000  0.000  0.000  0.000  0.005
   20  0.000  0.000  0.000  0.001  0.000  0.000  0.000  0.000  0.000  0.000  0.000  0.000  0.000  0.000  0.000  0.000  0.001
   21  0.000  0.001  0.000  0.000  0.000  0.000  0.000  0.000  0.000  0.000  0.000  0.000  0.000  0.000  0.000  0.000  0.001
   22  0.000  0.000  0.000  0.000  0.000  0.000  0.000  0.000  0.000  0.000  0.000  0.000  0.000  0.000  0.000  0.000  0.001
   23  0.000  0.000  0.000  0.000  0.002  0.000  0.000  0.000  0.000  0.000  0.000  0.000  0.000  0.000  0.000  0.000  0.003
   24  0.055  0.003  0.000  0.015  0.000  0.000  0.000  0.000  0.000  0.000  0.000  0.000  0.000  0.000  0.000  0.000  0.074
   25  0.007  0.000  0.000  0.006  0.000  0.000  0.000  0.000  0.000  0.000  0.000  0.000  0.000  0.000  0.000  0.000  0.014
   26  0.132  0.008  0.014  0.040  0.001  0.000  0.000  0.000  0.000  0.000  0.000  0.000  0.000  0.000  0.000  0.000  0.196
   27  0.000  0.000  0.000  0.000  0.000  0.000  0.000  0.000  0.000  0.000  0.000  0.000  0.000  0.000  0.000  0.000  0.001
   28  0.046  0.001  0.000  0.017  0.000  0.000  0.000  0.000  0.000  0.000  0.000  0.000  0.000  0.000  0.000  0.000  0.066
tot    0.244  0.216  0.160  0.167  0.003  0.001  0.000  0.001  0.000  0.001  0.001  0.000  0.000  0.000  0.000  0.000  0.796
```

The filled states of r²SCAN, per eV and atom, summed from VASP's projections with a Gaussian of standard deviation 0.15 eV, and the two spectra in barns per eV and atom, are below. Rows with next to no filled states are left out.

| Binding energy (eV) | F s | F p | Ga s | Ga p | Ga d | Sb s | Sb p | Sb d | Sb f | At 1.5 keV | At 6 keV |
| --- | --- | --- | --- | --- | --- | --- | --- | --- | --- | --- | --- |
| -0.4 | 0.000 | 0.000 | 0.000 | 0.000 | 0.000 | 0.000 | 0.000 | 0.000 | 0.000 | 8.65 | 0.437 |
| -0.2 | 0.000 | 0.012 | 0.000 | 0.000 | 0.000 | 0.007 | 0.003 | 0.000 | 0.000 | 34.1 | 1.72 |
| 0.0 | 0.001 | 0.076 | 0.000 | 0.000 | 0.000 | 0.042 | 0.019 | 0.001 | 0.001 | 84.1 | 4.23 |
| 0.2 | 0.002 | 0.167 | 0.000 | 0.001 | 0.001 | 0.088 | 0.040 | 0.001 | 0.001 | 138 | 6.89 |
| 0.4 | 0.002 | 0.202 | 0.000 | 0.001 | 0.001 | 0.101 | 0.047 | 0.001 | 0.002 | 160 | 7.94 |
| 0.6 | 0.002 | 0.170 | 0.000 | 0.001 | 0.001 | 0.081 | 0.036 | 0.001 | 0.001 | 137 | 6.77 |
| 0.8 | 0.002 | 0.099 | 0.000 | 0.000 | 0.001 | 0.042 | 0.018 | 0.001 | 0.001 | 90.9 | 4.41 |
| 1.0 | 0.001 | 0.052 | 0.000 | 0.000 | 0.000 | 0.018 | 0.007 | 0.000 | 0.000 | 50.2 | 2.33 |
| 1.2 | 0.001 | 0.035 | 0.000 | 0.000 | 0.000 | 0.009 | 0.003 | 0.000 | 0.000 | 30.1 | 1.13 |
| 1.4 | 0.000 | 0.082 | 0.000 | 0.000 | 0.000 | 0.003 | 0.001 | 0.000 | 0.000 | 34.2 | 0.626 |
| 1.6 | 0.000 | 0.283 | 0.000 | 0.000 | 0.001 | 0.001 | 0.001 | 0.001 | 0.001 | 66.5 | 0.629 |
| 1.8 | 0.001 | 0.684 | 0.000 | 0.001 | 0.003 | 0.001 | 0.002 | 0.002 | 0.003 | 125 | 1.01 |
| 2.0 | 0.001 | 1.144 | 0.000 | 0.001 | 0.006 | 0.003 | 0.004 | 0.004 | 0.006 | 190 | 1.57 |
| 2.2 | 0.001 | 1.379 | 0.001 | 0.002 | 0.009 | 0.004 | 0.007 | 0.006 | 0.008 | 236 | 2.04 |
| 2.4 | 0.002 | 1.356 | 0.001 | 0.002 | 0.011 | 0.005 | 0.008 | 0.007 | 0.008 | 252 | 2.29 |
| 2.6 | 0.002 | 1.177 | 0.001 | 0.002 | 0.012 | 0.005 | 0.008 | 0.008 | 0.007 | 247 | 2.37 |
| 2.8 | 0.002 | 1.054 | 0.001 | 0.003 | 0.011 | 0.004 | 0.010 | 0.010 | 0.007 | 236 | 2.42 |
| 3.0 | 0.002 | 0.967 | 0.001 | 0.003 | 0.009 | 0.004 | 0.012 | 0.012 | 0.008 | 225 | 2.48 |
| 3.2 | 0.003 | 0.809 | 0.001 | 0.003 | 0.010 | 0.004 | 0.014 | 0.012 | 0.007 | 210 | 2.52 |
| 3.4 | 0.003 | 0.656 | 0.001 | 0.003 | 0.009 | 0.004 | 0.016 | 0.011 | 0.005 | 196 | 2.65 |
| 3.6 | 0.004 | 0.616 | 0.001 | 0.004 | 0.008 | 0.006 | 0.023 | 0.010 | 0.005 | 194 | 3 |
| 3.8 | 0.006 | 0.602 | 0.002 | 0.005 | 0.008 | 0.008 | 0.032 | 0.011 | 0.004 | 200 | 3.49 |
| 4.0 | 0.007 | 0.582 | 0.002 | 0.006 | 0.008 | 0.009 | 0.041 | 0.011 | 0.003 | 205 | 3.88 |
| 4.2 | 0.007 | 0.536 | 0.002 | 0.007 | 0.008 | 0.008 | 0.044 | 0.010 | 0.003 | 202 | 4.02 |
| 4.4 | 0.006 | 0.487 | 0.001 | 0.009 | 0.006 | 0.006 | 0.047 | 0.009 | 0.003 | 193 | 4 |
| 4.6 | 0.005 | 0.445 | 0.001 | 0.010 | 0.005 | 0.006 | 0.048 | 0.009 | 0.002 | 178 | 3.81 |
| 4.8 | 0.004 | 0.372 | 0.002 | 0.012 | 0.004 | 0.005 | 0.042 | 0.007 | 0.002 | 155 | 3.43 |
| 5.0 | 0.003 | 0.295 | 0.002 | 0.014 | 0.002 | 0.005 | 0.032 | 0.005 | 0.002 | 130 | 2.94 |
| 5.2 | 0.002 | 0.237 | 0.002 | 0.015 | 0.002 | 0.005 | 0.025 | 0.004 | 0.001 | 109 | 2.54 |
| 5.4 | 0.002 | 0.226 | 0.002 | 0.015 | 0.002 | 0.004 | 0.026 | 0.003 | 0.001 | 94.3 | 2.25 |
| 5.6 | 0.001 | 0.198 | 0.002 | 0.013 | 0.002 | 0.004 | 0.025 | 0.002 | 0.001 | 74.2 | 1.82 |
| 5.8 | 0.001 | 0.078 | 0.002 | 0.005 | 0.001 | 0.002 | 0.010 | 0.001 | 0.000 | 48.5 | 1.28 |
| 6.0 | 0.001 | 0.036 | 0.004 | 0.001 | 0.000 | 0.003 | 0.004 | 0.000 | 0.000 | 33.2 | 1.04 |
| 6.2 | 0.002 | 0.055 | 0.009 | 0.002 | 0.000 | 0.005 | 0.005 | 0.001 | 0.000 | 33.2 | 1.19 |
| 6.4 | 0.002 | 0.055 | 0.011 | 0.002 | 0.001 | 0.006 | 0.004 | 0.001 | 0.000 | 39.1 | 1.5 |
| 6.6 | 0.003 | 0.057 | 0.013 | 0.002 | 0.001 | 0.010 | 0.003 | 0.001 | 0.000 | 46.6 | 1.89 |
| 6.8 | 0.004 | 0.077 | 0.019 | 0.002 | 0.001 | 0.018 | 0.004 | 0.001 | 0.000 | 49.9 | 2.09 |
| 7.0 | 0.003 | 0.052 | 0.013 | 0.001 | 0.001 | 0.012 | 0.003 | 0.000 | 0.000 | 42.1 | 1.82 |
| 7.2 | 0.001 | 0.019 | 0.004 | 0.000 | 0.000 | 0.006 | 0.001 | 0.000 | 0.000 | 35.5 | 1.67 |
| 7.4 | 0.002 | 0.026 | 0.002 | 0.001 | 0.001 | 0.022 | 0.001 | 0.000 | 0.000 | 50.1 | 2.6 |
| 7.6 | 0.006 | 0.060 | 0.004 | 0.001 | 0.001 | 0.057 | 0.002 | 0.000 | 0.000 | 87.3 | 4.67 |
| 7.8 | 0.009 | 0.091 | 0.005 | 0.002 | 0.002 | 0.092 | 0.003 | 0.000 | 0.000 | 132 | 7.15 |
| 8.0 | 0.013 | 0.130 | 0.008 | 0.002 | 0.002 | 0.133 | 0.004 | 0.000 | 0.000 | 164 | 8.94 |
| 8.2 | 0.012 | 0.124 | 0.009 | 0.002 | 0.002 | 0.127 | 0.003 | 0.000 | 0.000 | 165 | 9.06 |
| 8.4 | 0.008 | 0.095 | 0.006 | 0.001 | 0.001 | 0.101 | 0.003 | 0.000 | 0.000 | 137 | 7.59 |
| 8.6 | 0.006 | 0.070 | 0.003 | 0.001 | 0.001 | 0.077 | 0.002 | 0.000 | 0.000 | 92.7 | 5.15 |
| 8.8 | 0.001 | 0.017 | 0.001 | 0.000 | 0.000 | 0.019 | 0.000 | 0.000 | 0.000 | 45 | 2.51 |
| 9.0 | 0.000 | 0.001 | 0.000 | 0.000 | 0.000 | 0.001 | 0.000 | 0.000 | 0.000 | 13.8 | 0.77 |
| 12.2 | 0.000 | 0.000 | 0.000 | 0.000 | 0.001 | 0.000 | 0.000 | 0.000 | 0.000 | 56.1 | 0.295 |
| 12.4 | 0.001 | 0.001 | 0.000 | 0.000 | 0.031 | 0.000 | 0.000 | 0.000 | 0.000 | 280 | 1.46 |
| 12.6 | 0.004 | 0.006 | 0.000 | 0.000 | 0.389 | 0.000 | 0.000 | 0.000 | 0.000 | 808 | 4.19 |
| 12.8 | 0.007 | 0.017 | 0.000 | 0.000 | 1.335 | 0.001 | 0.000 | 0.000 | 0.000 | 1350 | 6.99 |
| 13.0 | 0.006 | 0.021 | 0.000 | 0.000 | 1.198 | 0.001 | 0.000 | 0.000 | 0.000 | 1320 | 6.87 |
| 13.2 | 0.003 | 0.013 | 0.000 | 0.000 | 0.393 | 0.000 | 0.000 | 0.000 | 0.000 | 781 | 4.06 |
| 13.4 | 0.001 | 0.002 | 0.000 | 0.000 | 0.051 | 0.000 | 0.000 | 0.000 | 0.000 | 283 | 1.48 |
| 13.6 | 0.000 | 0.000 | 0.000 | 0.000 | 0.002 | 0.000 | 0.000 | 0.000 | 0.000 | 63.2 | 0.332 |
| 21.8 | 0.001 | 0.000 | 0.000 | 0.000 | 0.000 | 0.000 | 0.000 | 0.000 | 0.000 | 73.3 | 1.51 |
| 22.0 | 0.053 | 0.000 | 0.000 | 0.000 | 0.000 | 0.000 | 0.001 | 0.002 | 0.000 | 296 | 6.09 |
| 22.2 | 0.406 | 0.001 | 0.001 | 0.001 | 0.002 | 0.001 | 0.005 | 0.019 | 0.002 | 707 | 14.6 |
| 22.4 | 0.759 | 0.003 | 0.001 | 0.002 | 0.004 | 0.002 | 0.010 | 0.034 | 0.004 | 1090 | 22.6 |
| 22.6 | 0.741 | 0.002 | 0.001 | 0.002 | 0.004 | 0.003 | 0.009 | 0.030 | 0.003 | 1270 | 26.2 |
| 22.8 | 0.786 | 0.002 | 0.001 | 0.002 | 0.004 | 0.004 | 0.008 | 0.030 | 0.003 | 1260 | 26.1 |
| 23.0 | 0.650 | 0.001 | 0.001 | 0.003 | 0.005 | 0.003 | 0.006 | 0.018 | 0.002 | 1160 | 24.3 |
| 23.2 | 0.632 | 0.001 | 0.001 | 0.005 | 0.007 | 0.003 | 0.005 | 0.007 | 0.001 | 1090 | 23.1 |
| 23.4 | 0.691 | 0.002 | 0.002 | 0.005 | 0.006 | 0.010 | 0.007 | 0.004 | 0.001 | 1040 | 22.4 |
| 23.6 | 0.628 | 0.002 | 0.003 | 0.003 | 0.003 | 0.014 | 0.007 | 0.003 | 0.001 | 911 | 19.9 |
| 23.8 | 0.418 | 0.002 | 0.005 | 0.001 | 0.001 | 0.010 | 0.004 | 0.002 | 0.001 | 654 | 14.4 |
| 24.0 | 0.186 | 0.001 | 0.004 | 0.001 | 0.000 | 0.004 | 0.001 | 0.001 | 0.000 | 360 | 7.99 |
| 24.2 | 0.036 | 0.000 | 0.001 | 0.000 | 0.000 | 0.001 | 0.000 | 0.000 | 0.000 | 142 | 3.16 |
| 24.4 | 0.002 | 0.000 | 0.000 | 0.000 | 0.000 | 0.000 | 0.000 | 0.000 | 0.000 | 37.1 | 0.827 |
| 27.8 | 0.000 | 0.000 | 0.000 | 0.000 | 0.000 | 0.000 | 0.000 | 0.006 | 0.000 | 622 | 8.57 |
| 28.0 | 0.000 | 0.000 | 0.000 | 0.000 | 0.000 | 0.000 | 0.000 | 0.185 | 0.000 | 2590 | 35.7 |
| 28.2 | 0.004 | 0.001 | 0.000 | 0.000 | 0.000 | 0.000 | 0.000 | 1.386 | 0.000 | 6460 | 89.1 |
| 28.4 | 0.021 | 0.003 | 0.000 | 0.000 | 0.000 | 0.000 | 0.000 | 3.170 | 0.000 | 9870 | 136 |
| 28.6 | 0.042 | 0.005 | 0.000 | 0.000 | 0.000 | 0.000 | 0.000 | 2.845 | 0.000 | 9380 | 130 |
| 28.8 | 0.022 | 0.003 | 0.000 | 0.000 | 0.000 | 0.000 | 0.000 | 1.018 | 0.000 | 5550 | 76.7 |
| 29.0 | 0.003 | 0.000 | 0.000 | 0.000 | 0.000 | 0.000 | 0.000 | 0.101 | 0.000 | 2010 | 27.8 |
| 29.2 | 0.000 | 0.000 | 0.000 | 0.000 | 0.000 | 0.000 | 0.000 | 0.002 | 0.000 | 434 | 6 |

The peaks at 1.5 keV are below. A peak's place in LAK is the energy that has the same share of the electrons above it.

| Phase | Binding energy (eV) | In LAK (eV) | Height (b/eV per atom) | Made of |
| --- | --- | --- | --- | --- |
| S2 | 0.4 ± <0.1 | 0.4 | 160 | Sb s 53%, Sb p 25%, F p 16% |
| S2 | 2.4 ± 0.1 | 2.5 | 252 | F p 75%, Sb d 12% |
| S2 | 8.1 ± <0.1 | 8.1 | 169 | Sb s 70%, F p 10%, F s 10% |
| S2 | 12.9 ± 0.1 | 13.0 | 1430 | Ga d 99% |
| S2 | 22.7 ± 0.8 | 23.5 | 1280 | F s 89% |
| S2 | 28.5 ± 0.3 | 28.8 | 10200 | Sb d 100% |

### SbF3, a competing phase

In r²SCAN, on a 7×7×4 mesh, the highest filled level is at 0.4265 eV. The settings and the last cycles are below, and then, as a sample of VASP's projections, those of the highest filled band at the first k-point. The atoms are 6 F, 2 Sb, in that order.

```
ENCUT = 500
ISMEAR = 0
SIGMA = 0.03
METAGGA = R2SCAN
LORBIT = 1
RWIGS = 0.85 1.39

       N       E                     dE             d eps       ncg     rms          rms(c)
DAV:   7    -0.898913166469E+02    0.17907E-04   -0.50408E-06  2912   0.946E-02    0.245E-03
DAV:   8    -0.898913170261E+02   -0.37912E-06   -0.34194E-06  2768   0.891E-02
   1 F= -.89891317E+02 E0= -.89891317E+02  d E =-.287583E-26

band    36 # energy   -0.01913502 # occ.  2.00000000
ion      s     py     pz     px    dxy    dyz    dz2    dxz  x2-y2  fy3x2   fxyz   fyz2    fz3   fxz2   fzx2    fx3    tot
    1  0.003  0.014  0.024  0.000  0.000  0.000  0.000  0.000  0.000  0.000  0.000  0.000  0.000  0.000  0.000  0.000  0.041
    2  0.003  0.014  0.024  0.000  0.000  0.000  0.000  0.000  0.000  0.000  0.000  0.000  0.000  0.000  0.000  0.000  0.041
    3  0.000  0.006  0.010  0.066  0.000  0.000  0.000  0.000  0.000  0.000  0.000  0.000  0.000  0.000  0.000  0.000  0.083
    4  0.000  0.006  0.010  0.066  0.000  0.000  0.000  0.000  0.000  0.000  0.000  0.000  0.000  0.000  0.000  0.000  0.083
    5  0.000  0.006  0.010  0.066  0.000  0.000  0.000  0.000  0.000  0.000  0.000  0.000  0.000  0.000  0.000  0.000  0.083
    6  0.000  0.006  0.010  0.066  0.000  0.000  0.000  0.000  0.000  0.000  0.000  0.000  0.000  0.000  0.000  0.000  0.083
    7  0.112  0.036  0.035  0.000  0.000  0.000  0.000  0.000  0.001  0.000  0.000  0.001  0.000  0.000  0.000  0.000  0.187
    8  0.112  0.036  0.035  0.000  0.000  0.000  0.000  0.000  0.001  0.000  0.000  0.001  0.000  0.000  0.000  0.000  0.187
tot    0.229  0.125  0.159  0.263  0.000  0.000  0.001  0.000  0.004  0.000  0.000  0.003  0.000  0.000  0.001  0.000  0.785
```

In LAK, on a 7×7×4 mesh, the highest filled level is at 0.6167 eV. The settings and the last cycles are below, and then, as a sample of VASP's projections, those of the highest filled band at the first k-point. The atoms are 6 F, 2 Sb, in that order.

```
ENCUT = 500
ISMEAR = 0
SIGMA = 0.03
METAGGA = LAK
LORBIT = 1
RWIGS = 0.85 1.39

       N       E                     dE             d eps       ncg     rms          rms(c)
DAV:   8     0.284982178093E+02   -0.16656E-04   -0.41937E-06  2776   0.839E-02    0.122E-03
DAV:   9     0.284982141040E+02   -0.37052E-05   -0.31625E-06  2744   0.685E-02
   1 F= 0.28498214E+02 E0= 0.28498214E+02  d E =-.899123E-12

band    36 # energy    0.14954461 # occ.  2.00000000
ion      s     py     pz     px    dxy    dyz    dz2    dxz  x2-y2  fy3x2   fxyz   fyz2    fz3   fxz2   fzx2    fx3    tot
    1  0.003  0.013  0.022  0.000  0.000  0.000  0.000  0.000  0.000  0.000  0.000  0.000  0.000  0.000  0.000  0.000  0.037
    2  0.003  0.013  0.022  0.000  0.000  0.000  0.000  0.000  0.000  0.000  0.000  0.000  0.000  0.000  0.000  0.000  0.037
    3  0.000  0.006  0.010  0.065  0.000  0.000  0.000  0.000  0.000  0.000  0.000  0.000  0.000  0.000  0.000  0.000  0.081
    4  0.000  0.006  0.010  0.065  0.000  0.000  0.000  0.000  0.000  0.000  0.000  0.000  0.000  0.000  0.000  0.000  0.081
    5  0.000  0.006  0.010  0.065  0.000  0.000  0.000  0.000  0.000  0.000  0.000  0.000  0.000  0.000  0.000  0.000  0.081
    6  0.000  0.006  0.010  0.065  0.000  0.000  0.000  0.000  0.000  0.000  0.000  0.000  0.000  0.000  0.000  0.000  0.081
    7  0.116  0.036  0.035  0.000  0.000  0.000  0.000  0.000  0.001  0.000  0.000  0.001  0.000  0.000  0.000  0.000  0.191
    8  0.116  0.036  0.035  0.000  0.000  0.000  0.000  0.000  0.001  0.000  0.000  0.001  0.000  0.000  0.000  0.000  0.191
tot    0.238  0.123  0.151  0.260  0.000  0.000  0.001  0.000  0.003  0.000  0.000  0.003  0.000  0.000  0.001  0.000  0.781
```

The filled states of r²SCAN, per eV and atom, summed from VASP's projections with a Gaussian of standard deviation 0.15 eV, and the two spectra in barns per eV and atom, are below. Rows with next to no filled states are left out.

| Binding energy (eV) | F s | F p | Sb s | Sb p | Sb d | Sb f | At 1.5 keV | At 6 keV |
| --- | --- | --- | --- | --- | --- | --- | --- | --- |
| -0.4 | 0.000 | 0.000 | 0.000 | 0.000 | 0.000 | 0.000 | 6.16 | 0.311 |
| -0.2 | 0.000 | 0.008 | 0.004 | 0.003 | 0.000 | 0.000 | 25.1 | 1.27 |
| 0.0 | 0.001 | 0.045 | 0.025 | 0.017 | 0.000 | 0.000 | 68.7 | 3.45 |
| 0.2 | 0.001 | 0.121 | 0.066 | 0.039 | 0.001 | 0.001 | 134 | 6.72 |
| 0.4 | 0.003 | 0.220 | 0.118 | 0.061 | 0.002 | 0.002 | 193 | 9.62 |
| 0.6 | 0.004 | 0.245 | 0.130 | 0.061 | 0.003 | 0.003 | 205 | 10.2 |
| 0.8 | 0.003 | 0.170 | 0.088 | 0.038 | 0.002 | 0.002 | 167 | 8.22 |
| 1.0 | 0.002 | 0.112 | 0.054 | 0.023 | 0.001 | 0.001 | 112 | 5.5 |
| 1.2 | 0.002 | 0.072 | 0.031 | 0.012 | 0.001 | 0.001 | 69.3 | 3.34 |
| 1.4 | 0.001 | 0.051 | 0.018 | 0.007 | 0.000 | 0.001 | 43.4 | 1.97 |
| 1.6 | 0.001 | 0.046 | 0.012 | 0.004 | 0.000 | 0.001 | 36.2 | 1.22 |
| 1.8 | 0.000 | 0.122 | 0.005 | 0.002 | 0.000 | 0.001 | 57.7 | 0.967 |
| 2.0 | 0.001 | 0.593 | 0.003 | 0.004 | 0.002 | 0.003 | 115 | 1.22 |
| 2.2 | 0.001 | 1.209 | 0.005 | 0.007 | 0.004 | 0.007 | 184 | 1.76 |
| 2.4 | 0.002 | 1.340 | 0.007 | 0.009 | 0.006 | 0.010 | 232 | 2.24 |
| 2.6 | 0.002 | 1.407 | 0.007 | 0.011 | 0.008 | 0.013 | 253 | 2.52 |
| 2.8 | 0.002 | 1.355 | 0.006 | 0.012 | 0.011 | 0.013 | 251 | 2.6 |
| 3.0 | 0.002 | 1.088 | 0.006 | 0.011 | 0.012 | 0.011 | 231 | 2.54 |
| 3.2 | 0.002 | 0.769 | 0.005 | 0.011 | 0.012 | 0.009 | 218 | 2.6 |
| 3.4 | 0.003 | 0.869 | 0.004 | 0.016 | 0.018 | 0.011 | 234 | 3.08 |
| 3.6 | 0.005 | 0.971 | 0.007 | 0.027 | 0.022 | 0.011 | 259 | 3.86 |
| 3.8 | 0.007 | 0.893 | 0.013 | 0.041 | 0.021 | 0.008 | 258 | 4.42 |
| 4.0 | 0.007 | 0.602 | 0.016 | 0.039 | 0.015 | 0.005 | 225 | 4.42 |
| 4.2 | 0.005 | 0.403 | 0.016 | 0.037 | 0.013 | 0.004 | 188 | 4.09 |
| 4.4 | 0.004 | 0.332 | 0.012 | 0.037 | 0.012 | 0.003 | 165 | 3.78 |
| 4.6 | 0.003 | 0.319 | 0.008 | 0.042 | 0.011 | 0.003 | 158 | 3.71 |
| 4.8 | 0.003 | 0.320 | 0.006 | 0.050 | 0.011 | 0.003 | 167 | 4.04 |
| 5.0 | 0.003 | 0.376 | 0.007 | 0.067 | 0.011 | 0.004 | 192 | 4.83 |
| 5.2 | 0.004 | 0.515 | 0.008 | 0.102 | 0.014 | 0.005 | 208 | 5.37 |
| 5.4 | 0.003 | 0.423 | 0.004 | 0.089 | 0.011 | 0.004 | 176 | 4.61 |
| 5.6 | 0.001 | 0.182 | 0.001 | 0.041 | 0.004 | 0.002 | 106 | 2.8 |
| 5.8 | 0.000 | 0.045 | 0.000 | 0.010 | 0.001 | 0.000 | 44 | 1.18 |
| 6.0 | 0.000 | 0.003 | 0.000 | 0.001 | 0.000 | 0.000 | 12.8 | 0.36 |
| 6.2 | 0.000 | 0.001 | 0.001 | 0.000 | 0.000 | 0.000 | 3.68 | 0.137 |
| 6.4 | 0.000 | 0.002 | 0.001 | 0.000 | 0.000 | 0.000 | 3.77 | 0.19 |
| 6.6 | 0.001 | 0.005 | 0.004 | 0.000 | 0.000 | 0.000 | 7.92 | 0.412 |
| 6.8 | 0.001 | 0.011 | 0.010 | 0.001 | 0.000 | 0.000 | 15.1 | 0.79 |
| 7.0 | 0.002 | 0.016 | 0.014 | 0.002 | 0.000 | 0.000 | 26.1 | 1.38 |
| 7.2 | 0.003 | 0.028 | 0.027 | 0.003 | 0.000 | 0.000 | 44.6 | 2.39 |
| 7.4 | 0.005 | 0.044 | 0.045 | 0.003 | 0.000 | 0.000 | 73.6 | 3.98 |
| 7.6 | 0.009 | 0.075 | 0.081 | 0.005 | 0.001 | 0.001 | 110 | 5.99 |
| 7.8 | 0.012 | 0.102 | 0.113 | 0.006 | 0.001 | 0.001 | 139 | 7.64 |
| 8.0 | 0.011 | 0.102 | 0.114 | 0.006 | 0.001 | 0.001 | 151 | 8.32 |
| 8.2 | 0.010 | 0.091 | 0.104 | 0.005 | 0.001 | 0.000 | 156 | 8.65 |
| 8.4 | 0.012 | 0.113 | 0.132 | 0.005 | 0.001 | 0.000 | 162 | 9.07 |
| 8.6 | 0.012 | 0.113 | 0.135 | 0.005 | 0.001 | 0.000 | 151 | 8.54 |
| 8.8 | 0.007 | 0.072 | 0.087 | 0.003 | 0.000 | 0.000 | 115 | 6.56 |
| 9.0 | 0.004 | 0.042 | 0.052 | 0.002 | 0.000 | 0.000 | 72.9 | 4.18 |
| 9.2 | 0.002 | 0.022 | 0.028 | 0.001 | 0.000 | 0.000 | 39.3 | 2.28 |
| 9.4 | 0.000 | 0.006 | 0.008 | 0.000 | 0.000 | 0.000 | 16.9 | 0.985 |
| 9.6 | 0.000 | 0.001 | 0.001 | 0.000 | 0.000 | 0.000 | 5.15 | 0.302 |
| 22.2 | 0.021 | 0.000 | 0.000 | 0.000 | 0.001 | 0.000 | 254 | 5.18 |
| 22.4 | 0.269 | 0.001 | 0.000 | 0.003 | 0.015 | 0.002 | 802 | 16.4 |
| 22.6 | 1.020 | 0.002 | 0.000 | 0.012 | 0.057 | 0.006 | 1570 | 32 |
| 22.8 | 1.472 | 0.003 | 0.001 | 0.021 | 0.077 | 0.008 | 1940 | 39.9 |
| 23.0 | 0.976 | 0.002 | 0.001 | 0.016 | 0.046 | 0.005 | 1610 | 33.3 |
| 23.2 | 0.338 | 0.001 | 0.003 | 0.006 | 0.011 | 0.002 | 1090 | 23.1 |
| 23.4 | 0.531 | 0.003 | 0.018 | 0.010 | 0.003 | 0.002 | 942 | 20.8 |
| 23.6 | 0.789 | 0.005 | 0.030 | 0.014 | 0.003 | 0.003 | 931 | 20.9 |
| 23.8 | 0.448 | 0.003 | 0.019 | 0.008 | 0.001 | 0.001 | 681 | 15.4 |
| 24.0 | 0.094 | 0.001 | 0.004 | 0.002 | 0.000 | 0.000 | 316 | 7.17 |
| 24.2 | 0.006 | 0.000 | 0.000 | 0.000 | 0.000 | 0.000 | 90.3 | 2.05 |
| 28.0 | 0.000 | 0.000 | 0.000 | 0.000 | 0.022 | 0.000 | 1530 | 21 |
| 28.2 | 0.001 | 0.000 | 0.000 | 0.000 | 0.571 | 0.000 | 5480 | 75.5 |
| 28.4 | 0.010 | 0.002 | 0.000 | 0.000 | 3.152 | 0.000 | 11500 | 159 |
| 28.6 | 0.048 | 0.007 | 0.000 | 0.000 | 4.864 | 0.000 | 14600 | 202 |
| 28.8 | 0.060 | 0.008 | 0.000 | 0.001 | 2.982 | 0.001 | 11300 | 157 |
| 29.0 | 0.015 | 0.002 | 0.000 | 0.000 | 0.578 | 0.000 | 5350 | 74 |
| 29.2 | 0.001 | 0.000 | 0.000 | 0.000 | 0.023 | 0.000 | 1500 | 20.8 |

The peaks at 1.5 keV are below. A peak's place in LAK is the energy that has the same share of the electrons above it.

| Phase | Binding energy (eV) | In LAK (eV) | Height (b/eV per atom) | Made of |
| --- | --- | --- | --- | --- |
| SbF3 | 0.5 ± <0.1 | 0.5 | 207 | Sb s 52%, Sb p 26%, F p 15% |
| SbF3 | 2.7 ± 0.1 | 2.8 | 255 | F p 77%, Sb d 15% |
| SbF3 | 3.7 ± 0.1 | 3.8 | 263 | F p 49%, Sb d 32%, Sb p 12% |
| SbF3 | 5.2 ± 0.1 | 5.3 | 208 | Sb p 41%, F p 30%, Sb d 23% |
| SbF3 | 8.4 ± <0.1 | 8.4 | 162 | Sb s 75%, F s 10% |
| SbF3 | 22.8 ± 0.8 | 23.6 | 1940 | F s 87%, Sb d 12% |
| SbF3 | 28.6 ± 0.3 | 28.9 | 14600 | Sb d 100% |

### GaF3, a competing phase

In r²SCAN, on a 8×7×6 mesh, the highest filled level is at -0.6101 eV. The settings and the last cycles are below, and then, as a sample of VASP's projections, those of the highest filled band at the first k-point. The atoms are 6 F, 2 Ga, in that order.

```
ENCUT = 500
ISMEAR = 0
SIGMA = 0.03
METAGGA = R2SCAN
LORBIT = 1
RWIGS = 0.85 1.22

       N       E                     dE             d eps       ncg     rms          rms(c)
DAV:   8    -0.645826279279E+02    0.14349E-04   -0.17482E-05 13624   0.317E-02    0.582E-03
DAV:   9    -0.645826241190E+02    0.38089E-05   -0.21130E-06 11748   0.259E-02
   1 F= -.64582624E+02 E0= -.64582624E+02  d E =-.351914E-15

band    34 # energy   -0.65737708 # occ.  2.00000000
ion      s     py     pz     px    dxy    dyz    dz2    dxz  x2-y2    tot
    1  0.000  0.048  0.067  0.029  0.000  0.000  0.000  0.000  0.000  0.144
    2  0.000  0.068  0.066  0.010  0.000  0.000  0.000  0.000  0.000  0.144
    3  0.000  0.090  0.000  0.029  0.000  0.000  0.000  0.000  0.000  0.119
    4  0.000  0.068  0.066  0.010  0.000  0.000  0.000  0.000  0.000  0.144
    5  0.000  0.048  0.067  0.029  0.000  0.000  0.000  0.000  0.000  0.144
    6  0.000  0.090  0.000  0.029  0.000  0.000  0.000  0.000  0.000  0.119
    7  0.000  0.000  0.000  0.000  0.002  0.001  0.000  0.001  0.000  0.004
    8  0.000  0.000  0.000  0.000  0.001  0.000  0.000  0.002  0.001  0.004
tot    0.000  0.412  0.267  0.136  0.003  0.001  0.000  0.002  0.001  0.822
```

In LAK, on a 8×7×6 mesh, the highest filled level is at -0.5562 eV. The settings and the last cycles are below, and then, as a sample of VASP's projections, those of the highest filled band at the first k-point. The atoms are 6 F, 2 Ga, in that order.

```
ENCUT = 500
ISMEAR = 0
SIGMA = 0.03
METAGGA = LAK
LORBIT = 1
RWIGS = 0.85 1.22

       N       E                     dE             d eps       ncg     rms          rms(c)
DAV:  12    -0.529532508451E+01    0.11002E-04   -0.30012E-07 12146   0.669E-03    0.367E-03
DAV:  13    -0.529532783421E+01   -0.27497E-05   -0.13220E-07 12136   0.472E-03
   1 F= -.52953278E+01 E0= -.52953278E+01  d E =-.991223E-25

band    34 # energy   -0.60586648 # occ.  2.00000000
ion      s     py     pz     px    dxy    dyz    dz2    dxz  x2-y2    tot
    1  0.000  0.064  0.088  0.000  0.000  0.000  0.000  0.000  0.000  0.152
    2  0.000  0.103  0.024  0.001  0.000  0.000  0.000  0.000  0.000  0.128
    3  0.000  0.104  0.020  0.002  0.000  0.000  0.000  0.000  0.000  0.127
    4  0.000  0.103  0.024  0.001  0.000  0.000  0.000  0.000  0.000  0.128
    5  0.000  0.064  0.088  0.000  0.000  0.000  0.000  0.000  0.000  0.152
    6  0.000  0.104  0.020  0.002  0.000  0.000  0.000  0.000  0.000  0.127
    7  0.000  0.000  0.000  0.000  0.002  0.000  0.000  0.002  0.000  0.004
    8  0.000  0.000  0.000  0.000  0.002  0.000  0.000  0.002  0.000  0.004
tot    0.000  0.542  0.264  0.007  0.004  0.000  0.000  0.003  0.001  0.821
```

The filled states of r²SCAN, per eV and atom, summed from VASP's projections with a Gaussian of standard deviation 0.15 eV, and the two spectra in barns per eV and atom, are below. Rows with next to no filled states are left out.

| Binding energy (eV) | F s | F p | Ga s | Ga p | Ga d | At 1.5 keV | At 6 keV |
| --- | --- | --- | --- | --- | --- | --- | --- |
| -0.4 | 0.000 | 0.004 | 0.000 | 0.000 | 0.000 | 16.2 | 0.0915 |
| -0.2 | 0.000 | 0.123 | 0.000 | 0.000 | 0.002 | 66.5 | 0.378 |
| 0.0 | 0.000 | 0.894 | 0.000 | 0.001 | 0.012 | 167 | 0.954 |
| 0.2 | 0.001 | 1.912 | 0.001 | 0.003 | 0.029 | 274 | 1.58 |
| 0.4 | 0.001 | 1.915 | 0.001 | 0.006 | 0.045 | 325 | 1.91 |
| 0.6 | 0.002 | 1.545 | 0.001 | 0.008 | 0.063 | 314 | 1.91 |
| 0.8 | 0.002 | 1.166 | 0.002 | 0.010 | 0.057 | 271 | 1.77 |
| 1.0 | 0.003 | 0.959 | 0.004 | 0.012 | 0.037 | 222 | 1.65 |
| 1.2 | 0.004 | 0.791 | 0.007 | 0.014 | 0.026 | 180 | 1.53 |
| 1.4 | 0.004 | 0.531 | 0.005 | 0.012 | 0.018 | 153 | 1.43 |
| 1.6 | 0.006 | 0.523 | 0.006 | 0.013 | 0.022 | 157 | 1.52 |
| 1.8 | 0.009 | 0.764 | 0.007 | 0.022 | 0.035 | 179 | 1.69 |
| 2.0 | 0.007 | 0.767 | 0.004 | 0.024 | 0.040 | 178 | 1.63 |
| 2.2 | 0.004 | 0.483 | 0.002 | 0.019 | 0.029 | 144 | 1.34 |
| 2.4 | 0.003 | 0.277 | 0.002 | 0.020 | 0.018 | 110 | 1.12 |
| 2.6 | 0.003 | 0.244 | 0.003 | 0.024 | 0.016 | 95 | 1.09 |
| 2.8 | 0.003 | 0.250 | 0.003 | 0.028 | 0.015 | 97.9 | 1.22 |
| 3.0 | 0.003 | 0.302 | 0.004 | 0.038 | 0.016 | 109 | 1.43 |
| 3.2 | 0.003 | 0.346 | 0.004 | 0.050 | 0.014 | 120 | 1.63 |
| 3.4 | 0.003 | 0.387 | 0.003 | 0.062 | 0.010 | 119 | 1.68 |
| 3.6 | 0.002 | 0.317 | 0.003 | 0.054 | 0.006 | 98.7 | 1.46 |
| 3.8 | 0.001 | 0.160 | 0.003 | 0.028 | 0.003 | 69.5 | 1.15 |
| 4.0 | 0.001 | 0.091 | 0.007 | 0.014 | 0.002 | 52.8 | 1.09 |
| 4.2 | 0.002 | 0.110 | 0.016 | 0.014 | 0.003 | 55.1 | 1.39 |
| 4.4 | 0.003 | 0.128 | 0.024 | 0.014 | 0.005 | 66.7 | 1.89 |
| 4.6 | 0.004 | 0.134 | 0.032 | 0.013 | 0.005 | 80.4 | 2.45 |
| 4.8 | 0.005 | 0.160 | 0.045 | 0.012 | 0.007 | 93.4 | 2.99 |
| 5.0 | 0.005 | 0.161 | 0.053 | 0.010 | 0.008 | 99.1 | 3.3 |
| 5.2 | 0.005 | 0.144 | 0.051 | 0.008 | 0.007 | 93.7 | 3.24 |
| 5.4 | 0.004 | 0.120 | 0.045 | 0.006 | 0.004 | 80.8 | 2.91 |
| 5.6 | 0.002 | 0.095 | 0.038 | 0.005 | 0.002 | 66.2 | 2.49 |
| 5.8 | 0.002 | 0.077 | 0.033 | 0.003 | 0.001 | 53.6 | 2.1 |
| 6.0 | 0.001 | 0.063 | 0.029 | 0.002 | 0.001 | 42.5 | 1.73 |
| 6.2 | 0.001 | 0.046 | 0.023 | 0.001 | 0.000 | 30.8 | 1.29 |
| 6.4 | 0.000 | 0.025 | 0.013 | 0.000 | 0.000 | 18.5 | 0.794 |
| 6.6 | 0.000 | 0.006 | 0.003 | 0.000 | 0.000 | 8.19 | 0.358 |
| 6.8 | 0.000 | 0.000 | 0.000 | 0.000 | 0.000 | 2.43 | 0.107 |
| 10.2 | 0.001 | 0.000 | 0.000 | 0.000 | 0.019 | 192 | 1.04 |
| 10.4 | 0.006 | 0.002 | 0.000 | 0.000 | 0.206 | 766 | 4.08 |
| 10.6 | 0.017 | 0.012 | 0.001 | 0.001 | 0.906 | 2140 | 11.2 |
| 10.8 | 0.019 | 0.035 | 0.002 | 0.002 | 3.269 | 3910 | 20.2 |
| 11.0 | 0.015 | 0.056 | 0.003 | 0.002 | 4.406 | 4480 | 23 |
| 11.2 | 0.009 | 0.056 | 0.002 | 0.002 | 1.960 | 3270 | 16.8 |
| 11.4 | 0.004 | 0.045 | 0.001 | 0.001 | 0.878 | 1680 | 8.66 |
| 11.6 | 0.001 | 0.013 | 0.000 | 0.000 | 0.241 | 657 | 3.39 |
| 11.8 | 0.000 | 0.001 | 0.000 | 0.000 | 0.017 | 188 | 0.966 |
| 20.8 | 0.013 | 0.000 | 0.000 | 0.000 | 0.001 | 316 | 6.58 |
| 21.0 | 0.337 | 0.001 | 0.000 | 0.004 | 0.012 | 1060 | 22.1 |
| 21.2 | 1.695 | 0.003 | 0.001 | 0.026 | 0.051 | 2010 | 42.1 |
| 21.4 | 1.929 | 0.004 | 0.005 | 0.034 | 0.044 | 2270 | 47.6 |
| 21.6 | 0.855 | 0.002 | 0.012 | 0.014 | 0.012 | 1690 | 35.9 |
| 21.8 | 0.565 | 0.002 | 0.018 | 0.006 | 0.005 | 1050 | 22.7 |
| 22.0 | 0.403 | 0.001 | 0.017 | 0.003 | 0.002 | 649 | 14.2 |
| 22.2 | 0.199 | 0.001 | 0.010 | 0.001 | 0.001 | 364 | 8.04 |
| 22.4 | 0.057 | 0.000 | 0.003 | 0.000 | 0.000 | 158 | 3.51 |
| 22.6 | 0.006 | 0.000 | 0.000 | 0.000 | 0.000 | 48.2 | 1.08 |

The peaks at 1.5 keV are below. A peak's place in LAK is the energy that has the same share of the electrons above it.

| Phase | Binding energy (eV) | In LAK (eV) | Height (b/eV per atom) | Made of |
| --- | --- | --- | --- | --- |
| GaF3 | 0.5 ± <0.1 | 0.5 | 326 | F p 75%, Ga d 22% |
| GaF3 | 1.9 ± <0.1 | 1.9 | 183 | F p 55%, Ga d 26%, Ga p 10% |
| GaF3 | 3.3 ± <0.1 | 3.3 | 122 | F p 42%, Ga p 38%, Ga d 14% |
| GaF3 | 5.0 ± <0.1 | 5.0 | 99.1 | Ga s 50%, F p 23%, Ga d 11% |
| GaF3 | 11.0 ± <0.1 | 11.0 | 4480 | Ga d 99% |
| GaF3 | 21.3 ± 0.6 | 21.9 | 2270 | F s 97% |

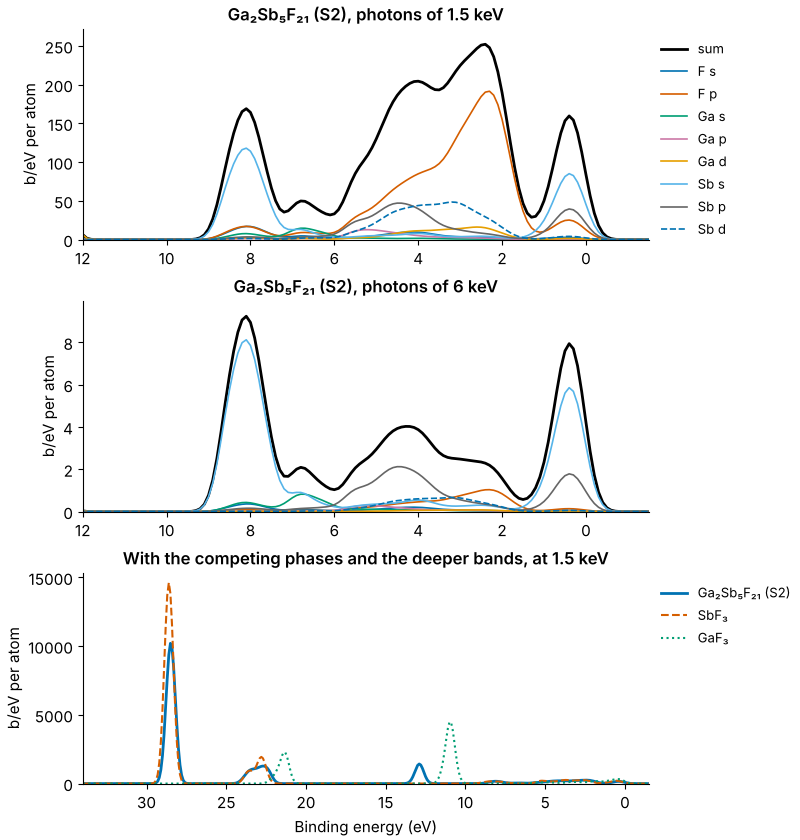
The valence photoemission of Ga2Sb5F21 (S2) in r²SCAN without spin–orbit coupling, by orbital at two photon energies, and beside its competing phases. Each crystal's energies are counted from its own valence top, or Fermi level if it has no gap, and lines are drawn 0.6 eV wide. The first two panels are scaled to the upper band, so a deeper peak may run off them.

### Wall times

Each is the whole time from the start to the converged result. Like runs can differ several times over from one machine to another.

```
VASP, r²SCAN, valence states, Ga2Sb5F21 (S2), 28 atoms, 500 eV, 6×3×3 k-points: 8.5 min on 16 virtual CPU cores (AMD EPYC)
VASP, LAK, valence states, Ga2Sb5F21 (S2), 28 atoms, 500 eV, 6×3×3 k-points: 12.3 min on 16 virtual CPU cores (Intel(R) Xeon(R) Processor @ 2.80GHz)
VASP, r²SCAN, valence states, SbF3, 8 atoms, 500 eV, 7×7×4 k-points: 1.0 min on 16 virtual CPU cores (Intel(R) Xeon(R) Processor @ 2.80GHz)
VASP, LAK, valence states, SbF3, 8 atoms, 500 eV, 7×7×4 k-points: 0.78 min on 16 virtual CPU cores (AMD EPYC)
VASP, r²SCAN, valence states, GaF3, 8 atoms, 500 eV, 8×7×6 k-points: 1.6 min on 16 virtual CPU cores (Intel(R) Xeon(R) Processor @ 2.80GHz)
VASP, LAK, valence states, GaF3, 8 atoms, 500 eV, 8×7×6 k-points: 2.0 min on 16 virtual CPU cores (AMD EPYC)
```

## X-ray absorption at the K edges of Ga2Sb5F21, polymorph S2

At a K edge an X-ray lifts a 1s electron into the empty states that have p character at the same atom. The edge's place follows the atom's charge, and its shape the neighbours' arrangement, so it is a fingerprint of the site that needs no long-range order. An electron-loss spectrum at small angles has the same shape.

The hole pulls those states down, so it is put in. For each absorbing site a supercell is converged in r²SCAN at a cutoff of 450 eV, with the atoms held and one electron taken from that atom's 1s shell. With that density held, many more bands are found on a mesh at least as fine, and VASP sums the dipole transitions into the imaginary permittivity ε₂. It prints that multiplied by the factor CH_AMPLIFICATION, and the cross-section is σ = ωε₂V/c, with V the supercell's volume.

A transition's energy is the cost of making the hole, plus the empty level's own energy, which in a metal is counted from the Fermi level. That holds a constant of the absorber's PAW file, so only differences between crystals have meaning. The absorbing atom can have a fuller PAW file than the others, with its hole or without, so one supercell's energy and count of electrons can differ from one absorbing element to the next. The holes are made on sites that are picked to differ in the ground state's core levels and in neighbours, and each stands for the sites that are most like it in both. Quadrupole transitions, spin–orbit coupling, vibrations, multiplets and the hole's lifetime are left out.

Polymorph S2 has the space group P1 and 28 atoms in its cell.

For reference, SbF3 and GaF3 are relaxed in the same way and put through the same calculation. They made up the lowest mixture of competing phases at 0 K in the learned potential of the structure search. DFT may favour another mixture, so a sample that split could hold other phases, with other spectra.

### Ga2Sb5F21, polymorph S2

Within 0.02 Å its space group is P1, and its cell of 28 atoms has these vectors in Å, which fix x, y and z: a₁ = (4.7241, -0.0202, -0.0019); a₂ = (1.3684, 8.5184, 0.0038); a₃ = (0.1299, 0.2355, 9.9373). Each atom's number in VASP's tables for this cell (a supercell has its own), its site and its fractional coordinates are:

(This output is printed above, under “Field gradients at the nuclei of Ga2Sb5F21, polymorph S2”.)

(This table is printed above, under “NMR shieldings of Ga2Sb5F21, polymorph S2”.)

Its holes are made in a supercell of 56 atoms, in which a hole's images lie at least 9.2 Å away. The electron leaves the cell, whose charge a uniform background cancels.

With this electronic permittivity, from r²SCAN for independent particles, the images' energy is 0.798 eV.

```
  frequency dependent      REAL DIELECTRIC FUNCTION (independent particle, no local field effects) density-density
     E(ev)        X           Y           Z
  ------------------------------------------------
    0.000000    2.679987    2.817893    2.835829
```

Only the diagonal is shown and used.

A hole in F3's 1s shell, on a 2×2×2 mesh. The settings with the hole are below, and then the last cycles without it and with it.

(This output is printed above, under “Core-level photoemission of Ga2Sb5F21, polymorph S2”.)

The transitions use 660 bands on a 3×3×3 mesh, and are amplified 20000 times. These are VASP's rows round the strongest, with the energy in eV on its own scale and ε₂ along xx, yy and zz, cut of the off-diagonal columns, which aren't used:

```
    674.203402389817      0.060684070897      0.136265591543      0.135004619896
    674.226762587336      0.177111170358      0.039094162145      0.476792726961
    674.250122784856      0.574519289843      0.045854045513      1.456879572144
    674.273482982375      1.379621130295      0.088094701524      3.243487240640
    674.296843179894      2.482456682973      0.133412240062      5.418241045334
    674.320203377413      3.418917840860      0.159970148809      6.955570996311
    674.343563574933      3.628722616179      0.166228910729      6.834894302863
    674.366923772452      3.004890097440      0.170874479452      5.076051699869
    674.390283969971      2.088250642108      0.186128972596      3.005842484688
    674.413644167490      1.529315979090      0.198931005220      1.923650326769
    674.437004365010      1.559238878836      0.199322971901      1.950816258921
    674.460364562529      2.031101290987      0.202460527979      2.361426371618
    674.483724760048      2.703160505756      0.228464204807      2.495161254893
```

In the strongest row the mean of xx, yy and zz is 3.54, so before any further broadening σ = 674.3 eV × (3.54/20000) × 800 Å³/(ħc = 1973.3 eV Å) = 4.85 Mb, as 1 Å² is 100 Mb. The table's scale differs from the bands' by a constant, and on theirs that row is at 10.96 eV.

With the PAW file's arbitrary constant, the hole changes the energy by (-756.245) − (-578.378) = -177.867 eV, and the lowest empty level is at 4.488 eV. So on the scale with that constant, which isn't the photon's energy, the transitions begin at -173.379 eV. This site stands for F3, F8, F12, F20.

A hole in F5's 1s shell, on a 2×2×2 mesh. The settings with the hole are below, and then the last cycles without it and with it.

(This output is printed above, under “Core-level photoemission of Ga2Sb5F21, polymorph S2”.)

The transitions use 660 bands on a 3×3×3 mesh, and are amplified 20000 times. These are VASP's rows round the strongest, with the energy in eV on its own scale and ε₂ along xx, yy and zz, cut of the off-diagonal columns, which aren't used:

```
    668.511062675924      0.454381437828      0.214618853760      2.024574469465
    668.534349216390      0.635706275426      0.313865551674      2.765200601485
    668.557635756857      0.785637210025      0.406009139576      3.291652460733
    668.580922297324      0.996887440319      0.549858768777      3.955518573774
    668.604208837790      1.367300172378      0.809068098173      5.174686591610
    668.627495378257      1.768549510591      1.101585329010      6.538633458519
    668.650781918724      1.845565373546      1.190297758906      6.757449436038
    668.674068459190      1.436581641850      0.952959765810      5.225144071643
    668.697354999657      0.809705820333      0.560417128533      2.922233369122
    668.720641540124      0.329771514876      0.288543763954      1.169994043600
    668.743928080590      0.110850541450      0.277897537502      0.356880008087
    668.767214621057      0.064273329905      0.506655985472      0.149737892894
    668.790501161524      0.088145951090      0.903397322396      0.180927090249
```

In the strongest row the mean of xx, yy and zz is 3.26, so before any further broadening σ = 668.7 eV × (3.26/20000) × 800 Å³/(ħc = 1973.3 eV Å) = 4.43 Mb, as 1 Å² is 100 Mb. The table's scale differs from the bands' by a constant, and on theirs that row is at 5.27 eV.

With the PAW file's arbitrary constant, the hole changes the energy by (-756.347) − (-578.378) = -177.969 eV, and the lowest empty level is at 4.597 eV. So on the scale with that constant, which isn't the photon's energy, the transitions begin at -173.373 eV. This site stands for F5, F14.

A hole in F7's 1s shell, on a 2×2×2 mesh. The settings with the hole are below, and then the last cycles without it and with it.

(This output is printed above, under “Core-level photoemission of Ga2Sb5F21, polymorph S2”.)

The transitions use 660 bands on a 3×3×3 mesh, and are amplified 20000 times. These are VASP's rows round the strongest, with the energy in eV on its own scale and ε₂ along xx, yy and zz, cut of the off-diagonal columns, which aren't used:

```
    667.412728072068      0.019185629605      0.000030821839      0.003989606477
    667.436036471567      0.160589082207      0.000257611425      0.033359518779
    667.459344871067      0.885047414998      0.001418101767      0.183628382769
    667.482653270566      3.210849112623      0.005140109698      0.665297563507
    667.505961670065      7.663888785678      0.012260962459      1.585825813603
    667.529270069565     12.025981920236      0.019231752275      2.485170145461
    667.552578469064     12.394052695087      0.019816266112      2.558134656601
    667.575886868563      8.380027153327      0.013397932556      1.727803274463
    667.599195268062      3.712784727991      0.005936579093      0.764827386714
    667.622503667562      1.076587435572      0.001721779247      0.221619775252
    667.645812067061      0.204069381410      0.000326462784      0.041986762441
    667.669120466560      0.025257819272      0.000040420827      0.005194937961
    667.692428866060      0.002039158435      0.000003264608      0.000419326422
```

In the strongest row the mean of xx, yy and zz is 4.99, so before any further broadening σ = 667.6 eV × (4.99/20000) × 800 Å³/(ħc = 1973.3 eV Å) = 6.76 Mb, as 1 Å² is 100 Mb. The table's scale differs from the bands' by a constant, and on theirs that row is at 4.17 eV.

With the PAW file's arbitrary constant, the hole changes the energy by (-756.382) − (-578.384) = -177.998 eV, and the lowest empty level is at 4.144 eV. So on the scale with that constant, which isn't the photon's energy, the transitions begin at -173.854 eV. This site stands for F7, F18.

A hole in F9's 1s shell, on a 2×2×2 mesh. The settings with the hole are below, and then the last cycles without it and with it.

(This output is printed above, under “Core-level photoemission of Ga2Sb5F21, polymorph S2”.)

The transitions use 660 bands on a 3×3×3 mesh, and are amplified 20000 times. These are VASP's rows round the strongest, with the energy in eV on its own scale and ε₂ along xx, yy and zz, cut of the off-diagonal columns, which aren't used:

```
    667.825383607409      0.011069461151      0.000144250335      0.000566645155
    667.848636141450      0.090998989993      0.001143430538      0.004624073818
    667.871888675492      0.507755968936      0.006038484853      0.025530341356
    667.895141209534      1.953728966617      0.021490037872      0.096830611427
    667.918393743576      5.270078811866      0.052367761532      0.256490241718
    667.941646277618     10.097266852798      0.089147678064      0.481290676079
    667.964898811660     13.823879418712      0.108257182485      0.644860227217
    667.988151345702     13.497973541645      0.095254860223      0.616937001214
    668.011403879744      9.331282047048      0.061003833956      0.418846605801
    668.034656413786      4.524620392678      0.028225923506      0.199985156615
    668.057908947828      1.524493232973      0.009296690633      0.066522370102
    668.081161481870      0.353775233166      0.002143656143      0.015276585566
    668.104414015912      0.056067748493      0.000340801070      0.002401007229
```

In the strongest row the mean of xx, yy and zz is 4.86, so before any further broadening σ = 668.0 eV × (4.86/20000) × 800 Å³/(ħc = 1973.3 eV Å) = 6.58 Mb, as 1 Å² is 100 Mb. The table's scale differs from the bands' by a constant, and on theirs that row is at 4.58 eV.

With the PAW file's arbitrary constant, the hole changes the energy by (-756.869) − (-578.390) = -178.479 eV, and the lowest empty level is at 4.560 eV. So on the scale with that constant, which isn't the photon's energy, the transitions begin at -173.919 eV. This site stands for F9, F13.

A hole in F10's 1s shell, on a 2×2×2 mesh. The settings with the hole are below, and then the last cycles without it and with it.

(This output is printed above, under “Core-level photoemission of Ga2Sb5F21, polymorph S2”.)

The transitions use 660 bands on a 3×3×3 mesh, and are amplified 20000 times. These are VASP's rows round the strongest, with the energy in eV on its own scale and ε₂ along xx, yy and zz, cut of the off-diagonal columns, which aren't used:

```
    667.419840569689      0.003129093075      0.000504346694      0.013191830787
    667.443259927621      0.024194973026      0.003829979170      0.101597333423
    667.466679285553      0.125791504642      0.019521572574      0.525793358729
    667.490098643485      0.440772138823      0.067012020745      1.833268897140
    667.513518001417      1.040771985331      0.155086102235      4.307197666288
    667.536937359349      1.651869543405      0.241621610622      6.803857713783
    667.560356717281      1.754712857936      0.252506981662      7.196791873115
    667.583776075213      1.241062966824      0.176135207903      5.071606419219
    667.607195433146      0.581369327595      0.081569804510      2.368629106816
    667.630614791078      0.179511850329      0.024952228053      0.729600740295
    667.654034149010      0.036386228120      0.005019360391      0.147603055743
    667.677453506942      0.004825371085      0.000661515826      0.019544989023
    667.700872864874      0.000417558104      0.000056950323      0.001689320438
```

In the strongest row the mean of xx, yy and zz is 3.07, so before any further broadening σ = 667.6 eV × (3.07/20000) × 800 Å³/(ħc = 1973.3 eV Å) = 4.15 Mb, as 1 Å² is 100 Mb. The table's scale differs from the bands' by a constant, and on theirs that row is at 4.18 eV.

With the PAW file's arbitrary constant, the hole changes the energy by (-755.848) − (-578.378) = -177.470 eV, and the lowest empty level is at 4.147 eV. So on the scale with that constant, which isn't the photon's energy, the transitions begin at -173.323 eV. This site stands for F10, F15.

A hole in F11's 1s shell, on a 2×2×2 mesh. The settings with the hole are below, and then the last cycles without it and with it.

(This output is printed above, under “Core-level photoemission of Ga2Sb5F21, polymorph S2”.)

The transitions use 660 bands on a 3×3×3 mesh, and are amplified 20000 times. These are VASP's rows round the strongest, with the energy in eV on its own scale and ε₂ along xx, yy and zz, cut of the off-diagonal columns, which aren't used:

```
    667.667377435074      0.002375574668      0.008564824505      0.000004738193
    667.690616233182      0.018540342801      0.066942457663      0.000038816719
    667.713855031291      0.098961933353      0.356846330854      0.000216836452
    667.737093829399      0.365882826921      1.313046622597      0.000837602473
    667.760332627508      0.951021240340      3.385505489881      0.002279211816
    667.783571425616      1.762969818936      6.214157598457      0.004449068398
    667.806810223724      2.351281234580      8.211515563528      0.006285517580
    667.830049021833      2.252300829094      7.815280142411      0.006383309051
    667.853287819941      1.530291355944      5.294209854695      0.004569980359
    667.876526618050      0.723915326882      2.503810078532      0.002253828780
    667.899765416158      0.234018094749      0.810363314008      0.000750897711
    667.923004214266      0.050911148271      0.176582683319      0.000166691230
    667.946243012375      0.007371437836      0.025605365850      0.000024439905
```

In the strongest row the mean of xx, yy and zz is 3.52, so before any further broadening σ = 667.8 eV × (3.52/20000) × 800 Å³/(ħc = 1973.3 eV Å) = 4.77 Mb, as 1 Å² is 100 Mb. The table's scale differs from the bands' by a constant, and on theirs that row is at 4.42 eV.

With the PAW file's arbitrary constant, the hole changes the energy by (-756.710) − (-578.385) = -178.325 eV, and the lowest empty level is at 4.394 eV. So on the scale with that constant, which isn't the photon's energy, the transitions begin at -173.931 eV. This site stands for F1, F2, F4, F11, F17.

A hole in F16's 1s shell, on a 2×2×2 mesh. The settings with the hole are below, and then the last cycles without it and with it.

(This output is printed above, under “Core-level photoemission of Ga2Sb5F21, polymorph S2”.)

The transitions use 660 bands on a 3×3×3 mesh, and are amplified 20000 times. These are VASP's rows round the strongest, with the energy in eV on its own scale and ε₂ along xx, yy and zz, cut of the off-diagonal columns, which aren't used:

```
    674.409600467816      0.130861288595      0.626108294008      0.077697577872
    674.432840158559      0.182172556506      0.850616916529      0.152785870969
    674.456079849302      0.278430230800      1.128088511643      0.299770361002
    674.479319540045      0.487969665683      1.399486508039      0.596596028721
    674.502559230789      0.946115623592      1.628363055024      1.227081396739
    674.525798921532      1.699046288445      1.863801241128      2.263848568554
    674.549038612275      2.372580164332      1.989697320626      3.223479504802
    674.572278303018      2.402398115904      1.749796021601      3.361042403826
    674.595517993761      1.801575602511      1.227054291299      2.702836234356
    674.618757684505      1.155423945770      0.889082452772      2.064139773698
    674.641997375248      0.838017508691      0.992135105987      1.884784386331
    674.665237065991      0.751299221353      1.320405530138      1.858456272973
    674.688476756734      0.679308021102      1.555695643546      1.650304845623
```

In the strongest row the mean of xx, yy and zz is 2.53, so before any further broadening σ = 674.5 eV × (2.53/20000) × 800 Å³/(ħc = 1973.3 eV Å) = 3.46 Mb, as 1 Å² is 100 Mb. The table's scale differs from the bands' by a constant, and on theirs that row is at 11.17 eV.

With the PAW file's arbitrary constant, the hole changes the energy by (-756.942) − (-578.380) = -178.562 eV, and the lowest empty level is at 4.669 eV. So on the scale with that constant, which isn't the photon's energy, the transitions begin at -173.893 eV. This site stands for F6, F16.

A hole in F19's 1s shell, on a 2×2×2 mesh. The settings with the hole are below, and then the last cycles without it and with it.

(This output is printed above, under “Core-level photoemission of Ga2Sb5F21, polymorph S2”.)

The transitions use 660 bands on a 3×3×3 mesh, and are amplified 20000 times. These are VASP's rows round the strongest, with the energy in eV on its own scale and ε₂ along xx, yy and zz, cut of the off-diagonal columns, which aren't used:

```
    674.287226438074      0.684427237154      1.181627282916      0.046441316856
    674.310690155101      0.286488906102      0.366578083189      0.071210019243
    674.334153872129      0.363355702176      0.088162147095      0.274138504712
    674.357617589156      0.973741144078      0.059750177087      0.871866917428
    674.381081306184      2.112376124584      0.137188815780      2.003028838137
    674.404545023211      3.342315210683      0.278335665997      3.364269603787
    674.428008740239      3.901281720782      0.446671303235      4.230526722508
    674.451472457266      3.487831491598      0.619609726796      4.117006788497
    674.474936174294      2.580222234102      0.802560288139      3.277951270973
    674.498399891321      1.765908778825      0.942708252040      2.310990392383
    674.521863608348      1.208480360430      0.924978134472      1.538573700421
    674.545327325376      0.819070038693      0.727921150592      0.978526788600
    674.568791042403      0.507061590505      0.454569987665      0.566857132555
```

In the strongest row the mean of xx, yy and zz is 2.86, so before any further broadening σ = 674.4 eV × (2.86/20000) × 800 Å³/(ħc = 1973.3 eV Å) = 3.91 Mb, as 1 Å² is 100 Mb. The table's scale differs from the bands' by a constant, and on theirs that row is at 11.05 eV.

With the PAW file's arbitrary constant, the hole changes the energy by (-755.828) − (-578.378) = -177.450 eV, and the lowest empty level is at 4.507 eV. So on the scale with that constant, which isn't the photon's energy, the transitions begin at -172.943 eV. This site stands for F19, F21.

A hole in Ga2's 1s shell, on a 2×2×2 mesh. The settings with the hole are below, and then the last cycles without it and with it.

```
ENCUT = 450
LREAL = Auto
NBANDS = 192
ISMEAR = 0
SIGMA = 0.03
NELECT = 366.0
METAGGA = R2SCAN
ICORELEVEL = 2
CLNT = 2
CLN = 1
CLL = 0
CLZ = 1

       N       E                     dE             d eps       ncg     rms          rms(c)
DAV:   6    -0.578202848216E+03    0.22867E-03   -0.16254E-03  3615   0.123E-01    0.677E-02
DAV:   7    -0.578202820488E+03    0.27728E-04   -0.50254E-04  3150   0.881E-02
   1 F= -.57820282E+03 E0= -.57820282E+03  d E =-.249021E-19
the core state eigenenergies are
  43-  1s -10287.9567  2s  -1276.3224  2p  -1114.1166  3s   -150.0483  3p   -100.0128

       N       E                     dE             d eps       ncg     rms          rms(c)
DAV:  13    -0.711671659506E+03    0.60678E-04   -0.35716E-04  2910   0.886E-02    0.450E-02
DAV:  14    -0.711671646145E+03    0.13360E-04   -0.11980E-04  2250   0.468E-02
   1 F= -.71167165E+03 E0= -.71167165E+03  d E =-.133023E-14
```

The transitions use 660 bands on a 3×3×3 mesh, and are amplified 4e+06 times. These are VASP's rows round the strongest, with the energy in eV on its own scale and ε₂ along xx, yy and zz, cut of the off-diagonal columns, which aren't used:

```
  10238.472437314211      0.019615000617      0.000307032289      0.014492524854
  10238.496990982198      0.168488151869      0.002814505109      0.125440269963
  10238.521544650184      0.958168556657      0.017222913877      0.719348241872
  10238.546098318173      3.697807760569      0.071945323968      2.797179800341
  10238.570651986160      9.888428876166      0.208153250953      7.517179985638
  10238.595205654148     18.483812407183      0.417353854662     14.071162986488
  10238.619759322135     24.029951198941      0.573948215858     18.260892140220
  10238.644312990124     21.461804183292      0.538139795272     16.245750450851
  10238.668866658110     13.012331057683      0.388866485426      9.799376920615
  10238.693420326099      5.326658992093      0.578279562111      3.987323836346
  10238.717973994086      1.562736178182      2.270159971619      1.160393288648
  10238.742527662074      0.666051292213      7.576355852206      0.497906113566
  10238.767081330061      1.015288377898     17.827451212982      0.788308371098
```

In the strongest row the mean of xx, yy and zz is 14.3, so before any further broadening σ = 10238.6 eV × (14.3/4e+06) × 800 Å³/(ħc = 1973.3 eV Å) = 1.48 Mb, as 1 Å² is 100 Mb. The table's scale differs from the bands' by a constant, and on theirs that row is at 9.80 eV.

With the PAW file's arbitrary constant, the hole changes the energy by (-711.672) − (-578.203) = -133.469 eV, and the lowest empty level is at 3.357 eV. So on the scale with that constant, which isn't the photon's energy, the transitions begin at -130.111 eV. This site stands for Ga1, Ga2.

A hole in Sb3's 1s shell, on a 2×2×2 mesh. The settings with the hole are below, and then the last cycles without it and with it.

```
ENCUT = 450
LREAL = Auto
NBANDS = 192
ISMEAR = 0
SIGMA = 0.03
NELECT = 366.0
METAGGA = R2SCAN
ICORELEVEL = 2
CLNT = 3
CLN = 1
CLL = 0
CLZ = 1

       N       E                     dE             d eps       ncg     rms          rms(c)
DAV:   6    -0.578307344580E+03    0.20183E-03   -0.13318E-03  4680   0.149E-01    0.712E-02
DAV:   7    -0.578307310674E+03    0.33907E-04   -0.44356E-04  3810   0.943E-02
   1 F= -.57830731E+03 E0= -.57830731E+03  d E =-.625226E-23
the core state eigenenergies are
  47-  1s -30413.6280  2s  -4648.9956  2p  -4179.3209  3s   -917.9005  3p   -763.5897
       3d   -528.2370  4s   -150.9515  4p   -103.2022

       N       E                     dE             d eps       ncg     rms          rms(c)
DAV:  11    -0.342118616890E+03    0.10330E-03   -0.57998E-04  3960   0.133E-01    0.529E-02
DAV:  12    -0.342118580641E+03    0.36249E-04   -0.27258E-04  3015   0.963E-02
   1 F= -.34211858E+03 E0= -.34211858E+03  d E =-.786824E-18
```

The transitions use 660 bands on a 3×3×3 mesh, and are amplified 4e+07 times. These are VASP's rows round the strongest, with the energy in eV on its own scale and ε₂ along xx, yy and zz, cut of the off-diagonal columns, which aren't used:

```
  30301.102229612246      0.007284605721      0.002363954227      0.015153495308
  30301.127138586940      0.095071272569      0.030814340115      0.197799866210
  30301.152047561638      0.757410687035      0.245193422919      1.576092172185
  30301.176956536336      3.683538312117      1.191028200488      7.666417499155
  30301.201865511030     10.936006127453      3.531856503793     22.764950315459
  30301.226774485727     19.820541746266      6.393777772258     41.267460990111
  30301.251683460421     21.929777443890      7.066207251634     45.668239642633
  30301.276592435119     14.811836739238      4.767444203785     30.851784752263
  30301.301501409816      6.107017688643      1.963571325037     12.723170371475
  30301.326410384510      1.537022942121      0.493692471099      3.202909760586
  30301.351319359208      0.236126018291      0.075770101129      0.492163858057
  30301.376228333902      0.022141014006      0.007098224551      0.046160251348
  30301.401137308600      0.001267114995      0.000405871422      0.002642376411
```

In the strongest row the mean of xx, yy and zz is 24.9, so before any further broadening σ = 30301.3 eV × (24.9/4e+07) × 800 Å³/(ħc = 1973.3 eV Å) = 0.765 Mb, as 1 Å² is 100 Mb. The table's scale differs from the bands' by a constant, and on theirs that row is at 2.83 eV.

With the PAW file's arbitrary constant, the hole changes the energy by (-342.119) − (-578.307) = 236.189 eV, and the lowest empty level is at 2.814 eV. So on the scale with that constant, which isn't the photon's energy, the transitions begin at 239.002 eV. This site stands for Sb1, Sb3.

A hole in Sb4's 1s shell, on a 2×2×2 mesh. The settings with the hole are below, and then the last cycles without it and with it.

```
ENCUT = 450
LREAL = Auto
NBANDS = 192
ISMEAR = 0
SIGMA = 0.03
NELECT = 366.0
METAGGA = R2SCAN
ICORELEVEL = 2
CLNT = 3
CLN = 1
CLL = 0
CLZ = 1

       N       E                     dE             d eps       ncg     rms          rms(c)
DAV:   6    -0.578317710531E+03    0.21396E-03   -0.13140E-03  4665   0.134E-01    0.747E-02
DAV:   7    -0.578317669426E+03    0.41106E-04   -0.50028E-04  3540   0.954E-02
   1 F= -.57831767E+03 E0= -.57831767E+03  d E =-.205902E-19
the core state eigenenergies are
  47-  1s -30413.7144  2s  -4649.0855  2p  -4179.4106  3s   -917.9907  3p   -763.6799
       3d   -528.3274  4s   -151.0413  4p   -103.2922

       N       E                     dE             d eps       ncg     rms          rms(c)
DAV:  11    -0.341998838293E+03    0.12471E-03   -0.88179E-04  4410   0.172E-01    0.566E-02
DAV:  12    -0.341998815673E+03    0.22620E-04   -0.17233E-04  2685   0.867E-02
   1 F= -.34199882E+03 E0= -.34199882E+03  d E =-.869400E-14
```

The transitions use 660 bands on a 3×3×3 mesh, and are amplified 4e+07 times. These are VASP's rows round the strongest, with the energy in eV on its own scale and ε₂ along xx, yy and zz, cut of the off-diagonal columns, which aren't used:

```
  30300.662996186806      0.003225000696      0.001180294218      0.000380204475
  30300.687907282980      0.055256521063      0.020229434830      0.006514274402
  30300.712818379154      0.578068551963      0.211701600039      0.068150339719
  30300.737729475328      3.692353775898      1.352686203087      0.435320272463
  30300.762640571502     14.399200448141      5.276974122474      1.697739981426
  30300.787551667680     34.281875590141     12.568033941197      4.042354368787
  30300.812462763854     49.826363092205     18.273466974742      5.875911155926
  30300.837373860028     44.207609285045     16.218849526108      5.213961879248
  30300.862284956202     23.941462927703      8.786919515715      2.824126591935
  30300.887196052376      7.913904237666      2.905633552676      0.933671357800
  30300.912107148550      1.596563938942      0.586409552820      0.188393391839
  30300.937018244727      0.196564386506      0.072224453383      0.023198815945
  30300.961929340901      0.014767698290      0.005428207681      0.001743251886
```

In the strongest row the mean of xx, yy and zz is 24.7, so before any further broadening σ = 30300.8 eV × (24.7/4e+07) × 800 Å³/(ħc = 1973.3 eV Å) = 0.758 Mb, as 1 Å² is 100 Mb. The table's scale differs from the bands' by a constant, and on theirs that row is at 2.39 eV.

With the PAW file's arbitrary constant, the hole changes the energy by (-341.999) − (-578.318) = 236.319 eV, and the lowest empty level is at 2.386 eV. So on the scale with that constant, which isn't the photon's energy, the transitions begin at 238.705 eV. This site stands for Sb4.

A hole in Sb5's 1s shell, on a 2×2×2 mesh. The settings with the hole are below, and then the last cycles without it and with it.

```
ENCUT = 450
LREAL = Auto
NBANDS = 192
ISMEAR = 0
SIGMA = 0.03
NELECT = 366.0
METAGGA = R2SCAN
ICORELEVEL = 2
CLNT = 3
CLN = 1
CLL = 0
CLZ = 1

       N       E                     dE             d eps       ncg     rms          rms(c)
DAV:   6    -0.578306204010E+03    0.17733E-03   -0.12123E-03  4800   0.127E-01    0.697E-02
DAV:   7    -0.578306171192E+03    0.32818E-04   -0.41550E-04  3405   0.851E-02
   1 F= -.57830617E+03 E0= -.57830617E+03  d E =-.120662E-12
the core state eigenenergies are
  47-  1s -30413.7656  2s  -4649.1305  2p  -4179.4562  3s   -918.0326  3p   -763.7219
       3d   -528.3694  4s   -151.0793  4p   -103.3295

       N       E                     dE             d eps       ncg     rms          rms(c)
DAV:  11    -0.342003503725E+03    0.21691E-03   -0.90568E-04  4515   0.143E-01    0.589E-02
DAV:  12    -0.342003487601E+03    0.16124E-04   -0.38269E-04  3135   0.742E-02
   1 F= -.34200349E+03 E0= -.34200349E+03  d E =-.281798E-32
```

The transitions use 660 bands on a 3×3×3 mesh, and are amplified 4e+07 times. These are VASP's rows round the strongest, with the energy in eV on its own scale and ε₂ along xx, yy and zz, cut of the off-diagonal columns, which aren't used:

```
  30301.609157996631      0.008762503879      0.013610592321      0.023275692103
  30301.634067656894      0.101164966490      0.156858268730      0.268422199649
  30301.658977317162      0.719087062331      1.113164476465      1.905985421988
  30301.683886977429      3.145219475031      4.861815407915      8.328645947797
  30301.708796637697      8.460180577259     13.060555246112     22.383226566819
  30301.733706297964     13.985978638116     21.565990488786     36.973270871398
  30301.758615958232     14.200742770958     21.874454978424     37.513536770689
  30301.783525618499      8.850313744260     13.620241824906     23.363879854331
  30301.808435278766      3.383537578327      5.202872028926      8.926710088407
  30301.833344939034      0.793047362576      1.218595273557      2.091105339179
  30301.858254599301      0.113897133796      0.174904270683      0.300168960949
  30301.883164259569      0.010018482382      0.015376347298      0.026390571252
  30301.908073919836      0.000539481898      0.000827610367      0.001420474102
```

In the strongest row the mean of xx, yy and zz is 24.5, so before any further broadening σ = 30301.8 eV × (24.5/4e+07) × 800 Å³/(ħc = 1973.3 eV Å) = 0.754 Mb, as 1 Å² is 100 Mb. The table's scale differs from the bands' by a constant, and on theirs that row is at 3.33 eV.

With the PAW file's arbitrary constant, the hole changes the energy by (-342.003) − (-578.306) = 236.303 eV, and the lowest empty level is at 2.591 eV. So on the scale with that constant, which isn't the photon's energy, the transitions begin at 238.893 eV. This site stands for Sb2, Sb5.

### SbF3, a competing phase

Within 0.02 Å its space group is Ama2, and its cell of 8 atoms has these vectors in Å, which fix x, y and z: a₁ = (0.0000, 3.6475, 2.3643); a₂ = (0.0000, -3.6475, 2.3643); a₃ = (7.1917, 0.0000, 0.0000). Each atom's number in VASP's tables for this cell (a supercell has its own), its site and its fractional coordinates are:

```
  1 F1    0.31727 0.39413 0.75000
  2 F1    0.39413 0.31727 0.25000
  3 F2    0.98590 0.57469 0.42909
  4 F2    0.57469 0.98590 0.57091
  5 F2    0.98590 0.57469 0.07091
  6 F2    0.57469 0.98590 0.92909
  7 Sb1   0.20000 0.78943 0.75000
  8 Sb1   0.78943 0.20000 0.25000
```

(This table is printed above, under “NMR shieldings of Ga2Sb5F21, polymorph S2”.)

Its holes are made in a supercell of 32 atoms, in which a hole's images lie at least 8.6 Å away. The electron leaves the cell, whose charge a uniform background cancels.

With this electronic permittivity, from r²SCAN for independent particles, the images' energy is 0.881 eV.

```
  frequency dependent      REAL DIELECTRIC FUNCTION (independent particle, no local field effects) density-density
     E(ev)        X           Y           Z
  ------------------------------------------------
    0.000000    3.129239    2.868675    2.952733
```

Only the diagonal is shown and used.

A hole in F1's 1s shell, on a 3×3×3 mesh. The settings with the hole are below, and then the last cycles without it and with it.

(This output is printed above, under “Core-level photoemission of Ga2Sb5F21, polymorph S2”.)

The transitions use 400 bands on a 4×4×4 mesh, and are amplified 20000 times. These are VASP's rows round the strongest, with the energy in eV on its own scale and ε₂ along xx, yy and zz, cut of the off-diagonal columns, which aren't used:

```
    674.988630299601      0.146723145703      0.057616234542      0.008355702254
    675.011724806362      0.690507917855      0.037896654589      0.008687628146
    675.034819313122      2.302025291618      0.041926021937      0.015790370873
    675.057913819882      5.562359872416      0.071505780587      0.028872753302
    675.081008326643     10.007597387559      0.103896129346      0.040472169802
    675.104102833403     13.887332796272      0.116507894523      0.044564092655
    675.127197340163     15.619308092548      0.110541996106      0.042984583708
    675.150291846923     15.155785777303      0.108026998892      0.040869440180
    675.173386353684     13.445227532160      0.129708036744      0.040159046533
    675.196480860444     11.192086202979      0.172161231916      0.039500544749
    675.219575367204      8.483062496813      0.203640380629      0.036705881326
    675.242669873964      5.494533096149      0.204270156984      0.033780119146
    675.265764380725      3.037997261234      0.209417114453      0.040716281417
```

In the strongest row the mean of xx, yy and zz is 5.26, so before any further broadening σ = 675.1 eV × (5.26/20000) × 496 Å³/(ħc = 1973.3 eV Å) = 4.46 Mb, as 1 Å² is 100 Mb. The table's scale differs from the bands' by a constant, and on theirs that row is at 11.74 eV.

With the PAW file's arbitrary constant, the hole changes the energy by (-538.634) − (-360.000) = -178.633 eV, and the lowest empty level is at 4.895 eV. So on the scale with that constant, which isn't the photon's energy, the transitions begin at -173.738 eV. This site stands for F1.

A hole in F2's 1s shell, on a 3×3×3 mesh. The settings with the hole are below, and then the last cycles without it and with it.

(This output is printed above, under “Core-level photoemission of Ga2Sb5F21, polymorph S2”.)

The transitions use 400 bands on a 4×4×4 mesh, and are amplified 20000 times. These are VASP's rows round the strongest, with the energy in eV on its own scale and ε₂ along xx, yy and zz, cut of the off-diagonal columns, which aren't used:

```
    668.397645558444      0.326396989434      0.758298078765      1.670723028660
    668.420729665715      0.397046567575      0.930028649266      2.019430387079
    668.443813772987      0.418338583422      0.902015308197      1.928729135059
    668.466897880258      0.536669696598      0.880083837509      1.837708882937
    668.489981987529      0.917674665952      1.155914114246      2.343940938636
    668.513066094800      1.479361194227      1.704404688636      3.389519365617
    668.536150202071      1.853607673829      2.108016729431      4.141014438431
    668.559234309342      1.777094404298      2.030013556977      3.948866635580
    668.582318416613      1.363171248959      1.562205011923      3.014686218413
    668.605402523884      0.910251449318      1.016342055087      1.946348216759
    668.628486631155      0.712632681411      0.688703649980      1.291602348605
    668.651570738426      0.964040457957      0.766594745481      1.381348086558
    668.674654845697      1.535545865690      1.160225273042      2.037835292669
```

In the strongest row the mean of xx, yy and zz is 2.7, so before any further broadening σ = 668.5 eV × (2.7/20000) × 496 Å³/(ħc = 1973.3 eV Å) = 2.27 Mb, as 1 Å² is 100 Mb. The table's scale differs from the bands' by a constant, and on theirs that row is at 5.15 eV.

With the PAW file's arbitrary constant, the hole changes the energy by (-538.753) − (-359.997) = -178.756 eV, and the lowest empty level is at 5.002 eV. So on the scale with that constant, which isn't the photon's energy, the transitions begin at -173.754 eV. This site stands for F2.

A hole in Sb1's 1s shell, on a 3×3×3 mesh. The settings with the hole are below, and then the last cycles without it and with it.

```
ENCUT = 450
LREAL = Auto
NBANDS = 117
ISMEAR = 0
SIGMA = 0.03
NELECT = 218.0
METAGGA = R2SCAN
ICORELEVEL = 2
CLNT = 2
CLN = 1
CLL = 0
CLZ = 1

       N       E                     dE             d eps       ncg     rms          rms(c)
DAV:   6    -0.359928791244E+03    0.17702E-03   -0.76042E-04  3436   0.144E-01    0.373E-02
DAV:   7    -0.359928792026E+03   -0.78139E-06   -0.16918E-04  2014   0.577E-02
   1 F= -.35992879E+03 E0= -.35992879E+03  d E =-.210207E-15
the core state eigenenergies are
  25-  1s -30413.2383  2s  -4648.6056  2p  -4178.9310  3s   -917.5101  3p   -763.1993
       3d   -527.8467  4s   -150.5605  4p   -102.8113

       N       E                     dE             d eps       ncg     rms          rms(c)
DAV:  10    -0.124276175622E+03   -0.68740E-04   -0.11184E-03  3403   0.218E-01    0.878E-02
DAV:  11    -0.124276157661E+03    0.17961E-04   -0.10639E-04  2139   0.842E-02
   1 F= -.12427616E+03 E0= -.12427616E+03  d E =-.778052E-28
```

The transitions use 400 bands on a 4×4×4 mesh, and are amplified 4e+07 times. These are VASP's rows round the strongest, with the energy in eV on its own scale and ε₂ along xx, yy and zz, cut of the off-diagonal columns, which aren't used:

```
  30301.931421932703      9.030321158032      5.658370515714     10.809231760773
  30301.956318904104     19.681591999498      9.535083242327     18.717674529563
  30301.981215875508     32.279078819295     11.683982001911     24.218960426497
  30302.006112846910     40.880278309051     11.961426255573     26.360703085764
  30302.031009818311     42.733914887332     12.619365098981     27.965574272913
  30302.055906789712     42.765146949193     14.406717638617     30.020467102726
  30302.080803761117     45.006819367523     15.152787823748     29.245790877600
  30302.105700732518     45.814729476726     13.689473640981     24.611105200733
  30302.130597703919     42.307353189780     11.728467355476     20.317542305747
  30302.155494675320     36.125298178565     10.638697413277     19.167192237697
  30302.180391646722     28.789393306556      9.644013971476     18.664157432091
  30302.205288618126     21.053793739945      7.598404484654     15.374356782603
  30302.230185589528     13.086209034809      4.641357722033      9.509778282336
```

In the strongest row the mean of xx, yy and zz is 29.8, so before any further broadening σ = 30302.1 eV × (29.8/4e+07) × 496 Å³/(ħc = 1973.3 eV Å) = 0.568 Mb, as 1 Å² is 100 Mb. The table's scale differs from the bands' by a constant, and on theirs that row is at 3.65 eV.

With the PAW file's arbitrary constant, the hole changes the energy by (-124.276) − (-359.929) = 235.653 eV, and the lowest empty level is at 3.527 eV. So on the scale with that constant, which isn't the photon's energy, the transitions begin at 239.179 eV. This site stands for Sb1.

### GaF3, a competing phase

Within 0.02 Å its space group is R-3c, and its cell of 8 atoms has these vectors in Å, which fix x, y and z: a₁ = (-4.8482, 0.0000, 0.0000); a₂ = (2.4241, -4.1987, 0.0000); a₃ = (2.4241, 1.3996, 4.3859). Each atom's number in VASP's tables for this cell (a supercell has its own), its site and its fractional coordinates are:

```
  1 F1    0.13346 0.75000 0.25000
  2 F1    0.50000 0.38346 0.25000
  3 F1    0.13346 0.88346 0.75000
  4 F1    0.50000 0.61654 0.75000
  5 F1    0.86654 0.25000 0.75000
  6 F1    0.86654 0.11654 0.25000
  7 Ga1   0.00000 0.50000 0.50000
  8 Ga1   0.00000 0.00000 0.00000
```

| Site | Atoms in the cell | Neighbours (within 1.2 times either atom's nearest, as they are or scaled by covalent radii, with no atom but hydrogen between; a cation among anions lists only those) |
| --- | --- | --- |
| F1 | 6 | 2 Ga at 1.89 Å |
| Ga1 | 2 | 6 F at 1.89 Å |

Its holes are made in a supercell of 48 atoms, in which a hole's images lie at least 8.6 Å away. The electron leaves the cell, whose charge a uniform background cancels.

With this electronic permittivity, from r²SCAN for independent particles, the images' energy is 1.172 eV.

(This output is printed above, under “Core-level photoemission of Ga2Sb5F21, polymorph S2”.)

A hole in F1's 1s shell, on a 3×2×2 mesh. The settings with the hole are below, and then the last cycles without it and with it.

(This output is printed above, under “Core-level photoemission of Ga2Sb5F21, polymorph S2”.)

The transitions use 448 bands on a 4×3×3 mesh, and are amplified 20000 times. These are VASP's rows round the strongest, with the energy in eV on its own scale and ε₂ along xx, yy and zz, cut of the off-diagonal columns, which aren't used:

```
    672.673808402126      1.015003421546      0.372430929024      0.270885089910
    672.697281132858      1.036829834350      0.432729145526      0.391173965520
    672.720753863590      1.716381375884      0.563950519659      0.696359858378
    672.744226594322      3.255807673508      0.914685286961      1.350278360509
    672.767699325054      5.059800614984      1.480314911323      2.323015731574
    672.791172055786      5.981297686372      1.977210311157      3.200570509832
    672.814644786518      5.781380254147      2.204744412134      3.638446879822
    672.838117517250      5.192475470075      2.272637845677      3.779620053555
    672.861590247982      4.508714869362      2.320316972830      3.900844609026
    672.885062978714      3.605728308599      2.346424883654      4.025742731763
    672.908535709446      2.708546444344      2.295106082183      3.975469824194
    672.932008440178      2.192175971158      2.120978526462      3.587933003723
    672.955481170910      2.192865836874      1.934104002424      3.040944982771
```

In the strongest row the mean of xx, yy and zz is 3.87, so before any further broadening σ = 672.8 eV × (3.87/20000) × 536 Å³/(ħc = 1973.3 eV Å) = 3.54 Mb, as 1 Å² is 100 Mb. The table's scale differs from the bands' by a constant, and on theirs that row is at 9.43 eV.

With the PAW file's arbitrary constant, the hole changes the energy by (-566.039) − (-389.893) = -176.146 eV, and the lowest empty level is at 2.787 eV. So on the scale with that constant, which isn't the photon's energy, the transitions begin at -173.358 eV. This site stands for F1.

A hole in Ga1's 1s shell, on a 3×2×2 mesh. The settings with the hole are below, and then the last cycles without it and with it.

```
ENCUT = 450
LREAL = Auto
NBANDS = 157
ISMEAR = 0
SIGMA = 0.03
NELECT = 298.0
METAGGA = R2SCAN
ICORELEVEL = 2
CLNT = 2
CLN = 1
CLL = 0
CLZ = 1

       N       E                     dE             d eps       ncg     rms          rms(c)
DAV:   5    -0.389722484782E+03    0.43345E-03   -0.39863E-03  3320   0.208E-01    0.555E-02
DAV:   6    -0.389722506332E+03   -0.21550E-04   -0.12211E-04  1976   0.551E-02
   1 F= -.38972251E+03 E0= -.38972251E+03  d E =-.148375E-20
the core state eigenenergies are
  37-  1s -10289.3472  2s  -1277.7015  2p  -1115.4964  3s   -151.4349  3p   -101.3991

       N       E                     dE             d eps       ncg     rms          rms(c)
DAV:  11    -0.521765948739E+03    0.67215E-04   -0.56263E-04  2760   0.103E-01    0.413E-02
DAV:  12    -0.521765979425E+03   -0.30686E-04   -0.35816E-04  2346   0.907E-02
   1 F= -.52176598E+03 E0= -.52176598E+03  d E =-.412149E-24
```

The transitions use 464 bands on a 4×3×3 mesh, and are amplified 4e+06 times. These are VASP's rows round the strongest, with the energy in eV on its own scale and ε₂ along xx, yy and zz, cut of the off-diagonal columns, which aren't used:

```
  10237.227390895538      3.373782196345      3.881942073070      1.558181887608
  10237.251979860985      6.008303731671      4.098318456846      2.009984597206
  10237.276568826432     10.917301794723      5.870271648777      3.561068644629
  10237.301157791877     17.438903621557      9.605897583529      6.500512072103
  10237.325746757324     21.205635065591     14.724625924916      9.855726810771
  10237.350335722771     19.291111082475     20.420978649589     12.238737086187
  10237.374924688218     14.922705298278     24.747887958060     13.702373883046
  10237.399513653665     12.464538379166     24.432049104886     16.438731145466
  10237.424102619110     12.732923135086     19.330420096607     20.823664513296
  10237.448691584557     13.871664652252     13.457616759479     23.104443640865
  10237.473280550004     13.028210220206      9.112305442314     20.996719691716
  10237.497869515451      9.626736439800      5.576287657514     16.013571835362
  10237.522458480897      5.944992422224      2.639137280796     10.386432284357
```

In the strongest row the mean of xx, yy and zz is 17.8, so before any further broadening σ = 10237.4 eV × (17.8/4e+06) × 536 Å³/(ħc = 1973.3 eV Å) = 1.24 Mb, as 1 Å² is 100 Mb. The table's scale differs from the bands' by a constant, and on theirs that row is at 8.55 eV.

With the PAW file's arbitrary constant, the hole changes the energy by (-521.766) − (-389.723) = -132.043 eV, and the lowest empty level is at 1.806 eV. So on the scale with that constant, which isn't the photon's energy, the transitions begin at -130.238 eV. This site stands for Ga1.

### The spectra

Each is the mean over directions and sites, broadened by a Gaussian of 0.7 eV and a Lorentzian of 0.4 eV. Energies are counted from where the reference's curve first reaches half its greatest height. Two crystals' maxima need not be the same features. So the reference's whole curve is moved, in steps of 0.01 eV up to 4 either way, and scaled, until it fits the other best by least squares, leaving out the last 4 eV. The misfit is the root mean square of what is left, as a share of the curve's own, and the shift is given only where that is under 15%. Transitions are kept up to 20 eV above the lowest empty level, or until bands run out, so an edge with weak low states ends soon after its main peak. A charged cell's images would raise a tightly bound final state by their energy and lower a free one by as much, so they aren't corrected for. The error bar is the largest of the difference between two crystals' image energies, the fit's own uncertainty, taken as half the range of shifts whose misfit is within a tenth of the best, and the spectra's step of 0.05 eV. In S2 these sites' edges stand in for their element's other sites: F3, F5, F7, F9, F10, F11, F16 and F19 (of 21 sites); Ga2 (of 2 sites); Sb3, Sb4 and Sb5 (of 5 sites).

#### F

The curves' zero, the half height of SbF3's, lies at -173.85 eV on the scale with the file's constant. The cross-sections are in Mb per atom.

| Energy (eV) | Ga2Sb5F21 (S2) | SbF3 | GaF3 |
| --- | --- | --- | --- |
| -3.10 | 0.00592 | 0.00624 | 0.00248 |
| -2.85 | 0.00692 | 0.00725 | 0.00297 |
| -2.60 | 0.00814 | 0.00849 | 0.00341 |
| -2.35 | 0.00968 | 0.01 | 0.00394 |
| -2.10 | 0.0117 | 0.012 | 0.00452 |
| -1.85 | 0.0144 | 0.0145 | 0.00528 |
| -1.60 | 0.0183 | 0.0181 | 0.00614 |
| -1.35 | 0.0245 | 0.0233 | 0.00719 |
| -1.10 | 0.0357 | 0.0316 | 0.00847 |
| -0.85 | 0.0602 | 0.0472 | 0.0102 |
| -0.60 | 0.115 | 0.0816 | 0.0125 |
| -0.35 | 0.209 | 0.16 | 0.0158 |
| -0.10 | 0.307 | 0.298 | 0.0213 |
| +0.15 | 0.358 | 0.447 | 0.0314 |
| +0.40 | 0.375 | 0.508 | 0.0508 |
| +0.65 | 0.414 | 0.483 | 0.0837 |
| +0.90 | 0.493 | 0.486 | 0.128 |
| +1.15 | 0.581 | 0.567 | 0.175 |
| +1.40 | 0.614 | 0.655 | 0.239 |
| +1.65 | 0.566 | 0.666 | 0.363 |
| +1.90 | 0.476 | 0.592 | 0.544 |
| +2.15 | 0.394 | 0.476 | 0.675 |
| +2.40 | 0.336 | 0.373 | 0.678 |
| +2.65 | 0.298 | 0.306 | 0.59 |
| +2.90 | 0.27 | 0.27 | 0.473 |
| +3.15 | 0.245 | 0.247 | 0.366 |
| +3.40 | 0.223 | 0.224 | 0.296 |
| +3.65 | 0.202 | 0.198 | 0.264 |
| +3.90 | 0.181 | 0.172 | 0.248 |
| +4.15 | 0.162 | 0.149 | 0.23 |
| +4.40 | 0.145 | 0.125 | 0.206 |
| +4.65 | 0.13 | 0.102 | 0.185 |
| +4.90 | 0.116 | 0.0777 | 0.173 |
| +5.15 | 0.104 | 0.0588 | 0.167 |
| +5.40 | 0.101 | 0.0494 | 0.159 |
| +5.65 | 0.114 | 0.0502 | 0.157 |
| +5.90 | 0.15 | 0.0619 | 0.169 |
| +6.15 | 0.218 | 0.0932 | 0.207 |
| +6.40 | 0.329 | 0.167 | 0.301 |
| +6.65 | 0.481 | 0.307 | 0.503 |
| +6.90 | 0.634 | 0.488 | 0.812 |
| +7.15 | 0.727 | 0.624 | 1.07 |
| +7.40 | 0.74 | 0.66 | 1.11 |
| +7.65 | 0.697 | 0.63 | 1 |
| +7.90 | 0.634 | 0.593 | 0.909 |
| +8.15 | 0.578 | 0.568 | 0.844 |
| +8.40 | 0.537 | 0.544 | 0.756 |
| +8.65 | 0.503 | 0.511 | 0.651 |
| +8.90 | 0.475 | 0.478 | 0.566 |
| +9.15 | 0.449 | 0.452 | 0.52 |
| +9.40 | 0.423 | 0.431 | 0.517 |
| +9.65 | 0.401 | 0.405 | 0.565 |
| +9.90 | 0.388 | 0.368 | 0.645 |
| +10.15 | 0.384 | 0.327 | 0.703 |
| +10.40 | 0.385 | 0.292 | 0.7 |
| +10.65 | 0.386 | 0.269 | 0.645 |
| +10.90 | 0.381 | 0.258 | 0.575 |
| +11.15 | 0.367 | 0.258 | 0.519 |
| +11.40 | 0.346 | 0.26 | 0.478 |
| +11.65 | 0.325 | 0.264 | 0.439 |
| +11.90 | 0.308 | 0.273 | 0.402 |
| +12.15 | 0.294 | 0.288 | 0.379 |
| +12.40 | 0.28 | 0.299 | 0.373 |
| +12.65 | 0.266 | 0.301 | 0.36 |
| +12.90 | 0.256 | 0.295 | 0.322 |
| +13.15 | 0.249 | 0.293 | 0.272 |
| +13.40 | 0.246 | 0.302 | 0.228 |
| +13.65 | 0.245 | 0.315 | 0.195 |
| +13.90 | 0.246 | 0.317 | 0.171 |
| +14.15 | 0.248 | 0.309 | 0.156 |
| +14.40 | 0.249 | 0.303 | 0.145 |
| +14.65 | 0.252 | 0.312 | 0.137 |
| +14.90 | 0.254 | 0.331 | 0.13 |
| +15.15 | 0.256 | 0.343 | 0.127 |
| +15.40 | 0.257 | 0.337 | 0.126 |
| +15.65 | 0.257 | 0.322 | 0.125 |
| +15.90 | 0.257 | 0.308 | 0.12 |
| +16.15 | 0.257 | 0.302 | 0.116 |
| +16.40 | 0.257 | 0.305 | 0.115 |
| +16.65 | 0.257 | 0.31 | 0.116 |
| +16.90 | 0.257 | 0.31 | 0.116 |
| +17.15 | 0.257 | 0.303 | 0.118 |
| +17.40 | 0.257 | 0.289 | 0.125 |
| +17.65 | 0.259 | 0.27 | 0.139 |
| +17.90 | 0.264 | 0.249 | 0.159 |
| +18.15 | 0.267 | 0.237 | 0.183 |
| +18.40 | 0.266 | 0.237 | 0.21 |
| +18.65 | 0.262 | 0.243 | 0.233 |
| +18.90 |  | 0.244 | 0.245 |
| +19.15 |  |  | 0.248 |

#### Ga

The curves' zero, the half height of GaF3's, lies at -124.12 eV on the scale with the file's constant. The cross-sections are in Mb per atom.

| Energy (eV) | Ga2Sb5F21 (S2) | GaF3 |
| --- | --- | --- |
| -9.10 | 0 | 0 |
| -8.85 | 0 | 0 |
| -8.60 | 0 | 0 |
| -8.35 | 0 | 0 |
| -8.10 | 0 | 0 |
| -7.85 | 0 | 0 |
| -7.60 | 0 | 0 |
| -7.35 | 0 | 0 |
| -7.10 | 0.000339 | 0 |
| -6.85 | 0.000455 | 0 |
| -6.60 | 0.000685 | 0 |
| -6.35 | 0.00109 | 0.000371 |
| -6.10 | 0.00151 | 0.000464 |
| -5.85 | 0.00163 | 0.000582 |
| -5.60 | 0.00146 | 0.000719 |
| -5.35 | 0.0016 | 0.00104 |
| -5.10 | 0.00185 | 0.00149 |
| -4.85 | 0.00239 | 0.00186 |
| -4.60 | 0.00305 | 0.00226 |
| -4.35 | 0.00421 | 0.00283 |
| -4.10 | 0.0065 | 0.00381 |
| -3.85 | 0.0106 | 0.00542 |
| -3.60 | 0.0164 | 0.0076 |
| -3.35 | 0.0232 | 0.0101 |
| -3.10 | 0.0295 | 0.0131 |
| -2.85 | 0.0343 | 0.017 |
| -2.60 | 0.0379 | 0.0228 |
| -2.35 | 0.0406 | 0.0312 |
| -2.10 | 0.0416 | 0.0411 |
| -1.85 | 0.0398 | 0.0482 |
| -1.60 | 0.0367 | 0.0511 |
| -1.35 | 0.0355 | 0.0541 |
| -1.10 | 0.0381 | 0.0631 |
| -0.85 | 0.0462 | 0.0789 |
| -0.60 | 0.0614 | 0.0967 |
| -0.35 | 0.0865 | 0.115 |
| -0.10 | 0.132 | 0.146 |
| +0.15 | 0.207 | 0.204 |
| +0.40 | 0.291 | 0.28 |
| +0.65 | 0.328 | 0.317 |
| +0.90 | 0.291 | 0.269 |
| +1.15 | 0.21 | 0.173 |
| +1.40 | 0.124 | 0.0938 |
| +1.65 | 0.0669 | 0.0518 |
| +1.90 | 0.0412 | 0.0364 |
| +2.15 | 0.0344 | 0.0338 |
| +2.40 | 0.036 | 0.0352 |
| +2.65 | 0.0405 | 0.0373 |
| +2.90 | 0.0444 | 0.04 |
| +3.15 | 0.0465 | 0.0439 |
| +3.40 | 0.0469 | 0.0488 |
| +3.65 | 0.0458 | 0.0537 |
| +3.90 | 0.044 | 0.0572 |
| +4.15 | 0.0423 | 0.0587 |
| +4.40 | 0.0415 | 0.0586 |
| +4.65 | 0.0418 | 0.0561 |
| +4.90 | 0.0425 | 0.0507 |
| +5.15 | 0.0421 | 0.0443 |
| +5.40 | 0.0406 | 0.0388 |
| +5.65 | 0.0389 | 0.0353 |
| +5.90 | 0.0372 | 0.0329 |
| +6.15 | 0.0355 | 0.0299 |
| +6.40 | 0.0334 | 0.0259 |
| +6.65 | 0.0312 | 0.0227 |
| +6.90 | 0.0298 | 0.0219 |
| +7.15 | 0.0286 | 0.0239 |
| +7.40 | 0.0268 | 0.0268 |
| +7.65 | 0.0241 | 0.0279 |
| +7.90 | 0.0219 | 0.0274 |
| +8.15 | 0.0209 | 0.0272 |
| +8.40 | 0.0209 | 0.0277 |
| +8.65 | 0.0209 | 0.0272 |
| +8.90 | 0.0208 | 0.0257 |
| +9.15 | 0.0204 | 0.0239 |
| +9.40 | 0.0199 | 0.0228 |
| +9.65 | 0.0192 | 0.0228 |
| +9.90 | 0.0183 | 0.023 |
| +10.15 | 0.0174 | 0.0224 |
| +10.40 | 0.0169 | 0.0209 |
| +10.65 | 0.0168 | 0.0197 |
| +10.90 | 0.017 | 0.0194 |
| +11.15 | 0.0171 | 0.0197 |
| +11.40 | 0.0169 | 0.0197 |
| +11.65 | 0.0165 | 0.0194 |
| +11.90 | 0.0162 | 0.0193 |
| +12.15 | 0.0161 | 0.0192 |
| +12.40 | 0.0162 | 0.0199 |
| +12.65 | 0.0165 | 0.0227 |
| +12.90 | 0.0169 |  |

#### Sb

The curves' zero, the half height of SbF3's, lies at 238.84 eV on the scale with the file's constant. The cross-sections are in Mb per atom.

| Energy (eV) | Ga2Sb5F21 (S2) | SbF3 |
| --- | --- | --- |
| -3.15 | 0.000942 | 0.000852 |
| -2.90 | 0.00109 | 0.000979 |
| -2.65 | 0.00129 | 0.00114 |
| -2.40 | 0.00154 | 0.00135 |
| -2.15 | 0.00187 | 0.00161 |
| -1.90 | 0.00234 | 0.00197 |
| -1.65 | 0.00302 | 0.00247 |
| -1.40 | 0.0041 | 0.00319 |
| -1.15 | 0.00604 | 0.00431 |
| -0.90 | 0.0102 | 0.00622 |
| -0.65 | 0.0195 | 0.0101 |
| -0.40 | 0.0382 | 0.0191 |
| -0.15 | 0.0642 | 0.0404 |
| +0.10 | 0.0861 | 0.0777 |
| +0.35 | 0.0938 | 0.113 |
| +0.60 | 0.0885 | 0.115 |
| +0.85 | 0.0771 | 0.0869 |
| +1.10 | 0.0688 | 0.0646 |
| +1.35 | 0.0644 | 0.0594 |
| +1.60 | 0.0529 | 0.0532 |
| +1.85 | 0.0337 | 0.0366 |
| +2.10 | 0.0177 | 0.0199 |
| +2.35 | 0.00954 | 0.0105 |
| +2.60 | 0.00637 | 0.00658 |
| +2.85 | 0.00547 | 0.00537 |
| +3.10 | 0.00554 | 0.00558 |
| +3.35 | 0.00589 | 0.00655 |
| +3.60 | 0.00612 | 0.00767 |
| +3.85 | 0.00612 | 0.00857 |
| +4.10 | 0.0059 | 0.00899 |
| +4.35 | 0.00546 | 0.00857 |
| +4.60 | 0.00478 | 0.00726 |
| +4.85 | 0.00399 | 0.00561 |
| +5.10 | 0.00332 | 0.00434 |
| +5.35 | 0.00289 | 0.00372 |
| +5.60 | 0.0026 | 0.00348 |
| +5.85 | 0.00233 | 0.00317 |
| +6.10 | 0.002 | 0.00264 |
| +6.35 | 0.00169 | 0.00196 |
| +6.60 | 0.00142 | 0.00129 |
| +6.85 | 0.00121 | 0.000975 |
| +7.10 | 0.0011 | 0.000873 |
| +7.35 | 0.00112 | 0.000919 |
| +7.60 | 0.00146 | 0.00109 |
| +7.85 | 0.00247 | 0.00162 |
| +8.10 | 0.00419 | 0.00273 |
| +8.35 | 0.00622 | 0.00482 |
| +8.60 | 0.00789 | 0.00806 |
| +8.85 | 0.00881 | 0.0117 |
| +9.10 | 0.00906 | 0.0142 |
| +9.35 | 0.00901 | 0.0144 |
| +9.60 | 0.00892 | 0.0126 |
| +9.85 | 0.00877 | 0.0104 |
| +10.10 | 0.00858 | 0.00889 |
| +10.35 | 0.00842 | 0.00845 |
| +10.60 | 0.0083 | 0.00878 |
| +10.85 | 0.0081 | 0.00921 |
| +11.10 | 0.00775 | 0.00919 |
| +11.35 | 0.00732 | 0.00846 |
| +11.60 | 0.00694 | 0.00717 |
| +11.85 | 0.00675 | 0.00589 |
| +12.10 | 0.00681 | 0.00508 |
| +12.35 | 0.007 | 0.00475 |
| +12.60 | 0.00717 | 0.00467 |
| +12.85 | 0.00729 | 0.00467 |
| +13.10 | 0.00744 | 0.00469 |
| +13.35 | 0.00757 | 0.00471 |
| +13.60 | 0.00763 | 0.00477 |
| +13.85 | 0.00761 | 0.00492 |
| +14.10 | 0.0075 | 0.00512 |
| +14.35 | 0.00733 | 0.00534 |
| +14.60 | 0.00718 | 0.00565 |
| +14.85 | 0.00705 | 0.00613 |
| +15.10 | 0.00695 | 0.00671 |
| +15.35 | 0.00692 | 0.00721 |
| +15.60 | 0.00695 | 0.00751 |
| +15.85 | 0.00702 | 0.00769 |
| +16.10 | 0.00709 | 0.0079 |
| +16.35 | 0.00718 | 0.00825 |
| +16.60 | 0.00734 | 0.00863 |
| +16.85 | 0.00757 | 0.00878 |
| +17.10 | 0.00777 | 0.00857 |
| +17.35 | 0.00791 | 0.00806 |
| +17.60 | 0.00795 | 0.00735 |
| +17.85 | 0.00793 | 0.00669 |
| +18.10 | 0.00794 | 0.00624 |
| +18.35 | 0.00803 | 0.0059 |
| +18.60 | 0.00814 | 0.00551 |
| +18.85 |  | 0.00517 |
| +19.10 |  | 0.00497 |

| Element | Phase | Fitted shift (eV) | The fit's uncertainty (eV) | Difference of image energies (eV) |
| --- | --- | --- | --- | --- |
| Ga | Ga2Sb5F21 (S2) | +0.07 | 0.05 | 0.37 |

| Element | Phase | Reference | Up to five most prominent maxima, in eV (height in Mb) | Misfit to the reference (%) | Shift that aligns them (eV) |
| --- | --- | --- | --- | --- | --- |
| F | Ga2Sb5F21 (S2) | SbF3 | +1.3 (0.614), +7.3 (0.744) | 16.2 | shapes differ |
| F | SbF3 | SbF3 | +0.4 (0.508), +1.5 (0.673), +7.3 (0.66), +15.2 (0.343) | the reference |  |
| F | GaF3 | SbF3 | +2.3 (0.692), +7.3 (1.12), +10.2 (0.71) | 45.7 | shapes differ |
| Ga | Ga2Sb5F21 (S2) | GaF3 | +0.7 (0.328), +3.3 (0.0469) | 13.2 | +0.07 ± 0.37 |
| Ga | GaF3 | GaF3 | +0.7 (0.317), +4.2 (0.0588) | the reference |  |
| Sb | Ga2Sb5F21 (S2) | SbF3 | +0.4 (0.0938) | 16.3 | shapes differ |
| Sb | SbF3 | SbF3 | +0.5 (0.119), +4.1 (0.00899), +9.2 (0.0146), +16.8 (0.00878) | the reference |  |

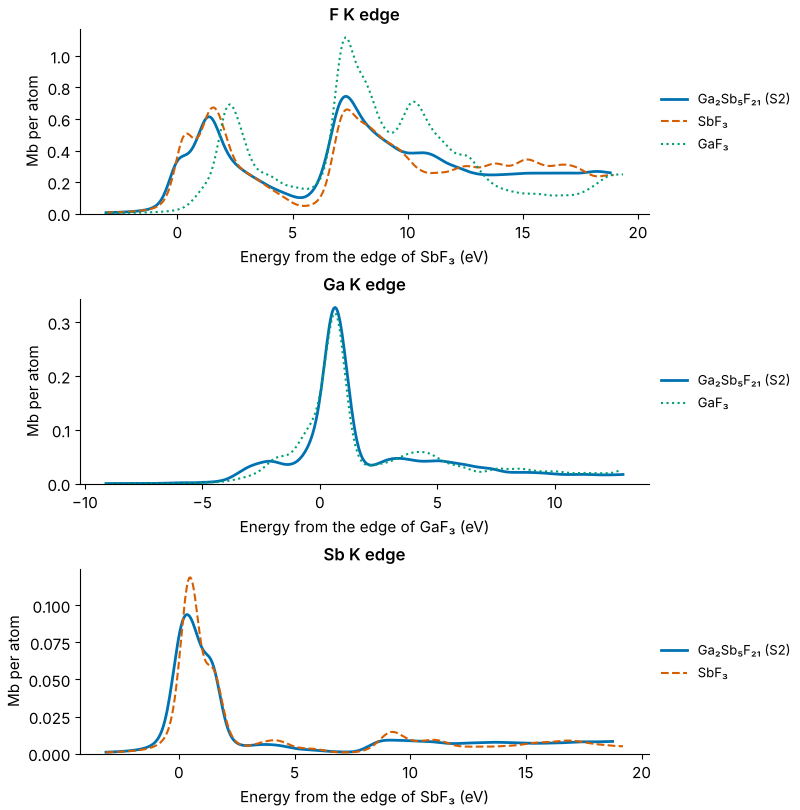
The K edges of a powder of Ga2Sb5F21 (S2) and of its competing phases, with a whole core hole, in r²SCAN. Lines are broadened by a Gaussian of 0.7 eV and a Lorentzian of 0.4 eV. The hole's lifetime isn't included, and would blur a heavy element's edge much more.

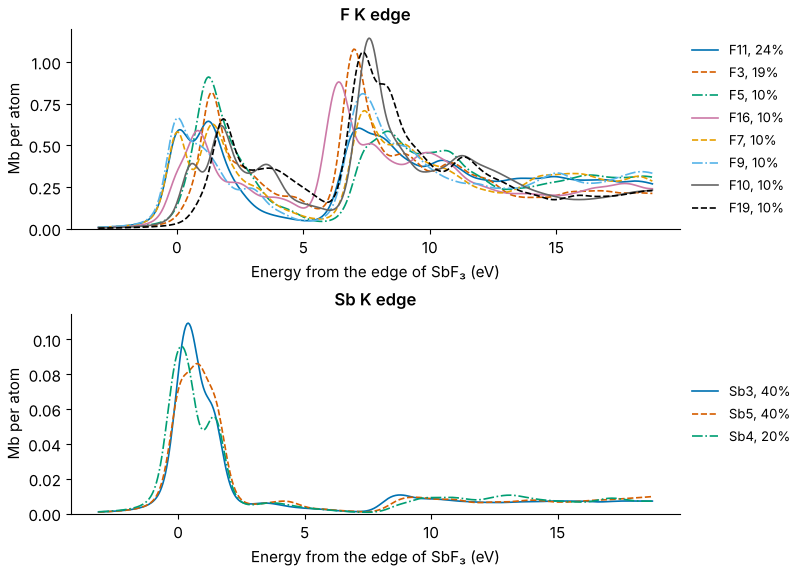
The K edges of single sites of Ga2Sb5F21 (S2), each with the share of the element's atoms that it stands for.

### Wall times

Each is the whole time from the start to the converged result. Like runs can differ several times over from one machine to another.

```
VASP, r²SCAN, ground state, a hole in F3's 1s and its K edge, Ga2Sb5F21 (S2), 56 atoms, 450 eV, 2×2×2 k-points, then 660 bands on 3×3×3: 3.8 min on 60 virtual CPU cores (Intel(R) Xeon(R) Processor)
VASP, r²SCAN, ground state, a hole in F5's 1s and its K edge, Ga2Sb5F21 (S2), 56 atoms, 450 eV, 2×2×2 k-points, then 660 bands on 3×3×3: 2.6 min on 60 virtual CPU cores (AMD EPYC)
VASP, r²SCAN, ground state, a hole in F7's 1s and its K edge, Ga2Sb5F21 (S2), 56 atoms, 450 eV, 2×2×2 k-points, then 660 bands on 3×3×3: 7.0 min on 60 virtual CPU cores (AMD EPYC)
VASP, r²SCAN, ground state, a hole in F9's 1s and its K edge, Ga2Sb5F21 (S2), 56 atoms, 450 eV, 2×2×2 k-points, then 660 bands on 3×3×3: 4.8 min on 60 virtual CPU cores (AMD EPYC)
VASP, r²SCAN, ground state, a hole in F10's 1s and its K edge, Ga2Sb5F21 (S2), 56 atoms, 450 eV, 2×2×2 k-points, then 660 bands on 3×3×3: 3.6 min on 60 virtual CPU cores (Intel(R) Xeon(R) Processor)
VASP, r²SCAN, ground state, a hole in F11's 1s and its K edge, Ga2Sb5F21 (S2), 56 atoms, 450 eV, 2×2×2 k-points, then 660 bands on 3×3×3: 7.1 min on 60 virtual CPU cores (AMD EPYC)
VASP, r²SCAN, ground state, a hole in F16's 1s and its K edge, Ga2Sb5F21 (S2), 56 atoms, 450 eV, 2×2×2 k-points, then 660 bands on 3×3×3: 6.2 min on 60 virtual CPU cores (Intel(R) Xeon(R) Processor)
VASP, r²SCAN, ground state, a hole in F19's 1s and its K edge, Ga2Sb5F21 (S2), 56 atoms, 450 eV, 2×2×2 k-points, then 660 bands on 3×3×3: 3.9 min on 60 virtual CPU cores (Intel(R) Xeon(R) Processor)
VASP, r²SCAN, ground state, a hole in Ga2's 1s and its K edge, Ga2Sb5F21 (S2), 56 atoms, 450 eV, 2×2×2 k-points, then 660 bands on 3×3×3: 7.9 min on 60 virtual CPU cores (AMD EPYC)
VASP, r²SCAN, ground state, a hole in Sb3's 1s and its K edge, Ga2Sb5F21 (S2), 56 atoms, 450 eV, 2×2×2 k-points, then 660 bands on 3×3×3: 5.2 min on 60 virtual CPU cores (Intel(R) Xeon(R) Processor)
VASP, r²SCAN, ground state, a hole in Sb4's 1s and its K edge, Ga2Sb5F21 (S2), 56 atoms, 450 eV, 2×2×2 k-points, then 660 bands on 3×3×3: 7.9 min on 60 virtual CPU cores (Intel(R) Xeon(R) Processor)
VASP, r²SCAN, ground state, a hole in Sb5's 1s and its K edge, Ga2Sb5F21 (S2), 56 atoms, 450 eV, 2×2×2 k-points, then 660 bands on 3×3×3: 8.1 min on 60 virtual CPU cores (Intel(R) Xeon(R) Processor)
VASP, r²SCAN, ground state, a hole in F1's 1s and its K edge, SbF3, 32 atoms, 450 eV, 3×3×3 k-points, then 400 bands on 4×4×4: 7.9 min on 16 virtual CPU cores (Intel(R) Xeon(R) Processor @ 2.80GHz)
VASP, r²SCAN, ground state, a hole in F2's 1s and its K edge, SbF3, 32 atoms, 450 eV, 3×3×3 k-points, then 400 bands on 4×4×4: 15.2 min on 16 virtual CPU cores (Intel(R) Xeon(R) Processor @ 2.80GHz)
VASP, r²SCAN, ground state, a hole in Sb1's 1s and its K edge, SbF3, 32 atoms, 450 eV, 3×3×3 k-points, then 400 bands on 4×4×4: 14.0 min on 16 virtual CPU cores (Intel(R) Xeon(R) Processor @ 2.80GHz)
VASP, r²SCAN, ground state, a hole in F1's 1s and its K edge, GaF3, 48 atoms, 450 eV, 3×2×2 k-points, then 448 bands on 4×3×3: 5.2 min on 16 virtual CPU cores (Intel(R) Xeon(R) Processor)
VASP, r²SCAN, ground state, a hole in Ga1's 1s and its K edge, GaF3, 48 atoms, 450 eV, 3×2×2 k-points, then 464 bands on 4×3×3: 9.4 min on 16 virtual CPU cores (Intel(R) Xeon(R) Processor @ 2.80GHz)
```

## Native point defects in polymorph S2 of Ga₂Sb₅F₂₁

### The set-up

The host is state S2. Its space group is P1, with 28 atoms in its smallest cell.

Each defect is put in a supercell of 84 atoms, whose edges are 10.46, 11.06 and 11.77 Å and whose angles are 73.3°, 101.0° and 74.2°. A defect lies 10.46 Å from its nearest image. The supercell's vectors are the rows (1, 1, 0), (1, 0, 1) and (2, −1, 0) in the small cell's. The cell is held at the perfect crystal's size and shape, as suits a dilute defect, and all the atoms move, with no symmetry imposed.

The energies are from VASP in r²SCAN+rVV10, with plane waves to 420 eV and lighter PAW datasets than the crystal's own relaxation had, as is usual for supercells. The supercell has one k-point, (0.230, −0.230, −0.250), chosen so that the waves of the shortest lattice vectors are small there, which is meant to average a defect level's dispersion. A second point, (0.230, −0.230, 0.042), is used to measure the error of that choice. VASP's output for the small cell, with these settings, ended as follows.

```
       N       E                     dE             d eps       ncg     rms          rms(c)
...
DAV:   2    -0.281935601492E+03    0.89604E-01   -0.31554E-01  6696   0.266E+00    0.795E-01
DAV:   3    -0.281932311343E+03    0.32901E-02   -0.92195E-02  6588   0.134E+00    0.502E-01
DAV:   4    -0.281932526836E+03   -0.21549E-03   -0.10279E-02  7434   0.732E-01    0.306E-01
DAV:   5    -0.281932120433E+03    0.40640E-03   -0.30697E-03  7002   0.420E-01    0.918E-02
DAV:   6    -0.281932023724E+03    0.96708E-04   -0.94942E-04  8622   0.272E-01    0.366E-02
DAV:   7    -0.281931979684E+03    0.44040E-04   -0.29020E-04  7902   0.745E-02    0.130E-02
DAV:   8    -0.281931957558E+03    0.22126E-04   -0.15865E-05  4095   0.396E-02    0.765E-03
DAV:   9    -0.281931960643E+03   -0.30845E-05   -0.10347E-05  4041   0.397E-02
   1 F= -.28193196E+03 E0= -.28193196E+03  d E =-.975501E-26

  free  energy   TOTEN  =      -281.93196064 eV
  energy  without entropy=     -281.93196064  energy(sigma->0) =     -281.93196064
```

The perfect supercell's runs took 9 min of wall time on 16 CPU cores. VASP's last iterations for it, and its energy in eV, were these.

```
       N       E                     dE             d eps       ncg     rms          rms(c)
...
DAV:   2    -0.845922933886E+03    0.80679E-01   -0.38714E-01   656   0.168E+00    0.117E+00
DAV:   3    -0.845868742900E+03    0.54191E-01   -0.87920E-02   664   0.125E+00    0.298E-01
DAV:   4    -0.845869863903E+03   -0.11210E-02   -0.55877E-02   712   0.764E-01    0.206E-01
DAV:   5    -0.845869692075E+03    0.17183E-03   -0.75949E-03   848   0.308E-01    0.118E-01
DAV:   6    -0.845869621743E+03    0.70332E-04   -0.29605E-03   680   0.190E-01    0.766E-02
DAV:   7    -0.845869578745E+03    0.42998E-04   -0.30778E-04   368   0.848E-02
   1 F= -.84586958E+03 E0= -.84586958E+03  d E =-.533651E-17

  free  energy   TOTEN  =      -845.86957875 eV
  energy  without entropy=     -845.86957875  energy(sigma->0) =     -845.86957875
```

With the second sampling of k, which measures the error of the first, it gave this.

```
   1 F= -.84582734E+03 E0= -.84582734E+03  d E =-.614148E-36
```

Its levels round the gap, in eV, were these.

```
 k-point     1 :       0.2300   -0.2300   -0.2500
  band No.  band energies     occupation
    292       0.2249      2.00000
    293       0.2425      2.00000
    294       0.3328      2.00000
    295       0.4165      2.00000
    296       0.4737      2.00000
    297       0.5193      2.00000
    298       5.7217      0.00000
    299       5.8062      0.00000
    300       5.9085      0.00000
    301       5.9147      0.00000
    302       6.0538      0.00000
    303       6.2052      0.00000
```

It printed this electrostatic potential at each atom, as an electron's energy in eV. Its atoms are F 1 to 63, Ga 64 to 69 and Sb 70 to 84.

```
       1 -81.3229       2 -81.2202       3 -81.5805       4 -81.4523       5 -81.8168
       6 -81.0889       7 -81.6223       8 -81.6838       9 -81.0014      10 -81.9551
      11 -81.2861      12 -81.6893      13 -81.0683      14 -81.7135      15 -81.8276
      16 -80.8377      17 -81.2039      18 -81.6436      19 -81.7019      20 -81.6268
      21 -81.8032      22 -81.3223      23 -81.2201      24 -81.5800      25 -81.4525
      26 -81.8160      27 -81.0888      28 -81.6219      29 -81.6834      30 -81.0015
      31 -81.9549      32 -81.2856      33 -81.6881      34 -81.0688      35 -81.7133
      36 -81.8269      37 -80.8379      38 -81.2024      39 -81.6437      40 -81.7020
      41 -81.6269      42 -81.8028      43 -81.3233      44 -81.2206      45 -81.5799
      46 -81.4527      47 -81.8167      48 -81.0880      49 -81.6225      50 -81.6837
      51 -81.0020      52 -81.9543      53 -81.2852      54 -81.6888      55 -81.0689
      56 -81.7146      57 -81.8272      58 -80.8382      59 -81.2027      60 -81.6424
      61 -81.7012      62 -81.6256      63 -81.8028      64 -72.2938      65 -72.2445
      66 -72.2933      67 -72.2433      68 -72.2932      69 -72.2441      70 -96.1766
      71 -96.2966      72 -96.1493      73 -96.2436      74 -96.3246      75 -96.1763
      76 -96.2960      77 -96.1491      78 -96.2437      79 -96.3241      80 -96.1767
      81 -96.2962      82 -96.1498      83 -96.2442      84 -96.3245
```

With these settings the largest force in the small cell was 0.168 eV/Å, so its atoms were relaxed again, which left 0.013 eV/Å on a 5×3×3 mesh. All the work on the small cell took 3 min of wall time on 60 CPU cores. The perfect supercell's energy is −845.8696 eV, or −10.0699 eV per atom, against −281.9320/28 = −10.0690 from the small cell on that mesh. Defects are compared with the perfect supercell, and the second sampling shows how much of that difference cancels.

A defect's formation energy is

E_f = E_defect − E_perfect + E_corr − Σ n_i μ_i + q (E_v + E_F),

where n_i atoms of element i are added from a reservoir at the chemical potential μ_i, q is the defect's charge, E_v is the top of the valence band, E_F is the Fermi level above it, and E_corr removes what the charge owes to the cell's finite size. The sections that follow find each term.

### The band edges and the screening

These are the small cell's levels, in eV, at the k-points that hold the valence band's top and the conduction band's bottom.

```
 k-point     1 :      -0.5000    0.0000   -0.5000
  band No.  band energies     occupation
     96       0.0024      2.00000
     97       0.2633      2.00000
     98       0.3776      2.00000
     99       0.5857      2.00000
    100       5.7782      0.00000
    101       6.2078      0.00000
    102       6.2718      0.00000

 k-point     2 :       0.0000   -0.5000   -0.5000
  band No.  band energies     occupation
     97      -0.1123      2.00000
     98       0.1339      2.00000
     99       0.3782      2.00000
    100       5.5480      0.00000
    101       6.0063      0.00000
    102       6.3628      0.00000
    103       6.3761      0.00000
```

In the small cell the valence band's top is at 0.586 eV and the conduction band's bottom at 5.548 eV, from the cell's mean electrostatic potential. That is a gap of 4.96 eV, against 5.01 eV with the fuller PAW datasets and cutoff of the crystal's own relaxation.

A semilocal gap is too narrow, and it's mostly the edges that are wrong, while a localised level stays nearly put against the mean potential. So the edges were also calculated in HSE06, at the same geometry, and both functionals were given the same 3×2×2 mesh. Together the two took 8 min of wall time on 60 CPU cores.

r²SCAN+rVV10 gave these levels at the two edges.

```
 k-point     2 :       0.3333    0.0000    0.0000
  band No.  band energies     occupation
     96       0.0281      2.00000
     97       0.2157      2.00000
     98       0.3629      2.00000
     99       0.5322      2.00000
    100       5.9097      0.00000
    101       6.1341      0.00000
    102       6.2906      0.00000

 k-point     7 :       0.0000    0.5000    0.5000
  band No.  band energies     occupation
     97      -0.1059      2.00000
     98       0.1398      2.00000
     99       0.3808      2.00000
    100       5.5440      0.00000
    101       6.0053      0.00000
    102       6.3632      0.00000
    103       6.3800      0.00000
```

HSE06 gave these levels at the two edges.

```
 k-point     2 :       0.3333    0.0000    0.0000
  band No.  band energies     occupation
     96      -0.6040      2.00000
     97      -0.4058      2.00000
     98      -0.2568      2.00000
     99      -0.0757      2.00000
    100       6.2455      0.00000
    101       6.4743      0.00000
    102       6.6276      0.00000

 k-point     7 :       0.0000    0.5000    0.5000
  band No.  band energies     occupation
     97      -0.7864      2.00000
     98      -0.4691      2.00000
     99      -0.2299      2.00000
    100       5.8882      0.00000
    101       6.3426      0.00000
    102       6.6940      0.00000
    103       6.7073      0.00000
```

| Edge on that mesh | r²SCAN+rVV10 (eV) | HSE06 (eV) | Shift (eV) |
|---|---|---|---|
| Valence top | 0.532 | −0.076 | −0.608 |
| Conduction bottom | 5.544 | 5.888 | +0.344 |

With those shifts E_v = 0.586 + (−0.608) = −0.022 eV, and the gap is 5.548 + (0.344) − (−0.022) = 5.91 eV. All Fermi levels and transition levels below are measured from this E_v. The defects' own energies stay those of r²SCAN+rVV10. Spin–orbit coupling is left out.

A charged defect is screened by both the electrons and the relaxed ions, so its correction needs the static permittivity.

The tensor is the one that DFT gave for this polymorph's dielectric response, and its principal values are 6.4, 12.1 and 14.3.

| Static permittivity | x | y | z |
|---|---|---|---|
| x | 6.94 | −0.92 | −1.42 |
| y | −0.92 | 12.85 | −1.30 |
| z | −1.42 | −1.30 | 13.02 |

### The chemical potentials

The potentials must add up to the crystal's energy, and mustn't be so high that another phase would grow instead. From the competing phases that the structure search had relaxed in its learned potential, those that bound this region were picked, with the pure elements, and calculated with the supercells' settings. Each takes the form that that potential puts lowest at 0 K, or a nearly equal one, so molecular elements are solids or lone molecules with no thermal energy. A phase whose cell had already been relaxed in DFT, for the crystal's stability, keeps that cell, and only its atoms move. A large or difficult phase's cell was relaxed in the machine-learned potential that the table names, and only its atoms in DFT.

VASP's last line for each phase is this, with the cell that it's for.

```
F4              1 F= -.11426469E+02 E0= -.11426469E+02  d E =-.148604E-58
F6Ga2           1 F= -.62293002E+02 E0= -.62293002E+02  d E =-.572706E-27
F6Sb2           1 F= -.88179464E+02 E0= -.88179464E+02  d E =-.238884E-38
Sb8F28          1 F= -.37430338E+03 E0= -.37430338E+03  d E =-.358876E-33
Sb2             1 F= -.51086616E+02 E0= -.51086277E+02  d E =-.677286E-03
Ga4             1 F= -.44131874E+02 E0= -.44129737E+02  d E =-.427402E-02
F86Sb22         1 F= -.10753601E+04 E0= -.10753601E+04  d E =-.911618E-21
```

A phase's energy is its E0 over its atoms, and its formation energy is that less the pure elements' in the same proportions. For the crystal that is −10.0690 − (0.0714 × (−11.0324) + 0.1786 × (−25.5431) + 0.7500 × (−2.8566)) = −2.577 eV per atom.

| Phase | Space group | Energy (eV/atom) | Formation energy (eV/atom) | In the learned potential | Source |
|---|---|---|---|---|---|
| F | C2/c | −2.8566 | 0.000 | 0.000 | DFT |
| GaF₃ | R-3c | −7.7866 | −2.886 | −2.912 | DFT |
| SbF₃ | Ama2 | −11.0224 | −2.494 | −2.393 | DFT |
| Sb₂F₇ | P2_1/m | −10.3973 | −2.499 | −2.396 | DFT |
| Sb | R-3m | −25.5431 | 0.000 | 0.000 | DFT |
| Ga | Cmce | −11.0324 | 0.000 | 0.000 | DFT |
| Sb₁₁F₄₃ | P2_1/c | −9.9570 | −2.479 | −2.383 | DFT, in PET-MAD's cell |
| Ga₂Sb₅F₂₁ | P1 | −10.0690 | −2.577 |  | DFT |

With these settings the crystal lies 29 meV per atom above a mixture of GaF₃ and SbF₃, so no chemical potentials make it stable. A choice has to be made, and the one made here is to raise every other phase by those 29 meV per atom. The crystal then just touches that mixture, and the potentials can move only as far as the mixture's own can. This describes a metastable crystal that is kept from splitting, and a potential can exceed its pure element's by that much.

Writing Δμ for a potential less the pure element's, the crystal requires 0.0714 Δμ(Ga) + 0.1786 Δμ(Sb) + 0.7500 Δμ(F) = −2.577 eV. The region's corners are these, in eV.

| Δμ(Ga) | Δμ(Sb) | Δμ(F) | Phases that it touches |
|---|---|---|---|
| −3.90 | −2.33 | −2.51 | GaF₃, SbF₃, Sb₂F₇ |
| −1.54 | 0.03 | −3.30 | GaF₃, SbF₃, Sb |

Two conditions are followed in full, each the mean of the corners at one extreme. F-rich, where the crystal touches GaF₃, SbF₃ and Sb₂F₇, has Δμ = −3.90 eV for Ga, −2.33 eV for Sb and −2.51 eV for F. F-poor, where the crystal touches GaF₃, SbF₃ and Sb, has Δμ = −1.54 eV for Ga, 0.03 eV for Sb and −3.30 eV for F.

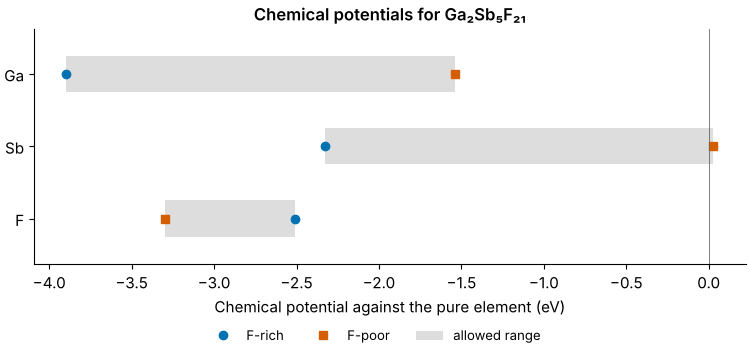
The range over which each element's chemical potential can vary, and its values under the two conditions that are used. The ranges aren't independent, since the potentials must add up to the crystal's own energy.

### Choosing each defect's site

The small cell has 28 distinct sites, and the widest corners of the atoms' Voronoi cells give 8 distinct voids. Its vectors are (4.724, −0.020, −0.002), (1.368, 8.518, 0.004) and (0.130, 0.236, 9.937) Å.

| Site | Fractional coordinates | In the small cell | Nearest atom (Å) |
|---|---|---|---|
| Ga1 | 0.478 0.401 0.550 | 1 |  |
| Ga2 | 0.918 0.564 0.782 | 1 |  |
| Sb1 | 0.147 0.133 0.323 | 1 |  |
| Sb2 | 0.791 0.967 0.658 | 1 |  |
| Sb3 | 0.457 0.344 0.017 | 1 |  |
| Sb4 | 0.958 0.631 0.301 | 1 |  |
| Sb5 | 0.377 0.859 0.002 | 1 |  |
| F1 | 0.529 0.534 0.105 | 1 |  |
| F2 | 0.067 0.022 0.783 | 1 |  |
| F3 | 0.705 0.221 0.629 | 1 |  |
| F4 | 0.576 0.010 0.902 | 1 |  |
| F5 | 0.277 0.327 0.231 | 1 |  |
| F6 | 0.134 0.575 0.933 | 1 |  |
| F7 | 0.726 0.812 0.110 | 1 |  |
| F8 | 0.226 0.270 0.487 | 1 |  |
| F9 | 0.544 0.057 0.361 | 1 |  |
| F10 | 0.221 0.574 0.462 | 1 |  |
| F11 | 0.194 0.799 0.267 | 1 |  |
| F12 | 0.616 0.716 0.852 | 1 |  |
| F13 | 0.805 0.242 0.104 | 1 |  |
| F14 | 0.312 0.058 0.123 | 1 |  |
| F15 | 0.754 0.398 0.870 | 1 |  |
| F16 | 0.713 0.407 0.401 | 1 |  |
| F17 | 0.723 0.759 0.424 | 1 |  |
| F18 | 0.098 0.975 0.524 | 1 |  |
| F19 | 0.225 0.424 0.705 | 1 |  |
| F20 | 0.047 0.740 0.697 | 1 |  |
| F21 | 0.682 0.545 0.634 | 1 |  |
| void 1 | 0.474 0.800 0.620 | 1 | 2.27 |
| void 2 | 0.125 0.211 0.931 | 1 | 2.27 |
| void 3 | 0.262 0.224 0.854 | 1 | 2.23 |
| void 4 | 0.962 0.836 0.918 | 1 | 2.18 |
| void 5 | 0.870 0.011 0.204 | 1 | 2.18 |
| void 6 | 0.409 0.864 0.693 | 1 | 2.15 |
| void 7 | 0.953 0.988 0.023 | 1 | 2.15 |
| void 8 | 0.366 0.184 0.764 | 1 | 2.14 |

Every vacancy, interstitial and antisite was first relaxed, shaken and neutral, in the potential PET-MAD, with the far atoms held, and the lowest site of each kind went on to DFT. Cations and anions were put on one another's sites only where their electronegativities are close. Such a potential knows no charge states, so a charged defect may prefer another site. The table gives the energy that it returned for each, in eV, with a star where the relaxation hadn't ended. The perfect supercell's was −439.706.

| Defect | Sites | Chosen |
|---|---|---|
| Ga vacancy | Ga1 −428.381*; Ga2 −428.303* | Ga1 |
| Ga interstitial | void 1 −442.307; void 2 −442.164; void 3 −442.197; void 4 −442.015*; void 5 −441.972; void 6 −442.313; void 7 −442.133*; void 8 −442.197 | void 6 |
| Ga-on-Sb antisite | Sb1 −439.106; Sb2 −438.875; Sb3 −439.191; Sb4 −438.967; Sb5 −438.885 | Sb3 |
| Sb vacancy | Sb1 −429.601*; Sb2 −429.240*; Sb3 −428.674; Sb4 −428.241; Sb5 −429.653* | Sb5 |
| Sb interstitial | void 1 −441.209*; void 2 −441.031; void 3 −440.493; void 4 −441.156*; void 5 −439.941; void 6 −440.655; void 7 −440.229*; void 8 −440.665 | void 1 |
| Sb-on-Ga antisite | Ga1 −438.296; Ga2 −438.036 | Ga1 |
| F vacancy | F1 −433.718; F2 −433.907; F3 −433.362; F4 −433.925; F5 −433.864; F6 −433.684; F7 −433.460; F8 −434.147*; F9 −434.131; F10 −433.360; F11 −433.799; F12 −434.047*; F13 −433.759; F14 −434.068*; F15 −433.682*; F16 −433.570; F17 −433.793; F18 −433.690; F19 −433.271*; F20 −433.458; F21 −433.049 | F8 |
| F interstitial | void 1 −442.714*; void 2 −442.674*; void 3 −442.831*; void 4 −443.055; void 5 −443.192; void 6 −442.722*; void 7 −442.833; void 8 −442.886 | void 5 |

Together these 59 relaxations took 2 min of wall time on 60 CPU cores.

### How a charged supercell is read

A charged supercell has a neutralising background, and its charge meets its own images. The correction is that of Kumagai and Oba: the energy of a point charge's lattice in the permittivity above is taken away, and so is q times the constant by which the potential at the far atoms differs from that point charge's. The scatter about that constant, to which strain, shifted layers and any carrier held far from the defect also add, goes into the error bar. One thing is added to their method. A host atom whose potential misses the far atoms' median by over 1.5 V, and five times their median miss, has usually changed its charge or its bonds. So it and its nearest neighbours aren't counted among the far atoms.

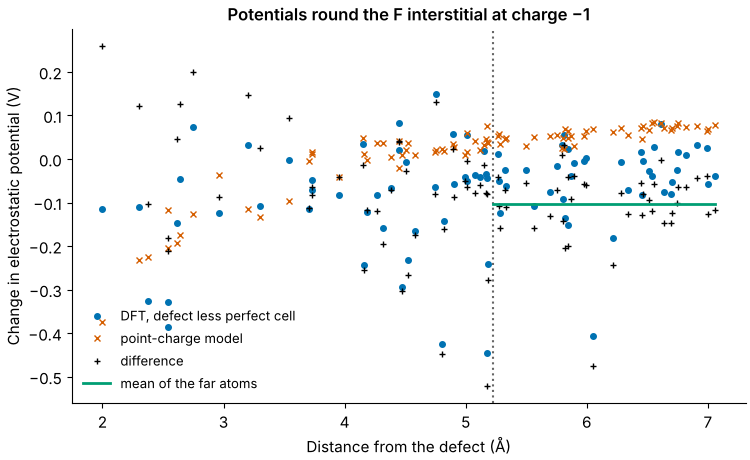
The change in potential at each atom round the F interstitial at charge −1, against that of a screened point charge. Beyond the dotted line, at 5.23 Å, the difference averages −0.103 V and scatters by 0.082 V.

Each defect's orbitals are measured from the perfect supercell's highest filled level, 0.519 eV, after aligning the two cells' mean potentials. Those well inside its gap, which ends at 5.20 eV on this scale, are listed, with the last filled and first empty ones. That highest level isn't E_v, since the supercell's one k-point misses the true band edges. In the same functional those lie at 0.07 and 5.03 eV on this scale. Atoms are numbered as in each supercell.

An orbital spans 1/Σw² atoms, where w are its shares in the atoms' spheres. The perfect supercell's highest filled and lowest empty orbitals span 29.9 and 32.4. A carrier counts as gone to a band if its orbital spans over 40% as many atoms as that band's, and lies no more than 0.35 eV into the gap from it. If the orbital closely resembles the band's own, twice that depth is allowed. An orbital that spans at most 12 atoms, and is centred within 3.2 Å of the defect, always counts as the defect's own. So does one that is mostly on a single ion, or whose band's edge is itself a level of single ions.

### The defects, one by one

Each energy's error bar adds these in quadrature, in this order: its change with the second sampling of k, the charge times the scatter of the far atoms' potentials, and the energy that the optimiser still expected to gain, or that of the last three steps where a large force was left. The sum goes up to the next 0.01 eV, unless it's within 0.003 eV of the one below, and is never under 0.01 eV. In VASP's lines F is the free energy and E0 the energy without smearing, which is the one used, and the count of steps starts again whenever the program did. Each defect's first charges were guessed from its ions' nominal charges or valence electrons, and go up to three steps towards neutral or just past it. The cheaper defects at least got a further charge where the last had a half-filled level or lost a carrier to a band, and some a second start where two charges had relaxed to different structures. Where a cation can lose or gain a lone pair, a charge two away from the nominal one was also started that way, though its carriers may have ended elsewhere, as its orbitals show. A transition level's error bar is found in the same way, from the difference of its two states' changes with k and from their other parts, over the change of charge.

The nominal charges, +3 for Ga, +3 for Sb and −1 for F, balance the formula and choose the charges and dopants that are tried. They needn't be the ions' real ones.

#### The Ga vacancy, on site Ga1

##### Charge +1

VASP printed this energy after each step of the relaxation, in eV, and then these last iterations.

```
   1 F= -.81924658E+03 E0= -.81924658E+03  d E =-.921981E-05  mag=     4.0000
   1 F= -.82140229E+03 E0= -.82140227E+03  d E =-.821402E+03  mag=     4.0000
   2 F= -.82247401E+03 E0= -.82247396E+03  d E =-.822474E+03  mag=     4.0000
   3 F= -.82331267E+03 E0= -.82331168E+03  d E =-.823313E+03  mag=     3.9379
   4 F= -.82339259E+03 E0= -.82338855E+03  d E =-.823393E+03  mag=     3.5871
   5 F= -.82403780E+03 E0= -.82403356E+03  d E =-.824038E+03  mag=     3.5500
   6 F= -.82438862E+03 E0= -.82438339E+03  d E =-.824389E+03  mag=     3.3023
   7 F= -.82483207E+03 E0= -.82482672E+03  d E =-.824832E+03  mag=     2.7469
   8 F= -.82512711E+03 E0= -.82512711E+03  d E =-.825127E+03  mag=     2.0000
   9 F= -.82551941E+03 E0= -.82551941E+03  d E =-.825519E+03  mag=     2.0000
  10 F= -.82586056E+03 E0= -.82586056E+03  d E =-.825861E+03  mag=     2.0000
  11 F= -.82600749E+03 E0= -.82600749E+03  d E =-.826007E+03  mag=     2.0000
  12 F= -.82631135E+03 E0= -.82631135E+03  d E =-.826311E+03  mag=     2.0000
  13 F= -.82644152E+03 E0= -.82644152E+03  d E =-.826442E+03  mag=     2.0000
  14 F= -.82668851E+03 E0= -.82668851E+03  d E =-.826689E+03  mag=     2.0000
  15 F= -.82650862E+03 E0= -.82650862E+03  d E =-.826509E+03  mag=     2.0000
  16 F= -.82688955E+03 E0= -.82688955E+03  d E =-.826890E+03  mag=     2.0000
  17 F= -.82704053E+03 E0= -.82704053E+03  d E =-.827041E+03  mag=     2.0000
  18 F= -.82693103E+03 E0= -.82693103E+03  d E =-.826931E+03  mag=     2.0000
  19 F= -.82713630E+03 E0= -.82713630E+03  d E =-.827136E+03  mag=     2.0000
  20 F= -.82716065E+03 E0= -.82716065E+03  d E =-.827161E+03  mag=     2.0000
  21 F= -.82719649E+03 E0= -.82719649E+03  d E =-.827196E+03  mag=     2.0000
  22 F= -.82720902E+03 E0= -.82720902E+03  d E =-.827209E+03  mag=     2.0000
  23 F= -.82723093E+03 E0= -.82723093E+03  d E =-.827231E+03  mag=     2.0000
  24 F= -.82725162E+03 E0= -.82725162E+03  d E =-.827252E+03  mag=     2.0000
  25 F= -.82729045E+03 E0= -.82729045E+03  d E =-.827290E+03  mag=     2.0000
  26 F= -.82741855E+03 E0= -.82741855E+03  d E =-.827419E+03  mag=     2.0000
  27 F= -.82737864E+03 E0= -.82737864E+03  d E =-.827379E+03  mag=     2.0000
  28 F= -.82750045E+03 E0= -.82750045E+03  d E =-.827500E+03  mag=     2.0000
  29 F= -.82755121E+03 E0= -.82755121E+03  d E =-.827551E+03  mag=     2.0000
  30 F= -.82765612E+03 E0= -.82765612E+03  d E =-.827656E+03  mag=     2.0000
  31 F= -.82781215E+03 E0= -.82781215E+03  d E =-.827812E+03  mag=     2.0000
  32 F= -.82793950E+03 E0= -.82793652E+03  d E =-.827939E+03  mag=     1.7421
  33 F= -.82806857E+03 E0= -.82806450E+03  d E =-.828069E+03  mag=     1.5818
  34 F= -.82792106E+03 E0= -.82791545E+03  d E =-.827921E+03  mag=     1.0858
  35 F= -.82822814E+03 E0= -.82822257E+03  d E =-.828228E+03  mag=     1.1307
  36 F= -.82870845E+03 E0= -.82870636E+03  d E =-.828708E+03  mag=     0.1582
  37 F= -.82897590E+03 E0= -.82897590E+03  d E =-.828976E+03  mag=    -0.0000
  38 F= -.82927179E+03 E0= -.82927179E+03  d E =-.829272E+03  mag=    -0.0000
  39 F= -.82898737E+03 E0= -.82898737E+03  d E =-.828987E+03  mag=    -0.0000
  40 F= -.82958802E+03 E0= -.82958802E+03  d E =-.829588E+03  mag=     0.0000
  41 F= -.82982187E+03 E0= -.82982187E+03  d E =-.829822E+03  mag=     0.0000
  42 F= -.82968570E+03 E0= -.82968570E+03  d E =-.829686E+03  mag=     0.0000
  43 F= -.82996504E+03 E0= -.82996504E+03  d E =-.829965E+03  mag=    -0.0000
  44 F= -.83009365E+03 E0= -.83009365E+03  d E =-.830094E+03  mag=     0.0000
  45 F= -.83017210E+03 E0= -.83017210E+03  d E =-.830172E+03  mag=     0.0000
  46 F= -.83024084E+03 E0= -.83024084E+03  d E =-.830241E+03  mag=    -0.0000
  47 F= -.83029317E+03 E0= -.83029317E+03  d E =-.830293E+03  mag=    -0.0000
  48 F= -.83034176E+03 E0= -.83034176E+03  d E =-.830342E+03  mag=    -0.0000
  49 F= -.83037088E+03 E0= -.83037088E+03  d E =-.830371E+03  mag=     0.0000
  50 F= -.83039034E+03 E0= -.83039034E+03  d E =-.830390E+03  mag=    -0.0000
  51 F= -.83041347E+03 E0= -.83041347E+03  d E =-.830413E+03  mag=     0.0000
  52 F= -.83042880E+03 E0= -.83042880E+03  d E =-.830429E+03  mag=     0.0000
  53 F= -.83044046E+03 E0= -.83044046E+03  d E =-.830440E+03  mag=    -0.0000
  54 F= -.83044873E+03 E0= -.83044873E+03  d E =-.830449E+03  mag=    -0.0000
  55 F= -.83045610E+03 E0= -.83045610E+03  d E =-.830456E+03  mag=    -0.0000
  56 F= -.83046063E+03 E0= -.83046063E+03  d E =-.830461E+03  mag=    -0.0000
  57 F= -.83046307E+03 E0= -.83046307E+03  d E =-.830463E+03  mag=    -0.0000
  58 F= -.83046404E+03 E0= -.83046404E+03  d E =-.830464E+03  mag=    -0.0000
  59 F= -.83046593E+03 E0= -.83046593E+03  d E =-.830466E+03  mag=     0.0000
   1 F= -.83046701E+03 E0= -.83046701E+03  d E =-.548167E-34  mag=    -0.0000

       N       E                     dE             d eps       ncg     rms          rms(c)
DAV:   1    -0.830467011060E+03   -0.83047E+03   -0.11405E-04   810   0.306E-02    0.368E-03
DAV:   2    -0.830467011176E+03   -0.11597E-06   -0.10668E-05   720   0.104E-02    0.411E-03
DAV:   3    -0.830467011207E+03   -0.31563E-07   -0.30005E-06   720   0.549E-03    0.488E-03
DAV:   4    -0.830467010183E+03    0.10240E-05   -0.11671E-06   720   0.549E-03
   1 F= -.83046701E+03 E0= -.83046701E+03  d E =-.548167E-34  mag=    -0.0000

  free  energy   TOTEN  =      -830.46701018 eV
  energy  without entropy=     -830.46701018  energy(sigma->0) =     -830.46701018
```

It has 4 holes more than the nominal charges would give. It started from the perfect crystal's positions, with the bonds round one or two ions bent to hold the extra charge, slightly shaken. In 61 steps F fell by 11.22 eV, E0 ended at −830.4670 eV, and the largest force ended at 0.055 eV/Å. The cell's moment is 0.00 μB. The relaxation and the second sampling of k took 67 min of wall time on 60 CPU cores.

Its atoms are F 1 to 63, Ga 64 to 68 and Sb 69 to 83. These are the relaxed atoms nearest to the defect, and any others that moved far or hold much spin, with the moments that VASP found in their spheres.

| Atom | From the defect (Å) | Offset x, y, z (Å) | Moved (Å) | Moment (μB) |
|---|---|---|---|---|
| F8 | 1.46 | −1.18 −0.84 −0.22 | 0.57 | 0.00 |
| F21 | 1.87 | 1.33 1.21 0.51 | 0.32 | 0.00 |
| F16 | 2.17 | 1.41 −0.39 −1.60 | 0.54 | 0.00 |
| F10 | 2.31 | −0.20 1.66 −1.60 | 1.04 | 0.00 |
| F19 | 2.45 | −1.18 0.20 2.13 | 0.67 | 0.00 |
| F3 | 2.55 | 1.52 −1.80 0.99 | 0.79 | 0.00 |
| Sb72 | 2.63 | 1.70 1.45 −1.39 | 1.51 | 0.00 |
| Sb69 | 3.08 | −1.81 −1.93 −1.59 | 0.83 | 0.00 |
| F15 | 3.24 | 1.38 0.09 2.93 | 0.21 | 0.00 |
| F9 | 3.24 | −0.15 −2.84 −1.55 | 0.40 | 0.00 |
| F5 | 3.25 | −1.21 −0.71 −2.94 | 0.33 | 0.00 |
| Ga64 | 3.56 | 2.41 1.47 2.17 | 0.10 | 0.00 |
| F20 | 3.63 | −1.67 2.87 1.47 | 0.17 | 0.00 |
| Ga68 | 3.75 | −2.46 1.44 2.44 | 0.21 | 0.00 |
| F58 | 3.80 | −3.42 −0.83 −1.44 | 0.94 | 0.00 |
| F31 | 3.88 | 3.57 1.21 −0.89 | 0.31 | 0.00 |
| F17 | 3.88 | 1.84 3.27 −1.01 | 0.42 | 0.00 |
| F29 | 3.95 | 3.64 −1.42 −0.62 | 0.42 | 0.00 |
| F39 | 4.10 | −2.53 −3.21 −0.31 | 0.42 | 0.00 |
| Sb82 | 4.20 | −2.04 2.14 −2.98 | 0.50 | 0.00 |
| F59 | 4.20 | −2.73 2.89 −1.37 | 0.40 | 0.00 |
| F32 | 4.22 | 2.29 1.67 −3.13 | 2.33 | 0.00 |
| F4 | 4.34 | −0.04 −2.91 3.22 | 0.39 | 0.00 |
| F45 | 4.43 | −4.04 −1.48 1.07 | 0.41 | 0.00 |

VASP's levels round the last filled one were these, in eV. The second spin's were the same.

```
 spin component 1
 k-point     1 :       0.2300   -0.2300   -0.2500
  band No.  band energies     occupation
    285       0.0356      1.00000
    286       0.1412      1.00000
    287       0.2065      1.00000
    288       0.3270      1.00000
    289       0.5285      1.00000
    290       0.6162      1.00000
    291       4.1261      0.00000
    292       4.3790      0.00000
    293       5.3604      0.00000
    294       5.4752      0.00000
    295       5.6420      0.00000
    296       5.7777      0.00000
```

The mean potential at the atoms differs from the perfect cell's so that +0.310 eV is added to each, and the perfect cell's highest filled level, 0.519 eV, is taken away. The shares are from VASP's projections on the atoms.

| Band | Level (eV) | Filling | Atoms spanned | Largest shares |
|---|---|---|---|---|
| 288 | 0.12 | 1.00 | 16.3 | Sb79 14%, Sb76 12%, Sb73 10% |
| 289 | 0.32 | 1.00 | 12.3 | Sb81 18%, Sb75 12%, F19 11% |
| 290 | 0.41 | 1.00 | 9.5 | Sb75 23%, F3 14%, Sb81 12% |
| 291 | 3.92 | 0.00 | 7.8 | Sb72 31%, F32 8%, F16 8% |
| 292 | 4.17 | 0.00 | 7.6 | Sb69 31%, F14 9%, F8 8% |

VASP's potentials at the atoms were these, in eV.

```
       1 -81.6661       2 -81.7457       3 -80.3004       4 -81.5631       5 -82.5648
       6 -80.7763       7 -81.0284       8 -81.5995       9 -81.8381      10 -82.7912
      11 -82.1500      12 -81.8534      13 -81.2051      14 -81.9115      15 -82.0945
      16 -82.3977      17 -82.1795      18 -81.7233      19 -80.2194      20 -81.9611
      21 -83.0354      22 -81.5137      23 -81.4734      24 -81.7866      25 -81.4267
      26 -81.9196      27 -81.4127      28 -81.6585      29 -82.1124      30 -81.2544
      31 -82.8805      32 -81.9120      33 -81.8966      34 -81.0896      35 -81.9063
      36 -82.3811      37 -81.1025      38 -81.3537      39 -83.0009      40 -82.0092
      41 -81.8732      42 -81.9712      43 -81.4802      44 -81.7258      45 -82.1370
      46 -82.3038      47 -81.6937      48 -81.2705      49 -82.7099      50 -81.8621
      51 -80.8125      52 -81.8774      53 -81.8370      54 -82.3474      55 -80.7596
      56 -81.9056      57 -81.8500      58 -82.5525      59 -81.5807      60 -81.5393
      61 -81.9985      62 -81.0184      63 -82.0078      64 -72.6248      65 -72.5975
      66 -72.2831      67 -72.8921      68 -72.1568      69 -97.7541      70 -96.9428
      71 -96.4998      72 -98.0234      73 -96.1646      74 -96.4193      75 -95.8390
      76 -96.1612      77 -96.4969      78 -96.6482      79 -96.1159      80 -96.5655
      81 -96.1043      82 -96.9515      83 -96.9979
```

The point-charge model gives +0.188 eV for the images. Beyond 5.23 Å the 39 far atoms' potentials differ from the model's by +0.257 V, with a scatter of 0.343 V. So E_corr = 0.188 − (+1)(0.257) = −0.069 eV.

E_defect − E_perfect = −830.4670 − (−845.8696) = 15.403 eV.

With the second sampling of k the same atoms gave this.

```
   1 F= -.83042726E+03 E0= -.83042726E+03  d E =-.868581E-35  mag=     0.0000
```

There the difference is −830.4273 − (−845.8273) = 15.400 eV. The error bar is √(0.002² + 0.343² + 0.002²), which is rounded to 0.35 eV.

Against the pure elements, with E_F = 0, E_f = 15.403 + (−0.069) + (−11.032) + (+1)(−0.022) = 4.28 ± 0.35 eV. It becomes 4.28 + (−3.90) = 0.38 eV when F-rich and 4.28 + (−1.54) = 2.74 eV when F-poor.

##### Charge +1, another start, started with one Sb oxidised by two

VASP printed this energy after each step of the relaxation, in eV, and then these last iterations.

```
   1 F= -.82611881E+03 E0= -.82611881E+03  d E =-.334869E-24
   1 F= -.82761103E+03 E0= -.82761103E+03  d E =-.827611E+03
   2 F= -.82818446E+03 E0= -.82818446E+03  d E =-.828184E+03
   3 F= -.82860775E+03 E0= -.82860775E+03  d E =-.828608E+03
   4 F= -.82877349E+03 E0= -.82877349E+03  d E =-.828773E+03
   5 F= -.82886665E+03 E0= -.82886665E+03  d E =-.828867E+03
   6 F= -.82892367E+03 E0= -.82892367E+03  d E =-.828924E+03
   7 F= -.82896659E+03 E0= -.82896659E+03  d E =-.828967E+03
   8 F= -.82899413E+03 E0= -.82899413E+03  d E =-.828994E+03
   9 F= -.82901884E+03 E0= -.82901884E+03  d E =-.829019E+03
  10 F= -.82904191E+03 E0= -.82904191E+03  d E =-.829042E+03
  11 F= -.82905783E+03 E0= -.82905783E+03  d E =-.829058E+03
  12 F= -.82907360E+03 E0= -.82907360E+03  d E =-.829074E+03
  13 F= -.82908766E+03 E0= -.82908766E+03  d E =-.829088E+03
  14 F= -.82909673E+03 E0= -.82909673E+03  d E =-.829097E+03
  15 F= -.82911670E+03 E0= -.82911670E+03  d E =-.829117E+03
  16 F= -.82912969E+03 E0= -.82912969E+03  d E =-.829130E+03
  17 F= -.82913267E+03 E0= -.82913267E+03  d E =-.829133E+03
  18 F= -.82915678E+03 E0= -.82915678E+03  d E =-.829157E+03
  19 F= -.82916462E+03 E0= -.82916462E+03  d E =-.829165E+03
  20 F= -.82917591E+03 E0= -.82917591E+03  d E =-.829176E+03
  21 F= -.82917293E+03 E0= -.82917293E+03  d E =-.829173E+03
  22 F= -.82918935E+03 E0= -.82918935E+03  d E =-.829189E+03
  23 F= -.82919621E+03 E0= -.82919621E+03  d E =-.829196E+03
  24 F= -.82921416E+03 E0= -.82921416E+03  d E =-.829214E+03
  25 F= -.82923778E+03 E0= -.82923778E+03  d E =-.829238E+03
  26 F= -.82925990E+03 E0= -.82925990E+03  d E =-.829260E+03
  27 F= -.82929088E+03 E0= -.82929088E+03  d E =-.829291E+03
  28 F= -.82930539E+03 E0= -.82930539E+03  d E =-.829305E+03
  29 F= -.82931036E+03 E0= -.82931036E+03  d E =-.829310E+03
  30 F= -.82932607E+03 E0= -.82932607E+03  d E =-.829326E+03
  31 F= -.82933850E+03 E0= -.82933850E+03  d E =-.829338E+03
  32 F= -.82934993E+03 E0= -.82934993E+03  d E =-.829350E+03
  33 F= -.82935810E+03 E0= -.82935810E+03  d E =-.829358E+03
  34 F= -.82937543E+03 E0= -.82937543E+03  d E =-.829375E+03
  35 F= -.82938768E+03 E0= -.82938768E+03  d E =-.829388E+03
  36 F= -.82940214E+03 E0= -.82940214E+03  d E =-.829402E+03
  37 F= -.82941684E+03 E0= -.82941684E+03  d E =-.829417E+03
  38 F= -.82942541E+03 E0= -.82942541E+03  d E =-.829425E+03
  39 F= -.82943002E+03 E0= -.82943002E+03  d E =-.829430E+03
  40 F= -.82943787E+03 E0= -.82943787E+03  d E =-.829438E+03
  41 F= -.82944430E+03 E0= -.82944430E+03  d E =-.829444E+03
  42 F= -.82944939E+03 E0= -.82944939E+03  d E =-.829449E+03
  43 F= -.82945156E+03 E0= -.82945156E+03  d E =-.829452E+03
  44 F= -.82945621E+03 E0= -.82945621E+03  d E =-.829456E+03
  45 F= -.82945890E+03 E0= -.82945890E+03  d E =-.829459E+03
  46 F= -.82946126E+03 E0= -.82946126E+03  d E =-.829461E+03
   1 F= -.82946312E+03 E0= -.82946312E+03  d E =-.158115E-26

       N       E                     dE             d eps       ncg     rms          rms(c)
...
DAV:   6    -0.829463587123E+03    0.39717E-03   -0.10247E-02   624   0.304E-01    0.147E-01
DAV:   7    -0.829463779078E+03   -0.19195E-03   -0.22269E-03   744   0.161E-01    0.163E-01
DAV:   8    -0.829463190684E+03    0.58839E-03   -0.40952E-03   680   0.290E-01    0.894E-02
DAV:   9    -0.829463315534E+03   -0.12485E-03   -0.20358E-03   640   0.123E-01    0.111E-01
DAV:  10    -0.829463140849E+03    0.17468E-03   -0.29424E-04   352   0.701E-02    0.680E-02
DAV:  11    -0.829463117954E+03    0.22896E-04   -0.11595E-03   656   0.103E-01
   1 F= -.82946312E+03 E0= -.82946312E+03  d E =-.158115E-26

  free  energy   TOTEN  =      -829.46311795 eV
  energy  without entropy=     -829.46311795  energy(sigma->0) =     -829.46311795
```

It has 4 holes more than the nominal charges would give. It started from the atoms of charge −1, with that cation's neighbours drawn in. In 48 steps F fell by 3.34 eV, E0 ended at −829.4631 eV, and the largest force ended at 0.049 eV/Å. Its electrons are even in number, and this run had no unpaired spins. The relaxation and the second sampling of k took 38 min of wall time on 16 CPU cores.

Its atoms are F 1 to 63, Ga 64 to 68 and Sb 69 to 83. These are the relaxed atoms nearest to the defect, and any others that moved far.

| Atom | From the defect (Å) | Offset x, y, z (Å) | Moved (Å) |
|---|---|---|---|
| F8 | 1.31 | −1.02 −0.80 −0.19 | 0.72 |
| F21 | 1.98 | 1.16 1.49 0.61 | 0.33 |
| F3 | 2.51 | 1.58 −1.87 0.54 | 0.84 |
| F19 | 2.52 | −1.18 0.15 2.22 | 0.75 |
| F16 | 2.52 | 0.97 1.18 −2.00 | 1.28 |
| Sb82 | 2.90 | −1.52 2.08 −1.33 | 1.40 |
| Sb69 | 2.99 | −1.71 −1.94 −1.50 | 0.96 |
| F5 | 3.12 | −1.10 −0.72 −2.83 | 0.40 |
| F15 | 3.15 | 1.37 −0.09 2.83 | 0.32 |
| Ga64 | 3.27 | 2.38 1.24 1.87 | 0.43 |
| F9 | 3.31 | −0.09 −2.92 −1.56 | 0.39 |
| F20 | 3.69 | −1.64 2.84 1.68 | 0.28 |
| F63 | 3.70 | −3.47 0.94 0.88 | 0.32 |
| F58 | 3.72 | −3.37 −0.94 −1.26 | 1.03 |
| F40 | 3.75 | 3.55 −0.10 1.20 | 0.39 |
| Ga68 | 3.81 | −2.48 1.35 2.55 | 0.30 |
| F39 | 3.92 | −2.28 −3.18 −0.12 | 0.53 |
| Sb72 | 4.07 | 2.54 2.13 −2.36 | 0.33 |
| F29 | 4.09 | 3.67 −1.19 −1.35 | 0.73 |
| F59 | 4.09 | −2.80 1.46 −2.60 | 2.03 |
| F17 | 4.21 | 2.03 3.50 −1.18 | 0.68 |
| F12 | 4.26 | 1.33 2.97 2.75 | 0.41 |
| F10 | 4.37 | −2.98 3.15 −0.56 | 2.64 |
| Sb81 | 4.37 | 0.05 −0.31 4.36 | 0.32 |

VASP's levels round the last filled one were these, in eV.

```
 k-point     1 :       0.2300   -0.2300   -0.2500
  band No.  band energies     occupation
    285      -0.0007      2.00000
    286       0.0642      2.00000
    287       0.1616      2.00000
    288       0.2343      2.00000
    289       0.2744      2.00000
    290       0.5210      2.00000
    291       4.2254      0.00000
    292       4.3877      0.00000
    293       5.1345      0.00000
    294       5.2858      0.00000
    295       5.5121      0.00000
    296       5.6223      0.00000
```

The mean potential at the atoms differs from the perfect cell's so that +0.294 eV is added to each, and the perfect cell's highest filled level, 0.519 eV, is taken away. The shares are from VASP's projections on the atoms.

| Band | Level (eV) | Filling | Atoms spanned | Largest shares |
|---|---|---|---|---|
| 290 | 0.30 | 1.00 | 9.2 | Sb81 24%, F55 14%, F19 13% |
| 291 | 4.00 | 0.00 | 10.1 | Sb72 26%, Sb69 7%, F16 7% |
| 292 | 4.16 | 0.00 | 10.2 | Sb69 26%, Sb72 8%, F14 8% |
| 293 | 4.91 | 0.00 | 6.5 | Sb73 35%, Sb70 15%, F2 5% |
| 294 | 5.06 | 0.00 | 18.4 | Sb77 15%, Ga67 12%, Sb83 6% |

VASP's potentials at the atoms were these, in eV.

```
       1 -81.3613       2 -82.8060       3 -80.4862       4 -81.6312       5 -82.2296
       6 -80.5994       7 -82.3052       8 -81.7496       9 -81.9817      10 -81.4629
      11 -81.4909      12 -82.4067      13 -80.9335      14 -81.9128      15 -81.9935
      16 -82.1096      17 -82.0949      18 -81.6197      19 -80.4963      20 -81.9475
      21 -80.0630      22 -81.8777      23 -81.4371      24 -81.7338      25 -81.4060
      26 -82.6248      27 -81.2041      28 -81.6201      29 -81.7123      30 -81.3689
      31 -82.8358      32 -82.1476      33 -81.7957      34 -81.2445      35 -81.9693
      36 -82.2559      37 -81.9802      38 -81.5141      39 -82.6511      40 -81.9480
      41 -81.6982      42 -82.0343      43 -81.5074      44 -81.2604      45 -81.7025
      46 -82.1761      47 -81.7324      48 -81.6871      49 -81.4940      50 -81.6313
      51 -80.8524      52 -82.3449      53 -82.1005      54 -82.5106      55 -80.7353
      56 -81.8307      57 -82.3307      58 -82.6673      59 -80.8630      60 -82.2959
      61 -82.0199      62 -81.3451      63 -82.1642      64 -72.1794      65 -72.6869
      66 -72.4756      67 -72.9190      68 -72.2907      69 -97.7136      70 -97.2509
      71 -96.2760      72 -97.8672      73 -96.9472      74 -96.6197      75 -96.1540
      76 -96.5361      77 -96.8106      78 -96.6692      79 -96.1673      80 -96.3600
      81 -96.1270      82 -96.0475      83 -96.6668
```

The point-charge model gives +0.188 eV for the images. Beyond 5.23 Å the 38 far atoms' potentials differ from the model's by +0.369 V, with a scatter of 0.352 V. So E_corr = 0.188 − (+1)(0.369) = −0.180 eV.

E_defect − E_perfect = −829.4631 − (−845.8696) = 16.406 eV.

With the second sampling of k the same atoms gave this.

```
   1 F= -.82942136E+03 E0= -.82942136E+03  d E =-.689871E-14
```

There the difference is −829.4214 − (−845.8273) = 16.406 eV. The error bar is √(0.000² + 0.352² + 0.002²), which is rounded to 0.35 eV.

Against the pure elements, with E_F = 0, E_f = 16.406 + (−0.180) + (−11.032) + (+1)(−0.022) = 5.17 ± 0.35 eV. It becomes 5.17 + (−3.90) = 1.27 eV when F-rich and 5.17 + (−1.54) = 3.63 eV when F-poor. The first start shown for this charge has a formation energy lower by 0.893 eV, and that one counts.

##### Charge 0

VASP printed this energy after each step of the relaxation, in eV, and then these last iterations.

```
   1 F= -.82348866E+03 E0= -.82348629E+03  d E =-.475540E-02  mag=     1.0000
   1 F= -.82523770E+03 E0= -.82523225E+03  d E =-.825238E+03  mag=     1.0000
   2 F= -.82552735E+03 E0= -.82552205E+03  d E =-.825527E+03  mag=     1.0000
   3 F= -.82587183E+03 E0= -.82586704E+03  d E =-.825872E+03  mag=     1.0000
   4 F= -.82593262E+03 E0= -.82592816E+03  d E =-.825933E+03  mag=     1.0000
   5 F= -.82602954E+03 E0= -.82602636E+03  d E =-.826030E+03  mag=     1.0000
   6 F= -.82616786E+03 E0= -.82616786E+03  d E =-.826168E+03  mag=     1.0000
   7 F= -.82629585E+03 E0= -.82629585E+03  d E =-.826296E+03  mag=     1.0000
   8 F= -.82616962E+03 E0= -.82616962E+03  d E =-.826170E+03  mag=     1.0000
   9 F= -.82652597E+03 E0= -.82652597E+03  d E =-.826526E+03  mag=     1.0000
  10 F= -.82652651E+03 E0= -.82652651E+03  d E =-.826527E+03  mag=     1.0000
  11 F= -.82665052E+03 E0= -.82665052E+03  d E =-.826651E+03  mag=     1.0000
  12 F= -.82666634E+03 E0= -.82666634E+03  d E =-.826666E+03  mag=     1.0000
  13 F= -.82668739E+03 E0= -.82668739E+03  d E =-.826687E+03  mag=     1.0000
  14 F= -.82669937E+03 E0= -.82669937E+03  d E =-.826699E+03  mag=     1.0000
  15 F= -.82670893E+03 E0= -.82670893E+03  d E =-.826709E+03  mag=     1.0000
  16 F= -.82671597E+03 E0= -.82671597E+03  d E =-.826716E+03  mag=     1.0000
  17 F= -.82672217E+03 E0= -.82672217E+03  d E =-.826722E+03  mag=     1.0000
  18 F= -.82672657E+03 E0= -.82672657E+03  d E =-.826727E+03  mag=     1.0000
  19 F= -.82673193E+03 E0= -.82673193E+03  d E =-.826732E+03  mag=     1.0000
   1 F= -.82673308E+03 E0= -.82673308E+03  d E =-.320104E-17  mag=     1.0000

       N       E                     dE             d eps       ncg     rms          rms(c)
DAV:   1    -0.826733078119E+03   -0.82673E+03   -0.92310E-05   780   0.291E-02    0.536E-03
DAV:   2    -0.826733080129E+03   -0.20095E-05   -0.11982E-05   780   0.112E-02    0.626E-03
DAV:   3    -0.826733081541E+03   -0.14122E-05   -0.39163E-06   720   0.640E-03    0.792E-03
DAV:   4    -0.826733079902E+03    0.16391E-05   -0.19728E-06   720   0.983E-03
   1 F= -.82673308E+03 E0= -.82673308E+03  d E =-.320104E-17  mag=     1.0000

  free  energy   TOTEN  =      -826.73307990 eV
  energy  without entropy=     -826.73307990  energy(sigma->0) =     -826.73307990
```

It has 3 holes more than the nominal charges would give. It started from PET-MAD's structure, with the bonds round one or two ions bent to hold the extra charge, slightly shaken. In 21 steps F fell by 3.24 eV, E0 ended at −826.7331 eV, and the largest force ended at 0.066 eV/Å. The cell's moment is 1.00 μB. The relaxation and the second sampling of k took 23 min of wall time on 60 CPU cores.

Its atoms are F 1 to 63, Ga 64 to 68 and Sb 69 to 83. These are the relaxed atoms nearest to the defect, and any others that moved far or hold much spin, with the moments that VASP found in their spheres.

| Atom | From the defect (Å) | Offset x, y, z (Å) | Moved (Å) | Moment (μB) |
|---|---|---|---|---|
| F8 | 1.61 | −1.25 −0.09 −1.01 | 1.17 | 0.00 |
| F21 | 2.21 | 1.61 1.46 0.40 | 0.67 | 0.00 |
| F3 | 2.30 | 1.11 −1.74 1.01 | 0.38 | 0.00 |
| F10 | 2.45 | −0.08 2.25 −0.97 | 1.24 | 0.00 |
| F16 | 2.57 | 1.52 0.36 −2.04 | 0.77 | 0.00 |
| F19 | 2.65 | −1.29 −0.05 2.32 | 0.84 | 0.12 |
| F9 | 2.89 | −0.06 −2.35 −1.68 | 0.73 | 0.00 |
| F15 | 3.05 | 1.16 0.32 2.80 | 0.55 | 0.03 |
| Sb69 | 3.21 | −1.86 −1.76 −1.95 | 0.73 | 0.00 |
| Sb72 | 3.25 | 1.99 2.08 −1.52 | 1.17 | 0.00 |
| Sb82 | 3.43 | −1.75 2.03 −2.13 | 0.58 | 0.00 |
| F29 | 3.57 | 3.30 −1.22 −0.55 | 0.13 | 0.00 |
| F20 | 3.58 | −1.48 2.75 1.75 | 0.31 | 0.00 |
| Ga64 | 3.60 | 2.46 1.54 2.13 | 0.26 | 0.01 |
| F39 | 3.66 | −1.79 −3.17 0.31 | 0.96 | 0.00 |
| F5 | 3.77 | −1.28 −0.59 −3.49 | 0.43 | 0.00 |
| F58 | 4.01 | −3.66 0.29 −1.62 | 0.34 | 0.00 |
| F59 | 4.01 | −2.71 2.87 −0.72 | 0.64 | 0.00 |
| F12 | 4.21 | 1.31 2.97 2.67 | 0.49 | 0.00 |
| F7 | 4.21 | 0.97 2.76 −3.03 | 1.60 | 0.00 |
| Sb81 | 4.31 | −0.13 −0.17 4.30 | 0.45 | 0.33 |
| F17 | 4.39 | 2.11 3.78 −0.67 | 1.12 | 0.00 |
| F6 | 4.71 | −1.49 1.43 4.23 | 0.47 | 0.07 |
| F41 | 4.81 | 3.50 2.99 1.40 | 0.34 | 0.00 |
| F55 | 5.17 | 1.27 −1.39 4.81 | 0.73 | 0.14 |

VASP's levels round the last filled one were these, in eV.

```
 spin component 1
 k-point     1 :       0.2300   -0.2300   -0.2500
  band No.  band energies     occupation
    286       0.1053      1.00000
    287       0.2105      1.00000
    288       0.2732      1.00000
    289       0.5464      1.00000
    290       0.5920      1.00000
    291       0.7529      1.00000
    292       3.6730      0.00000
    293       5.0644      0.00000
    294       5.4946      0.00000
    295       5.6422      0.00000
    296       5.7857      0.00000
    297       5.8964      0.00000
 spin component 2
 k-point     1 :       0.2300   -0.2300   -0.2500
  band No.  band energies     occupation
    285       0.0671      1.00000
    286       0.1137      1.00000
    287       0.2338      1.00000
    288       0.2822      1.00000
    289       0.5508      1.00000
    290       0.6081      1.00000
    291       1.8690      0.00000
    292       3.6770      0.00000
    293       5.0670      0.00000
    294       5.5038      0.00000
    295       5.6491      0.00000
    296       5.8000      0.00000
```

The mean potential at the atoms differs from the perfect cell's so that +0.241 eV is added to each, and the perfect cell's highest filled level, 0.519 eV, is taken away. The shares are from VASP's projections on the atoms.

| Spin | Band | Level (eV) | Filling | Atoms spanned | Largest shares |
|---|---|---|---|---|---|
| up | 289 | 0.27 | 1.00 | 7.8 | Sb75 27%, F3 19%, F62 11% |
| up | 290 | 0.31 | 1.00 | 11.8 | Sb76 22%, F48 10%, F34 8% |
| up | 291 | 0.47 | 1.00 | 6.7 | Sb81 31%, F55 13%, F19 12% |
| up | 292 | 3.39 | 0.00 | 5.7 | Sb72 38%, F16 9%, F17 8% |
| up | 293 | 4.79 | 0.00 | 5.3 | Sb70 36%, Sb73 22%, F17 5% |
| down | 289 | 0.27 | 1.00 | 6.2 | Sb75 30%, F3 21%, F62 13% |
| down | 290 | 0.33 | 1.00 | 10.4 | Sb76 24%, F48 10%, F34 10% |
| down | 291 | 1.59 | 0.00 | 4.6 | Sb81 40%, F55 15%, F19 13% |
| down | 292 | 3.40 | 0.00 | 5.7 | Sb72 38%, F16 9%, F17 8% |
| down | 293 | 4.79 | 0.00 | 5.3 | Sb70 36%, Sb73 22%, F17 5% |

E_defect − E_perfect = −826.7331 − (−845.8696) = 19.137 eV.

With the second sampling of k the same atoms gave this.

```
   1 F= -.82669142E+03 E0= -.82669142E+03  d E =-.378644E-13  mag=     1.0000
```

There the difference is −826.6914 − (−845.8273) = 19.136 eV. The error bar is √(0.001² + 0.003²), which is rounded to 0.01 eV.

Against the pure elements, with E_F = 0, E_f = 19.137 + (−11.032) = 8.10 ± 0.01 eV. It becomes 8.10 + (−3.90) = 4.21 eV when F-rich and 8.10 + (−1.54) = 6.57 eV when F-poor.

##### Charge −1, started with one Sb oxidised by two

VASP printed this energy after each step of the relaxation, in eV, and then these last iterations.

```
   1 F= -.82263962E+03 E0= -.82263962E+03  d E =-.279549E-41
   1 F= -.82440464E+03 E0= -.82440464E+03  d E =-.824405E+03
   2 F= -.82465377E+03 E0= -.82465377E+03  d E =-.824654E+03
   3 F= -.82508342E+03 E0= -.82508342E+03  d E =-.825083E+03
   4 F= -.82517091E+03 E0= -.82517091E+03  d E =-.825171E+03
   5 F= -.82528527E+03 E0= -.82528527E+03  d E =-.825285E+03
   6 F= -.82534131E+03 E0= -.82534131E+03  d E =-.825341E+03
   7 F= -.82539038E+03 E0= -.82539038E+03  d E =-.825390E+03
   8 F= -.82542634E+03 E0= -.82542634E+03  d E =-.825426E+03
   9 F= -.82545795E+03 E0= -.82545795E+03  d E =-.825458E+03
  10 F= -.82547999E+03 E0= -.82547999E+03  d E =-.825480E+03
  11 F= -.82549659E+03 E0= -.82549659E+03  d E =-.825497E+03
  12 F= -.82550470E+03 E0= -.82550470E+03  d E =-.825505E+03
  13 F= -.82551664E+03 E0= -.82551664E+03  d E =-.825517E+03
  14 F= -.82552904E+03 E0= -.82552904E+03  d E =-.825529E+03
  15 F= -.82553859E+03 E0= -.82553859E+03  d E =-.825539E+03
  16 F= -.82554840E+03 E0= -.82554840E+03  d E =-.825548E+03
  17 F= -.82556067E+03 E0= -.82556067E+03  d E =-.825561E+03
  18 F= -.82557384E+03 E0= -.82557384E+03  d E =-.825574E+03
  19 F= -.82559125E+03 E0= -.82559125E+03  d E =-.825591E+03
  20 F= -.82560168E+03 E0= -.82560168E+03  d E =-.825602E+03
  21 F= -.82557967E+03 E0= -.82557967E+03  d E =-.825580E+03
  22 F= -.82561327E+03 E0= -.82561327E+03  d E =-.825613E+03
  23 F= -.82562711E+03 E0= -.82562711E+03  d E =-.825627E+03
  24 F= -.82562101E+03 E0= -.82562101E+03  d E =-.825621E+03
  25 F= -.82563278E+03 E0= -.82563278E+03  d E =-.825633E+03
  26 F= -.82563703E+03 E0= -.82563703E+03  d E =-.825637E+03
  27 F= -.82564354E+03 E0= -.82564354E+03  d E =-.825644E+03
  28 F= -.82564576E+03 E0= -.82564576E+03  d E =-.825646E+03
  29 F= -.82564880E+03 E0= -.82564880E+03  d E =-.825649E+03
  30 F= -.82564973E+03 E0= -.82564973E+03  d E =-.825650E+03
  31 F= -.82565256E+03 E0= -.82565256E+03  d E =-.825653E+03
   1 F= -.82565457E+03 E0= -.82565457E+03  d E =-.945274E-14

       N       E                     dE             d eps       ncg     rms          rms(c)
...
DAV:   5    -0.825655896930E+03    0.46845E-02   -0.52387E-02   832   0.756E-01    0.367E-01
DAV:   6    -0.825655383758E+03    0.51317E-03   -0.13708E-02   640   0.313E-01    0.209E-01
DAV:   7    -0.825655211216E+03    0.17254E-03   -0.28140E-03   744   0.231E-01    0.158E-01
DAV:   8    -0.825654619182E+03    0.59203E-03   -0.74678E-03   800   0.429E-01    0.110E-01
DAV:   9    -0.825654697868E+03   -0.78686E-04   -0.21340E-03   632   0.113E-01    0.124E-01
DAV:  10    -0.825654573918E+03    0.12395E-03   -0.28607E-04   360   0.597E-02
   1 F= -.82565457E+03 E0= -.82565457E+03  d E =-.945274E-14

  free  energy   TOTEN  =      -825.65457392 eV
  energy  without entropy=     -825.65457392  energy(sigma->0) =     -825.65457392
```

It has 2 holes more than the nominal charges would give. It started from the atoms of charge −2, with that cation's neighbours drawn in. In 33 steps F fell by 3.01 eV, E0 ended at −825.6546 eV, and the largest force ended at 0.121 eV/Å. Its electrons are even in number, and this run had no unpaired spins. The relaxation and the second sampling of k took 35 min of wall time on 16 CPU cores.

Its atoms are F 1 to 63, Ga 64 to 68 and Sb 69 to 83. These are the relaxed atoms nearest to the defect, and any others that moved far.

| Atom | From the defect (Å) | Offset x, y, z (Å) | Moved (Å) |
|---|---|---|---|
| F8 | 1.63 | −1.19 −0.79 −0.79 | 0.45 |
| F21 | 2.09 | 1.28 1.51 0.68 | 0.37 |
| F3 | 2.28 | 1.32 −1.77 0.57 | 0.56 |
| F16 | 2.43 | 0.80 1.35 −1.85 | 1.44 |
| F19 | 2.44 | −1.31 0.01 2.05 | 0.59 |
| F10 | 2.79 | −1.66 2.20 −0.45 | 1.12 |
| F15 | 3.31 | 1.32 0.07 3.04 | 0.15 |
| Ga64 | 3.42 | 2.35 1.37 2.07 | 0.23 |
| Sb69 | 3.43 | −1.78 −2.13 −2.02 | 0.41 |
| Sb82 | 3.46 | −1.94 1.74 −2.28 | 0.37 |
| F9 | 3.46 | −0.08 −3.01 −1.71 | 0.22 |
| F5 | 3.47 | −0.79 −0.86 −3.27 | 0.34 |
| Ga68 | 3.74 | −2.45 1.31 2.50 | 0.23 |
| F20 | 3.80 | −1.45 2.91 1.95 | 0.51 |
| F29 | 3.90 | 3.57 −1.07 −1.17 | 0.58 |
| F39 | 3.91 | −2.06 −3.32 0.19 | 0.68 |
| Sb72 | 3.97 | 2.43 2.18 −2.25 | 0.43 |
| F17 | 4.29 | 2.09 3.59 −1.04 | 0.82 |
| F12 | 4.32 | 1.28 2.94 2.89 | 0.32 |
| F26 | 4.39 | 2.85 0.64 −3.28 | 1.62 |
| Sb74 | 4.49 | 2.69 −2.91 −2.11 | 0.53 |
| F6 | 4.70 | −1.61 1.42 4.19 | 0.48 |
| F18 | 4.81 | −0.74 4.75 −0.17 | 0.32 |
| F59 | 4.97 | −3.63 2.61 −2.18 | 1.12 |

VASP's levels round the last filled one were these, in eV.

```
 k-point     1 :       0.2300   -0.2300   -0.2500
  band No.  band energies     occupation
    286       0.0778      2.00000
    287       0.1164      2.00000
    288       0.2334      2.00000
    289       0.2719      2.00000
    290       0.3784      2.00000
    291       0.4862      2.00000
    292       4.0168      0.00000
    293       5.1780      0.00000
    294       5.4641      0.00000
    295       5.5851      0.00000
    296       5.6899      0.00000
    297       5.7707      0.00000
```

The mean potential at the atoms differs from the perfect cell's so that +0.193 eV is added to each, and the perfect cell's highest filled level, 0.519 eV, is taken away. The shares are from VASP's projections on the atoms.

| Band | Level (eV) | Filling | Atoms spanned | Largest shares |
|---|---|---|---|---|
| 291 | 0.16 | 1.00 | 8.1 | Sb81 28%, F55 13%, F19 11% |
| 292 | 3.69 | 0.00 | 6.3 | Sb72 35%, F16 10%, F32 8% |
| 293 | 4.85 | 0.00 | 6.2 | Sb73 30%, Sb70 25%, F2 5% |

VASP's potentials at the atoms were these, in eV.

```
       1 -81.2624       2 -82.7156       3 -80.6583       4 -81.7438       5 -82.1039
       6 -81.0046       7 -82.5710       8 -80.6898       9 -81.3659      10 -81.0257
      11 -81.2185      12 -82.0408      13 -81.1930      14 -81.3211      15 -81.9827
      16 -82.2062      17 -82.5296      18 -81.6185      19 -80.0524      20 -81.8611
      21 -79.8820      22 -81.5979      23 -81.5197      24 -81.6140      25 -81.5559
      26 -82.4836      27 -81.0246      28 -81.5086      29 -81.6887      30 -81.3562
      31 -82.8026      32 -82.3329      33 -81.8085      34 -81.2393      35 -82.0265
      36 -81.9398      37 -81.9546      38 -81.4594      39 -82.1072      40 -81.9233
      41 -81.8952      42 -82.0971      43 -81.4362      44 -81.4363      45 -81.5758
      46 -81.7991      47 -81.9596      48 -81.6210      49 -81.7260      50 -81.6894
      51 -81.1916      52 -82.1773      53 -82.1623      54 -81.6217      55 -80.8506
      56 -81.8959      57 -82.2532      58 -80.9580      59 -80.8652      60 -82.4978
      61 -81.8709      62 -81.3365      63 -81.7289      64 -72.0898      65 -72.7496
      66 -72.4347      67 -72.4401      68 -72.1093      69 -96.1779      70 -97.0878
      71 -96.2524      72 -98.1090      73 -97.0211      74 -96.6676      75 -96.3168
      76 -96.4780      77 -96.7559      78 -96.2455      79 -96.4397      80 -96.5149
      81 -96.2268      82 -95.8766      83 -96.6757
```

Sb72, 4.0 Å away, lies 1.7 V from the far atoms' median. So the alignment leaves out F32.

The point-charge model gives +0.188 eV for the images. Beyond 5.23 Å the 39 remaining far atoms' potentials differ from the model's by +0.166 V, with a scatter of 0.292 V. So E_corr = 0.188 − (−1)(0.166) = +0.354 eV.

E_defect − E_perfect = −825.6546 − (−845.8696) = 20.215 eV.

With the second sampling of k the same atoms gave this.

```
   1 F= -.82561267E+03 E0= -.82561267E+03  d E =-.277761E-22
```

There the difference is −825.6127 − (−845.8273) = 20.215 eV. The error bar is √(0.000² + 0.292² + 0.006²), which is rounded to 0.29 eV.

Against the pure elements, with E_F = 0, E_f = 20.215 + (0.354) + (−11.032) + (−1)(−0.022) = 9.56 ± 0.29 eV. It becomes 9.56 + (−3.90) = 5.66 eV when F-rich and 9.56 + (−1.54) = 8.02 eV when F-poor.

##### Charge −1, another start

VASP printed this energy after each step of the relaxation, in eV, and then these last iterations.

```
   1 F= -.81914389E+03 E0= -.81914208E+03  d E =-.361082E-02  mag=     2.0000
   1 F= -.82042830E+03 E0= -.82042486E+03  d E =-.820428E+03  mag=     2.0000
   2 F= -.82147387E+03 E0= -.82147333E+03  d E =-.821474E+03  mag=     2.0000
   3 F= -.82220479E+03 E0= -.82220392E+03  d E =-.822205E+03  mag=     2.0000
   4 F= -.82271312E+03 E0= -.82271062E+03  d E =-.822713E+03  mag=     2.0000
   5 F= -.82318838E+03 E0= -.82318838E+03  d E =-.823188E+03  mag=     2.0000
   6 F= -.82339267E+03 E0= -.82339267E+03  d E =-.823393E+03  mag=     2.0000
   7 F= -.82340731E+03 E0= -.82340731E+03  d E =-.823407E+03  mag=     2.0000
   8 F= -.82351692E+03 E0= -.82351692E+03  d E =-.823517E+03  mag=     2.0000
   9 F= -.82360147E+03 E0= -.82360147E+03  d E =-.823601E+03  mag=     2.0000
  10 F= -.82364768E+03 E0= -.82364768E+03  d E =-.823648E+03  mag=     2.0000
  11 F= -.82365330E+03 E0= -.82365330E+03  d E =-.823653E+03  mag=     2.0000
  12 F= -.82369206E+03 E0= -.82369206E+03  d E =-.823692E+03  mag=     2.0000
  13 F= -.82370396E+03 E0= -.82370396E+03  d E =-.823704E+03  mag=     2.0000
  14 F= -.82371981E+03 E0= -.82371981E+03  d E =-.823720E+03  mag=     2.0000
  15 F= -.82373395E+03 E0= -.82373395E+03  d E =-.823734E+03  mag=     2.0000
  16 F= -.82374788E+03 E0= -.82374788E+03  d E =-.823748E+03  mag=     2.0000
  17 F= -.82376358E+03 E0= -.82376358E+03  d E =-.823764E+03  mag=     2.0000
  18 F= -.82377312E+03 E0= -.82377312E+03  d E =-.823773E+03  mag=     2.0000
  19 F= -.82378093E+03 E0= -.82378093E+03  d E =-.823781E+03  mag=     2.0000
  20 F= -.82378548E+03 E0= -.82378548E+03  d E =-.823785E+03  mag=     2.0000
  21 F= -.82378848E+03 E0= -.82378848E+03  d E =-.823788E+03  mag=     2.0000
   1 F= -.82379005E+03 E0= -.82379005E+03  d E =-.211869E-37  mag=     2.0000

       N       E                     dE             d eps       ncg     rms          rms(c)
DAV:   1    -0.823790044777E+03   -0.82379E+03   -0.64599E-05   780   0.217E-02    0.359E-03
DAV:   2    -0.823790045144E+03   -0.36697E-06   -0.63940E-06   750   0.826E-03    0.401E-03
DAV:   3    -0.823790045232E+03   -0.87231E-07   -0.19638E-06   720   0.440E-03    0.481E-03
DAV:   4    -0.823790045289E+03   -0.57342E-07   -0.86169E-07   720   0.524E-03
   1 F= -.82379005E+03 E0= -.82379005E+03  d E =-.211869E-37  mag=     2.0000

  free  energy   TOTEN  =      -823.79004529 eV
  energy  without entropy=     -823.79004529  energy(sigma->0) =     -823.79004529
```

It has 2 holes more than the nominal charges would give. It started from the perfect crystal's positions, with the bonds round one or two ions bent to hold the extra charge, slightly shaken. In 23 steps F fell by 4.65 eV, E0 ended at −823.7900 eV, and the largest force ended at 0.072 eV/Å. The cell's moment is 2.00 μB. The relaxation and the second sampling of k took 36 min of wall time on 60 CPU cores.

Its atoms are F 1 to 63, Ga 64 to 68 and Sb 69 to 83. These are the relaxed atoms nearest to the defect, and any others that moved far or hold much spin, with the moments that VASP found in their spheres.

| Atom | From the defect (Å) | Offset x, y, z (Å) | Moved (Å) | Moment (μB) |
|---|---|---|---|---|
| F8 | 1.92 | −1.47 −1.18 −0.36 | 0.33 | 0.12 |
| F10 | 2.05 | −0.94 1.49 −1.05 | 0.15 | 0.00 |
| F21 | 2.09 | 1.36 1.44 0.69 | 0.32 | 0.00 |
| F16 | 2.28 | 1.34 0.16 −1.84 | 0.42 | 0.19 |
| F3 | 2.30 | 1.18 −1.72 0.96 | 0.45 | 0.00 |
| F19 | 2.37 | −1.13 0.19 2.07 | 0.57 | 0.00 |
| F5 | 3.34 | −1.20 −0.63 −3.05 | 0.21 | 0.06 |
| F9 | 3.38 | −0.20 −2.88 −1.76 | 0.19 | 0.03 |
| F15 | 3.44 | 1.41 0.06 3.13 | 0.10 | 0.00 |
| Sb69 | 3.45 | −1.93 −2.10 −1.95 | 0.43 | 0.34 |
| Ga64 | 3.49 | 2.36 1.42 2.14 | 0.15 | 0.00 |
| F29 | 3.65 | 3.37 −1.23 −0.65 | 0.07 | 0.00 |
| F20 | 3.65 | −1.59 2.90 1.55 | 0.10 | 0.00 |
| Ga68 | 3.69 | −2.41 1.41 2.42 | 0.14 | 0.00 |
| Sb72 | 3.79 | 2.42 1.65 −2.40 | 0.27 | 0.30 |
| F59 | 4.49 | −2.97 3.21 −1.00 | 0.36 | 0.00 |
| F6 | 4.71 | −1.61 1.69 4.09 | 0.43 | 0.00 |
| F23 | 4.91 | 2.46 −3.50 2.41 | 0.37 | 0.00 |
| F14 | 5.21 | −1.79 −3.18 −3.72 | 0.74 | 0.12 |
| F32 | 5.64 | 3.91 2.81 −2.93 | 0.50 | 0.16 |
| F25 | 6.77 | 4.58 −3.12 3.90 | 0.48 | 0.00 |

VASP's levels round the last filled one were these, in eV.

```
 spin component 1
 k-point     1 :       0.2300   -0.2300   -0.2500
  band No.  band energies     occupation
    287       0.1335      1.00000
    288       0.2125      1.00000
    289       0.3957      1.00000
    290       0.4226      1.00000
    291       0.4487      1.00000
    292       0.8300      1.00000
    293       5.4781      0.00000
    294       5.6376      0.00000
    295       5.6641      0.00000
    296       5.7493      0.00000
    297       5.8874      0.00000
    298       5.9323      0.00000
 spin component 2
 k-point     1 :       0.2300   -0.2300   -0.2500
  band No.  band energies     occupation
    285      -0.0413      1.00000
    286       0.0801      1.00000
    287       0.1477      1.00000
    288       0.2347      1.00000
    289       0.4212      1.00000
    290       0.4562      1.00000
    291       1.6742      0.00000
    292       1.9073      0.00000
    293       5.5081      0.00000
    294       5.6624      0.00000
    295       5.7063      0.00000
    296       5.8010      0.00000
```

The mean potential at the atoms differs from the perfect cell's so that +0.197 eV is added to each, and the perfect cell's highest filled level, 0.519 eV, is taken away. The shares are from VASP's projections on the atoms.

| Spin | Band | Level (eV) | Filling | Atoms spanned | Largest shares |
|---|---|---|---|---|---|
| up | 290 | 0.10 | 1.00 | 11.7 | Sb75 21%, F3 14%, F62 8% |
| up | 291 | 0.13 | 1.00 | 9.6 | Sb81 24%, F19 15%, F55 10% |
| up | 292 | 0.51 | 1.00 | 6.3 | Sb69 34%, F14 12%, F8 11% |
| up | 293 | 5.16 | 0.00 | 22.7 | Sb71 12%, Ga67 9%, Ga66 9% |
| down | 290 | 0.13 | 1.00 | 7.8 | Sb81 27%, F19 17%, F55 11% |
| down | 291 | 1.35 | 0.00 | 4.4 | Sb72 38%, F16 21%, F32 18% |
| down | 292 | 1.59 | 0.00 | 4.8 | Sb69 40%, F8 13%, F14 12% |

VASP's potentials at the atoms were these, in eV.

```
       1 -81.8752       2 -81.5700       3 -80.4166       4 -81.7452       5 -82.3258
       6 -80.8979       7 -81.9135       8 -81.0586       9 -81.5412      10 -80.8044
      11 -81.5941      12 -81.8442      13 -81.3467      14 -81.8149      15 -82.0324
      16 -81.8326      17 -81.9781      18 -81.8073      19 -80.0520      20 -81.9877
      21 -79.6572      22 -81.4860      23 -81.3308      24 -81.8061      25 -81.6623
      26 -82.2506      27 -81.3687      28 -81.9719      29 -82.0993      30 -81.4025
      31 -82.7405      32 -82.0336      33 -81.9904      34 -81.3005      35 -81.8150
      36 -82.3609      37 -81.1151      38 -81.4438      39 -82.5181      40 -81.8770
      41 -81.7652      42 -82.0799      43 -81.3835      44 -81.4945      45 -81.8668
      46 -81.8455      47 -81.9239      48 -81.4468      49 -81.6206      50 -81.9133
      51 -81.3813      52 -82.1253      53 -81.6837      54 -82.0080      55 -80.8483
      56 -82.0392      57 -82.1500      58 -81.2929      59 -81.5484      60 -81.7062
      61 -81.9831      62 -81.0946      63 -81.9530      64 -72.0278      65 -72.6206
      66 -72.4784      67 -72.6393      68 -72.1814      69 -97.1420      70 -96.7847
      71 -96.6454      72 -97.5072      73 -96.6744      74 -96.6434      75 -95.9585
      76 -96.3534      77 -96.5590      78 -96.7534      79 -96.4630      80 -96.5460
      81 -96.2027      82 -96.1366      83 -96.5368
```

The point-charge model gives +0.188 eV for the images. Beyond 5.23 Å the 40 far atoms' potentials differ from the model's by +0.200 V, with a scatter of 0.201 V. So E_corr = 0.188 − (−1)(0.200) = +0.388 eV.

E_defect − E_perfect = −823.7900 − (−845.8696) = 22.080 eV.

With the second sampling of k the same atoms gave this.

```
   1 F= -.82374881E+03 E0= -.82374881E+03  d E =-.386630E-14  mag=     2.0000
```

There the difference is −823.7488 − (−845.8273) = 22.079 eV. The error bar is √(0.001² + 0.201² + 0.002²), which is rounded to 0.20 eV.

Against the pure elements, with E_F = 0, E_f = 22.080 + (0.388) + (−11.032) + (−1)(−0.022) = 11.46 ± 0.20 eV. It becomes 11.46 + (−3.90) = 7.56 eV when F-rich and 11.46 + (−1.54) = 9.92 eV when F-poor. The first start shown for this charge has a formation energy lower by 1.899 eV, and that one counts.

##### Charge −2

VASP printed this energy after each step of the relaxation, in eV, and then these last iterations.

```
   1 F= -.81821253E+03 E0= -.81821102E+03  d E =-.302947E-02  mag=     1.0000
   1 F= -.82038475E+03 E0= -.82038444E+03  d E =-.820385E+03  mag=     0.9999
   2 F= -.82163209E+03 E0= -.82163209E+03  d E =-.821632E+03  mag=     1.0000
   3 F= -.82196000E+03 E0= -.82196000E+03  d E =-.821960E+03  mag=     1.0000
   4 F= -.82189072E+03 E0= -.82189072E+03  d E =-.821891E+03  mag=     1.0000
   5 F= -.82253381E+03 E0= -.82253381E+03  d E =-.822534E+03  mag=     1.0000
   6 F= -.82250664E+03 E0= -.82250664E+03  d E =-.822507E+03  mag=     1.0000
   7 F= -.82272000E+03 E0= -.82272000E+03  d E =-.822720E+03  mag=     1.0000
   8 F= -.82280083E+03 E0= -.82280083E+03  d E =-.822801E+03  mag=     1.0000
   9 F= -.82282551E+03 E0= -.82282551E+03  d E =-.822826E+03  mag=     1.0000
  10 F= -.82283819E+03 E0= -.82283819E+03  d E =-.822838E+03  mag=     1.0000
  11 F= -.82286825E+03 E0= -.82286825E+03  d E =-.822868E+03  mag=     1.0000
  12 F= -.82287692E+03 E0= -.82287692E+03  d E =-.822877E+03  mag=     1.0000
  13 F= -.82288323E+03 E0= -.82288323E+03  d E =-.822883E+03  mag=     1.0000
  14 F= -.82288594E+03 E0= -.82288594E+03  d E =-.822886E+03  mag=     1.0000
  15 F= -.82288855E+03 E0= -.82288855E+03  d E =-.822889E+03  mag=     1.0000
  16 F= -.82289108E+03 E0= -.82289108E+03  d E =-.822891E+03  mag=     1.0000
  17 F= -.82289190E+03 E0= -.82289190E+03  d E =-.822892E+03  mag=     1.0000
  18 F= -.82289280E+03 E0= -.82289280E+03  d E =-.822893E+03  mag=     1.0000
   1 F= -.82289410E+03 E0= -.82289410E+03  d E =-.110705E-37  mag=     1.0000

       N       E                     dE             d eps       ncg     rms          rms(c)
DAV:   1    -0.822894094377E+03   -0.82289E+03   -0.18495E-04   870   0.456E-02    0.644E-03
DAV:   2    -0.822894095716E+03   -0.13386E-05   -0.28426E-05   750   0.185E-02    0.679E-03
DAV:   3    -0.822894096693E+03   -0.97702E-06   -0.82971E-06   720   0.856E-03    0.797E-03
DAV:   4    -0.822894096488E+03    0.20525E-06   -0.29709E-06   720   0.657E-03
   1 F= -.82289410E+03 E0= -.82289410E+03  d E =-.110705E-37  mag=     1.0000

  free  energy   TOTEN  =      -822.89409649 eV
  energy  without entropy=     -822.89409649  energy(sigma->0) =     -822.89409649
```

It has 1 hole more than the nominal charges would give. It started from the perfect crystal's positions, with the bonds round one or two ions bent to hold the extra charge, slightly shaken. In 20 steps F fell by 4.68 eV, E0 ended at −822.8941 eV, and the largest force ended at 0.041 eV/Å. The cell's moment is 1.00 μB. The relaxation and the second sampling of k took 31 min of wall time on 60 CPU cores.

Its atoms are F 1 to 63, Ga 64 to 68 and Sb 69 to 83. These are the relaxed atoms nearest to the defect, and any others that moved far or hold much spin, with the moments that VASP found in their spheres.

| Atom | From the defect (Å) | Offset x, y, z (Å) | Moved (Å) | Moment (μB) |
|---|---|---|---|---|
| F8 | 1.92 | −1.45 −1.09 −0.61 | 0.10 | 0.00 |
| F10 | 2.06 | −0.95 1.59 −0.90 | 0.18 | 0.00 |
| F3 | 2.20 | 1.06 −1.72 0.86 | 0.31 | 0.00 |
| F21 | 2.21 | 1.39 1.54 0.76 | 0.42 | 0.00 |
| F19 | 2.33 | −1.18 0.10 2.01 | 0.50 | 0.00 |
| F16 | 2.43 | 1.34 0.46 −1.98 | 0.71 | 0.19 |
| F15 | 3.39 | 1.32 0.05 3.12 | 0.07 | 0.00 |
| F29 | 3.48 | 3.25 −1.07 −0.62 | 0.15 | 0.00 |
| F5 | 3.48 | −1.08 −0.69 −3.23 | 0.09 | 0.00 |
| F9 | 3.52 | −0.19 −2.96 −1.88 | 0.05 | 0.00 |
| Ga64 | 3.54 | 2.31 1.46 2.25 | 0.08 | 0.00 |
| Sb69 | 3.60 | −1.96 −2.20 −2.07 | 0.27 | 0.00 |
| F20 | 3.63 | −1.54 2.90 1.55 | 0.09 | 0.00 |
| Ga68 | 3.64 | −2.39 1.37 2.38 | 0.09 | 0.00 |
| Sb72 | 4.02 | 2.55 1.89 −2.47 | 0.06 | 0.31 |
| F6 | 4.61 | −1.52 1.63 4.03 | 0.30 | 0.00 |
| F41 | 4.83 | 3.36 3.04 1.69 | 0.34 | 0.00 |
| F32 | 5.86 | 3.96 3.19 −2.90 | 0.16 | 0.16 |

VASP's levels round the last filled one were these, in eV.

```
 spin component 1
 k-point     1 :       0.2300   -0.2300   -0.2500
  band No.  band energies     occupation
    287       0.2277      1.00000
    288       0.2849      1.00000
    289       0.3269      1.00000
    290       0.3500      1.00000
    291       0.4008      1.00000
    292       0.4716      1.00000
    293       5.5565      0.00000
    294       5.5907      0.00000
    295       5.6799      0.00000
    296       5.7641      0.00000
    297       5.8848      0.00000
    298       6.0150      0.00000
 spin component 2
 k-point     1 :       0.2300   -0.2300   -0.2500
  band No.  band energies     occupation
    286       0.1162      1.00000
    287       0.2368      1.00000
    288       0.2897      1.00000
    289       0.3325      1.00000
    290       0.3940      1.00000
    291       0.4630      1.00000
    292       1.6276      0.00000
    293       5.5889      0.00000
    294       5.6270      0.00000
    295       5.7111      0.00000
    296       5.8076      0.00000
    297       5.8996      0.00000
```

The mean potential at the atoms differs from the perfect cell's so that +0.154 eV is added to each, and the perfect cell's highest filled level, 0.519 eV, is taken away. The shares are from VASP's projections on the atoms.

| Spin | Band | Level (eV) | Filling | Atoms spanned | Largest shares |
|---|---|---|---|---|---|
| up | 292 | 0.11 | 1.00 | 13.4 | Sb69 17%, Sb81 14%, F55 8% |
| up | 293 | 5.19 | 0.00 | 18.3 | Sb73 16%, Sb72 9%, Ga65 9% |
| down | 291 | 0.10 | 1.00 | 11.4 | Sb81 17%, Sb69 16%, F55 10% |
| down | 292 | 1.26 | 0.00 | 4.4 | Sb72 38%, F16 21%, F32 17% |

VASP's potentials at the atoms were these, in eV.

```
       1 -81.6600       2 -81.5529       3 -80.5111       4 -81.7744       5 -82.0738
       6 -80.9856       7 -82.4450       8 -80.5400       9 -81.1102      10 -80.6999
      11 -81.5138      12 -81.9461      13 -81.4048      14 -81.4447      15 -82.0782
      16 -81.8628      17 -81.9917      18 -81.8373      19 -79.9979      20 -81.9135
      21 -79.7256      22 -81.5511      23 -81.4465      24 -81.7253      25 -81.7627
      26 -82.2068      27 -81.2122      28 -81.8005      29 -82.1143      30 -81.4220
      31 -82.7322      32 -82.1379      33 -81.9641      34 -81.3318      35 -81.9510
      36 -81.9235      37 -81.1934      38 -81.5024      39 -82.0528      40 -81.8832
      41 -81.8270      42 -82.0823      43 -81.3816      44 -81.4472      45 -81.8419
      46 -81.8046      47 -81.9378      48 -81.4576      49 -81.7127      50 -81.9309
      51 -81.2711      52 -82.1988      53 -81.7143      54 -81.6361      55 -80.8953
      56 -82.0246      57 -82.0548      58 -81.0619      59 -81.3275      60 -81.7700
      61 -82.0169      62 -81.1934      63 -81.8739      64 -72.0613      65 -72.7046
      66 -72.4525      67 -72.5972      68 -72.0632      69 -96.0130      70 -96.6571
      71 -96.5007      72 -97.5785      73 -96.8884      74 -96.6474      75 -96.0870
      76 -96.3984      77 -96.6190      78 -96.4809      79 -96.4608      80 -96.5683
      81 -96.2516      82 -96.0055      83 -96.6057
```

The point-charge model gives +0.753 eV for the images. Beyond 5.23 Å the 41 far atoms' potentials differ from the model's by +0.125 V, with a scatter of 0.232 V. So E_corr = 0.753 − (−2)(0.125) = +1.002 eV.

E_defect − E_perfect = −822.8941 − (−845.8696) = 22.975 eV.

With the second sampling of k the same atoms gave this.

```
   1 F= -.82285116E+03 E0= -.82285116E+03  d E =-.102997E-32  mag=     1.0000
```

There the difference is −822.8512 − (−845.8273) = 22.976 eV. The error bar is √(0.001² + 0.463² + 0.001²), which is rounded to 0.47 eV.

Against the pure elements, with E_F = 0, E_f = 22.975 + (1.002) + (−11.032) + (−2)(−0.022) = 12.99 ± 0.47 eV. It becomes 12.99 + (−3.90) = 9.09 eV when F-rich and 12.99 + (−1.54) = 11.45 eV when F-poor.

##### Charge −3

VASP printed this energy after each step of the relaxation, in eV, and then these last iterations.

```
   1 F= -.81682044E+03 E0= -.81682044E+03  d E =-.847251E-40
   1 F= -.82076406E+03 E0= -.82076406E+03  d E =-.820764E+03
   2 F= -.82116268E+03 E0= -.82116268E+03  d E =-.821163E+03
   3 F= -.82124772E+03 E0= -.82124772E+03  d E =-.821248E+03
   4 F= -.82149340E+03 E0= -.82149340E+03  d E =-.821493E+03
   5 F= -.82153479E+03 E0= -.82153479E+03  d E =-.821535E+03
   6 F= -.82156704E+03 E0= -.82156704E+03  d E =-.821567E+03
   7 F= -.82162712E+03 E0= -.82162712E+03  d E =-.821627E+03
   8 F= -.82165702E+03 E0= -.82165702E+03  d E =-.821657E+03
   9 F= -.82167173E+03 E0= -.82167173E+03  d E =-.821672E+03
  10 F= -.82168574E+03 E0= -.82168574E+03  d E =-.821686E+03
  11 F= -.82170040E+03 E0= -.82170040E+03  d E =-.821700E+03
  12 F= -.82170830E+03 E0= -.82170830E+03  d E =-.821708E+03
  13 F= -.82171378E+03 E0= -.82171378E+03  d E =-.821714E+03
  14 F= -.82171872E+03 E0= -.82171872E+03  d E =-.821719E+03
  15 F= -.82172316E+03 E0= -.82172316E+03  d E =-.821723E+03
  16 F= -.82172319E+03 E0= -.82172319E+03  d E =-.821723E+03
  17 F= -.82172863E+03 E0= -.82172863E+03  d E =-.821729E+03
  18 F= -.82173145E+03 E0= -.82173145E+03  d E =-.821731E+03
  19 F= -.82173326E+03 E0= -.82173326E+03  d E =-.821733E+03
  20 F= -.82173524E+03 E0= -.82173524E+03  d E =-.821735E+03
   1 F= -.82173665E+03 E0= -.82173665E+03  d E =-.108490E-17

       N       E                     dE             d eps       ncg     rms          rms(c)
...
DAV:   2    -0.821811120901E+03    0.11576E+00   -0.51911E-01   640   0.190E+00    0.142E+00
DAV:   3    -0.821732534805E+03    0.78586E-01   -0.14935E-01   624   0.147E+00    0.259E-01
DAV:   4    -0.821737349938E+03   -0.48151E-02   -0.74515E-02   680   0.670E-01    0.281E-01
DAV:   5    -0.821736911983E+03    0.43795E-03   -0.55879E-03   824   0.242E-01    0.179E-01
DAV:   6    -0.821736708045E+03    0.20394E-03   -0.37883E-03   648   0.200E-01    0.859E-02
DAV:   7    -0.821736653278E+03    0.54767E-04   -0.42529E-04   400   0.818E-02
   1 F= -.82173665E+03 E0= -.82173665E+03  d E =-.108490E-17

  free  energy   TOTEN  =      -821.73665328 eV
  energy  without entropy=     -821.73665328  energy(sigma->0) =     -821.73665328
```

At this charge every ion could keep its nominal one. It started from the perfect crystal's positions, slightly shaken. In 22 steps F fell by 4.92 eV, E0 ended at −821.7367 eV, and the largest force ended at 0.040 eV/Å. Its electrons are even in number, and this run had no unpaired spins. The relaxation and the second sampling of k took 27 min of wall time on 16 CPU cores.

Its atoms are F 1 to 63, Ga 64 to 68 and Sb 69 to 83. These are the relaxed atoms nearest to the defect, and any others that moved far.

| Atom | From the defect (Å) | Offset x, y, z (Å) | Moved (Å) |
|---|---|---|---|
| F8 | 1.95 | −1.52 −1.12 −0.51 | 0.20 |
| F10 | 2.05 | −0.87 1.56 −1.00 | 0.22 |
| F3 | 2.14 | 1.06 −1.72 0.71 | 0.28 |
| F21 | 2.17 | 1.32 1.55 0.75 | 0.39 |
| F19 | 2.36 | −1.13 0.23 2.06 | 0.55 |
| F16 | 2.41 | 1.56 0.16 −1.83 | 0.59 |
| F15 | 3.38 | 1.36 0.00 3.09 | 0.09 |
| F5 | 3.40 | −1.12 −0.62 −3.15 | 0.14 |
| F9 | 3.43 | −0.19 −2.91 −1.80 | 0.14 |
| Ga64 | 3.50 | 2.29 1.45 2.21 | 0.10 |
| Sb69 | 3.57 | −1.97 −2.18 −2.02 | 0.32 |
| F29 | 3.67 | 3.42 −1.22 −0.58 | 0.12 |
| Sb82 | 3.74 | −2.15 2.00 −2.32 | 0.23 |
| Ga68 | 3.75 | −2.44 1.39 2.48 | 0.18 |
| F6 | 4.73 | −1.58 1.58 4.17 | 0.44 |
| F32 | 6.14 | 4.14 3.29 −3.12 | 0.40 |

VASP's levels round the last filled one were these, in eV.

```
 k-point     1 :       0.2300   -0.2300   -0.2500
  band No.  band energies     occupation
    287       0.2170      2.00000
    288       0.2823      2.00000
    289       0.3116      2.00000
    290       0.3698      2.00000
    291       0.4566      2.00000
    292       0.6128      2.00000
    293       5.5275      0.00000
    294       5.5886      0.00000
    295       5.6824      0.00000
    296       5.7816      0.00000
    297       5.9041      0.00000
    298       5.9774      0.00000
```

The mean potential at the atoms differs from the perfect cell's so that +0.110 eV is added to each, and the perfect cell's highest filled level, 0.519 eV, is taken away. The shares are from VASP's projections on the atoms.

| Band | Level (eV) | Filling | Atoms spanned | Largest shares |
|---|---|---|---|---|
| 292 | 0.20 | 1.00 | 5.3 | Sb72 32%, F16 21%, F32 19% |
| 293 | 5.12 | 0.00 | 26.1 | Ga67 8%, Ga66 8%, Sb71 7% |

VASP's potentials at the atoms were these, in eV.

```
       1 -81.8332       2 -81.5924       3 -80.5662       4 -81.8714       5 -82.0772
       6 -80.9718       7 -81.7916       8 -80.5679       9 -81.2007      10 -80.7768
      11 -81.5537      12 -81.8810      13 -81.5023      14 -81.6519      15 -82.1431
      16 -80.6736      17 -81.1864      18 -81.6938      19 -80.1873      20 -81.9522
      21 -79.7333      22 -81.5880      23 -81.2339      24 -81.7040      25 -81.3086
      26 -82.2632      27 -81.3791      28 -81.9941      29 -82.2543      30 -81.2233
      31 -82.2641      32 -80.7229      33 -82.0624      34 -81.4012      35 -81.8636
      36 -82.0545      37 -81.2734      38 -81.5652      39 -82.1835      40 -81.9646
      41 -81.9366      42 -82.1624      43 -81.4183      44 -81.5586      45 -81.8821
      46 -81.7868      47 -81.8996      48 -81.3890      49 -81.6759      50 -81.9413
      51 -81.3719      52 -82.2334      53 -81.7667      54 -81.1958      55 -80.9805
      56 -82.0475      57 -82.1124      58 -81.0805      59 -81.3719      60 -81.8190
      61 -82.0591      62 -81.1985      63 -81.8612      64 -72.1306      65 -72.7068
      66 -72.5539      67 -72.6682      68 -72.0850      69 -96.0908      70 -96.7643
      71 -96.6618      72 -96.1877      73 -96.7304      74 -96.6123      75 -96.0726
      76 -96.4854      77 -96.6759      78 -96.3988      79 -96.5476      80 -96.6097
      81 -96.3457      82 -96.0923      83 -96.5719
```

The point-charge model gives +1.695 eV for the images. Beyond 5.23 Å the 41 far atoms' potentials differ from the model's by +0.028 V, with a scatter of 0.251 V. So E_corr = 1.695 − (−3)(0.028) = +1.780 eV.

E_defect − E_perfect = −821.7367 − (−845.8696) = 24.133 eV.

With the second sampling of k the same atoms gave this.

```
   1 F= -.82169280E+03 E0= -.82169280E+03  d E =-.225460E-21
```

There the difference is −821.6928 − (−845.8273) = 24.135 eV. The error bar is √(0.002² + 0.754² + 0.001²), which is rounded to 0.76 eV.

Against the pure elements, with E_F = 0, E_f = 24.133 + (1.780) + (−11.032) + (−3)(−0.022) = 14.95 ± 0.76 eV. It becomes 14.95 + (−3.90) = 11.05 eV when F-rich and 14.95 + (−1.54) = 13.41 eV when F-poor.

##### Its transition levels

Its lowest states cross where E_F = (9.56 − (4.28))/2 = 2.64 eV, from +1 to −1 and E_F = (14.95 − (9.56))/2 = 2.69 eV, from −1 to −3.

#### The Ga interstitial, from void 6

##### Charge +3, from the atoms of charge +2

VASP printed this energy after each step of the relaxation, in eV, and then these last iterations.

```
   1 F= -.86497318E+03 E0= -.86497318E+03  d E =-.620890E-26
   1 F= -.86571735E+03 E0= -.86571735E+03  d E =-.865717E+03
   2 F= -.86610865E+03 E0= -.86610865E+03  d E =-.866109E+03
   3 F= -.86643819E+03 E0= -.86643819E+03  d E =-.866438E+03
   4 F= -.86661325E+03 E0= -.86661325E+03  d E =-.866613E+03
   5 F= -.86673632E+03 E0= -.86673632E+03  d E =-.866736E+03
   6 F= -.86680520E+03 E0= -.86680520E+03  d E =-.866805E+03
   7 F= -.86683937E+03 E0= -.86683937E+03  d E =-.866839E+03
   8 F= -.86690809E+03 E0= -.86690809E+03  d E =-.866908E+03
   9 F= -.86694947E+03 E0= -.86694947E+03  d E =-.866949E+03
  10 F= -.86698483E+03 E0= -.86698483E+03  d E =-.866985E+03
  11 F= -.86700604E+03 E0= -.86700604E+03  d E =-.867006E+03
  12 F= -.86701250E+03 E0= -.86701250E+03  d E =-.867012E+03
  13 F= -.86702132E+03 E0= -.86702132E+03  d E =-.867021E+03
  14 F= -.86702688E+03 E0= -.86702688E+03  d E =-.867027E+03
  15 F= -.86703014E+03 E0= -.86703014E+03  d E =-.867030E+03
  16 F= -.86703191E+03 E0= -.86703191E+03  d E =-.867032E+03
  17 F= -.86703315E+03 E0= -.86703315E+03  d E =-.867033E+03
   1 F= -.86703404E+03 E0= -.86703404E+03  d E =-.127734E-21

       N       E                     dE             d eps       ncg     rms          rms(c)
...
DAV:   2    -0.867108711075E+03    0.10322E+00   -0.57480E-01   680   0.209E+00    0.141E+00
DAV:   3    -0.867032990211E+03    0.75721E-01   -0.12321E-01   664   0.147E+00    0.367E-01
DAV:   4    -0.867034720433E+03   -0.17302E-02   -0.86680E-02   704   0.961E-01    0.286E-01
DAV:   5    -0.867034258873E+03    0.46156E-03   -0.11690E-02   840   0.376E-01    0.172E-01
DAV:   6    -0.867034111904E+03    0.14697E-03   -0.56423E-03   688   0.248E-01    0.949E-02
DAV:   7    -0.867034037847E+03    0.74057E-04   -0.48916E-04   408   0.960E-02
   1 F= -.86703404E+03 E0= -.86703404E+03  d E =-.127734E-21

  free  energy   TOTEN  =      -867.03403785 eV
  energy  without entropy=     -867.03403785  energy(sigma->0) =     -867.03403785
```

At this charge every ion could keep its nominal one. It started from an earlier relaxed structure of charge +2, whose atoms had ended in other places. In 19 steps F fell by 2.06 eV, E0 ended at −867.0340 eV, and the largest force ended at 0.044 eV/Å. Its electrons are even in number, and this run had no unpaired spins. The relaxation and the second sampling of k took 30 min of wall time on 16 CPU cores.

Its atoms are F 1 to 63, Ga 64 to 70 and Sb 71 to 85. These are the relaxed atoms nearest to the defect, and any others that moved far.

| Atom | From the defect (Å) | Offset x, y, z (Å) | Moved (Å) |
|---|---|---|---|
| Ga70 (the defect's) | 0.00 | 0.00 0.00 0.00 |  |
| F11 | 1.83 | −0.79 −0.30 −1.62 | 0.25 |
| F51 | 1.84 | 0.79 1.61 −0.40 | 0.71 |
| F10 | 1.86 | −0.62 −1.63 0.65 | 0.49 |
| F18 | 1.88 | −1.16 1.05 1.04 | 0.48 |
| F17 | 1.90 | 1.79 −0.62 0.01 | 0.22 |
| F59 | 3.36 | −3.26 −0.70 −0.44 | 0.67 |
| F7 | 3.37 | 1.73 −0.07 −2.89 | 0.12 |
| F21 | 3.39 | 1.39 −2.14 2.23 | 0.14 |
| Sb81 | 3.42 | −0.94 3.11 −1.05 | 0.61 |
| F20 | 3.43 | −1.50 −0.50 3.05 | 0.23 |
| F16 | 3.51 | 1.29 −3.26 −0.17 | 0.16 |
| F56 | 3.59 | 0.09 2.13 −2.88 | 0.11 |
| Sb74 | 3.59 | 2.79 −1.84 −1.32 | 0.37 |
| Sb84 | 3.68 | −2.62 −1.89 −1.76 | 0.89 |
| Sb82 | 3.91 | −2.52 1.34 2.66 | 0.31 |
| F1 | 4.17 | 0.72 −2.57 −3.21 | 0.32 |
| F8 | 4.47 | −1.23 −4.27 0.52 | 0.35 |
| F47 | 4.95 | 0.11 4.57 −1.92 | 0.36 |
| F37 | 5.21 | −2.17 4.74 −0.17 | 0.40 |
| F38 | 6.50 | 6.49 −0.19 0.36 | 0.37 |
| Sb79 | 7.18 | −7.00 −1.27 −1.00 | 0.34 |

VASP's levels round the last filled one were these, in eV.

```
 k-point     1 :       0.2300   -0.2300   -0.2500
  band No.  band energies     occupation
    297       0.3584      2.00000
    298       0.4921      2.00000
    299       0.5208      2.00000
    300       0.5748      2.00000
    301       0.6643      2.00000
    302       0.7549      2.00000
    303       5.3997      0.00000
    304       5.6994      0.00000
    305       5.8116      0.00000
    306       5.9411      0.00000
    307       6.0522      0.00000
    308       6.1892      0.00000
```

The mean potential at the atoms differs from the perfect cell's so that −0.114 eV is added to each, and the perfect cell's highest filled level, 0.519 eV, is taken away. The shares are from VASP's projections on the atoms.

| Band | Level (eV) | Filling | Atoms spanned | Largest shares |
|---|---|---|---|---|
| 302 | 0.12 | 1.00 | 16.7 | Sb76 16%, Sb73 9%, Sb81 9% |
| 303 | 4.77 | 0.00 | 12.2 | Ga70 23%, Sb74 12%, Sb72 5% |
| 304 | 5.07 | 0.00 | 11 | Sb83 20%, Sb84 19%, Sb85 7% |

VASP's potentials at the atoms were these, in eV.

```
       1 -80.7998       2 -81.1047       3 -81.0630       4 -81.1831       5 -81.5889
       6 -81.0794       7 -81.2638       8 -81.4369       9 -80.9017      10 -81.8485
      11 -81.7574      12 -81.4403      13 -80.6863      14 -81.4492      15 -81.6921
      16 -80.7951      17 -82.5744      18 -82.2053      19 -81.3945      20 -81.4958
      21 -81.5566      22 -81.2369      23 -80.8514      24 -81.4758      25 -81.7330
      26 -81.6057      27 -80.7472      28 -81.5097      29 -81.3987      30 -80.9100
      31 -82.0083      32 -81.0601      33 -81.0790      34 -81.4167      35 -81.4064
      36 -81.4611      37 -81.4362      38 -81.1260      39 -81.3087      40 -81.4636
      41 -81.3250      42 -81.5453      43 -82.2045      44 -81.1966      45 -81.3109
      46 -81.4697      47 -81.9318      48 -81.0375      49 -82.0055      50 -81.3702
      51 -81.0883      52 -81.6817      53 -81.3850      54 -81.3449      55 -80.9574
      56 -81.0637      57 -81.7842      58 -81.4071      59 -80.9232      60 -81.3961
      61 -81.3169      62 -81.2758      63 -81.4751      64 -72.0033      65 -71.9666
      66 -72.2225      67 -71.8761      68 -72.1006      69 -72.0170      70 -72.7002
      71 -95.9592      72 -96.0118      73 -95.6481      74 -96.4504      75 -95.9191
      76 -95.9182      77 -95.8735      78 -96.1165      79 -96.0994      80 -96.1885
      81 -96.3655      82 -96.3280      83 -96.3122      84 -96.3728      85 -96.2709
```

The point-charge model gives +1.695 eV for the images. Beyond 5.23 Å the 44 far atoms' potentials differ from the model's by +0.004 V, with a scatter of 0.241 V. So E_corr = 1.695 − (+3)(0.004) = +1.684 eV.

E_defect − E_perfect = −867.0340 − (−845.8696) = −21.164 eV.

With the second sampling of k the same atoms gave this.

```
   1 F= -.86699786E+03 E0= -.86699786E+03  d E =-.736776E-31
```

There the difference is −866.9979 − (−845.8273) = −21.171 eV. The error bar is √(0.006² + 0.722² + 0.002²), which is rounded to 0.72 eV.

Against the pure elements, with E_F = 0, E_f = −21.164 + (1.684) − (−11.032) + (+3)(−0.022) = −8.52 ± 0.72 eV. It becomes −8.52 − (−3.90) = −4.62 eV when F-rich and −8.52 − (−1.54) = −6.98 eV when F-poor.

##### Charge +3, another start

VASP printed this energy after each step of the relaxation, in eV, and then these last iterations.

```
   1 F= -.86187898E+03 E0= -.86187249E+03  d E =-.129956E-01
   1 F= -.86390738E+03 E0= -.86390738E+03  d E =-.863907E+03
   2 F= -.86482948E+03 E0= -.86482948E+03  d E =-.864829E+03
   3 F= -.86538715E+03 E0= -.86538715E+03  d E =-.865387E+03
   4 F= -.86560964E+03 E0= -.86560964E+03  d E =-.865610E+03
   5 F= -.86575410E+03 E0= -.86575410E+03  d E =-.865754E+03
   6 F= -.86557069E+03 E0= -.86557069E+03  d E =-.865571E+03
   7 F= -.86614714E+03 E0= -.86614714E+03  d E =-.866147E+03
   8 F= -.86623201E+03 E0= -.86623201E+03  d E =-.866232E+03
   9 F= -.86635037E+03 E0= -.86635037E+03  d E =-.866350E+03
  10 F= -.86639392E+03 E0= -.86639392E+03  d E =-.866394E+03
  11 F= -.86643070E+03 E0= -.86643070E+03  d E =-.866431E+03
  12 F= -.86645297E+03 E0= -.86645297E+03  d E =-.866453E+03
  13 F= -.86647159E+03 E0= -.86647159E+03  d E =-.866472E+03
  14 F= -.86648672E+03 E0= -.86648672E+03  d E =-.866487E+03
  15 F= -.86649737E+03 E0= -.86649737E+03  d E =-.866497E+03
  16 F= -.86650521E+03 E0= -.86650521E+03  d E =-.866505E+03
  17 F= -.86651126E+03 E0= -.86651126E+03  d E =-.866511E+03
  18 F= -.86651609E+03 E0= -.86651609E+03  d E =-.866516E+03
  19 F= -.86652202E+03 E0= -.86652202E+03  d E =-.866522E+03
  20 F= -.86652510E+03 E0= -.86652510E+03  d E =-.866525E+03
  21 F= -.86653029E+03 E0= -.86653029E+03  d E =-.866530E+03
  22 F= -.86653771E+03 E0= -.86653771E+03  d E =-.866538E+03
  23 F= -.86654588E+03 E0= -.86654588E+03  d E =-.866546E+03
  24 F= -.86655468E+03 E0= -.86655468E+03  d E =-.866555E+03
  25 F= -.86656924E+03 E0= -.86656924E+03  d E =-.866569E+03
  26 F= -.86659157E+03 E0= -.86659157E+03  d E =-.866592E+03
  27 F= -.86657620E+03 E0= -.86657620E+03  d E =-.866576E+03
  28 F= -.86661535E+03 E0= -.86661535E+03  d E =-.866615E+03
  29 F= -.86662350E+03 E0= -.86662350E+03  d E =-.866623E+03
  30 F= -.86665444E+03 E0= -.86665444E+03  d E =-.866654E+03
  31 F= -.86666030E+03 E0= -.86666030E+03  d E =-.866660E+03
  32 F= -.86668472E+03 E0= -.86668472E+03  d E =-.866685E+03
  33 F= -.86669210E+03 E0= -.86669210E+03  d E =-.866692E+03
  34 F= -.86670479E+03 E0= -.86670479E+03  d E =-.866705E+03
  35 F= -.86670925E+03 E0= -.86670925E+03  d E =-.866709E+03
  36 F= -.86671266E+03 E0= -.86671266E+03  d E =-.866713E+03
  37 F= -.86671459E+03 E0= -.86671459E+03  d E =-.866715E+03
   1 F= -.86671594E+03 E0= -.86671594E+03  d E =-.372460E-11
   1 F= -.86670470E+03 E0= -.86670470E+03  d E =-.900071E-30
   1 F= -.86671738E+03 E0= -.86671738E+03  d E =-.289389E-34

       N       E                     dE             d eps       ncg     rms          rms(c)
...
DAV:   7    -0.866720005057E+03    0.39091E-04   -0.11640E-02   872   0.439E-01    0.298E-01
DAV:   8    -0.866718053214E+03    0.19518E-02   -0.18859E-02   968   0.660E-01    0.198E-01
DAV:   9    -0.866718967097E+03   -0.91388E-03   -0.11028E-02   688   0.317E-01    0.290E-01
DAV:  10    -0.866718032574E+03    0.93452E-03   -0.21503E-03   816   0.165E-01    0.194E-01
DAV:  11    -0.866717441240E+03    0.59133E-03   -0.26454E-03   684   0.200E-01    0.665E-02
DAV:  12    -0.866717383527E+03    0.57714E-04   -0.47915E-04   432   0.103E-01
   1 F= -.86671738E+03 E0= -.86671738E+03  d E =-.289389E-34

  free  energy   TOTEN  =      -866.71738353 eV
  energy  without entropy=     -866.71738353  energy(sigma->0) =     -866.71738353
```

At this charge every ion could keep its nominal one. It started from PET-MAD's structure, slightly shaken. In 41 steps F fell by 4.84 eV, E0 ended at −866.7174 eV, and the largest force ended at 0.064 eV/Å. Its electrons are even in number, and this run had no unpaired spins. The relaxation and the second sampling of k took 46 min of wall time on 16 CPU cores.

Its atoms are F 1 to 63, Ga 64 to 70 and Sb 71 to 85. These are the relaxed atoms nearest to the defect, and any others that moved far.

| Atom | From the defect (Å) | Offset x, y, z (Å) | Moved (Å) |
|---|---|---|---|
| Ga70 (the defect's) | 0.00 | 0.00 0.00 0.00 |  |
| F51 | 1.80 | 1.02 1.47 0.18 | 1.76 |
| F11 | 1.90 | −0.55 0.07 −1.81 | 0.37 |
| F10 | 1.91 | −0.34 −1.86 −0.26 | 0.24 |
| F20 | 1.94 | −0.53 −0.51 1.80 | 0.72 |
| F18 | 1.96 | −1.45 1.27 0.35 | 1.09 |
| F17 | 2.18 | 1.96 −0.54 −0.79 | 0.52 |
| F21 | 3.02 | 1.73 −1.95 1.52 | 0.08 |
| F59 | 3.21 | −3.00 −0.49 −1.02 | 0.77 |
| Ga64 | 3.42 | 0.67 −3.29 0.67 | 0.22 |
| Sb84 | 3.49 | −2.12 −1.50 −2.33 | 0.78 |
| F44 | 3.53 | −0.65 1.94 2.88 | 0.35 |
| Sb82 | 3.68 | −2.40 1.89 2.06 | 0.56 |
| Ga69 | 3.70 | −1.67 −1.74 2.81 | 0.31 |
| Sb81 | 3.82 | −0.50 3.38 −1.70 | 0.59 |
| F56 | 3.94 | 0.76 2.40 −3.03 | 0.51 |
| Sb74 | 4.02 | 3.14 −1.56 −1.97 | 0.38 |
| F30 | 4.05 | −3.02 2.29 −1.43 | 0.32 |
| F50 | 4.17 | 0.90 4.06 −0.26 | 0.55 |
| F54 | 4.28 | −2.59 −0.19 3.40 | 0.64 |
| F6 | 4.67 | −0.58 −1.65 4.33 | 0.32 |
| F32 | 4.99 | 4.49 −0.10 −2.18 | 0.30 |
| F47 | 5.59 | 0.38 4.96 −2.56 | 0.54 |
| F4 | 6.08 | 1.91 2.01 −5.41 | 0.36 |

VASP's levels round the last filled one were these, in eV.

```
 k-point     1 :       0.2300   -0.2300   -0.2500
  band No.  band energies     occupation
    297       0.4281      2.00000
    298       0.4763      2.00000
    299       0.5369      2.00000
    300       0.5581      2.00000
    301       0.7461      2.00000
    302       0.8760      2.00000
    303       5.5589      0.00000
    304       5.7593      0.00000
    305       5.8089      0.00000
    306       5.9510      0.00000
    307       6.0689      0.00000
    308       6.1390      0.00000
```

The mean potential at the atoms differs from the perfect cell's so that −0.121 eV is added to each, and the perfect cell's highest filled level, 0.519 eV, is taken away. The shares are from VASP's projections on the atoms.

| Band | Level (eV) | Filling | Atoms spanned | Largest shares |
|---|---|---|---|---|
| 301 | 0.11 | 1.00 | 13.2 | Sb76 23%, F30 8%, F13 4% |
| 302 | 0.24 | 1.00 | 7.8 | Sb72 29%, F51 11%, F2 8% |
| 303 | 4.92 | 0.00 | 29.2 | Ga70 9%, Ga69 7%, Sb82 6% |

VASP's potentials at the atoms were these, in eV.

```
       1 -81.1674       2 -80.9049       3 -81.2872       4 -81.2988       5 -81.5335
       6 -81.2263       7 -81.5795       8 -81.6006       9 -80.7331      10 -81.9466
      11 -81.3966      12 -81.4820      13 -80.7881      14 -81.7494      15 -81.8125
      16 -80.7354      17 -81.6604      18 -81.7071      19 -81.4399      20 -81.4540
      21 -81.6085      22 -81.1576      23 -81.0890      24 -81.9017      25 -81.7350
      26 -81.4469      27 -80.8037      28 -81.4396      29 -81.2441      30 -80.6092
      31 -81.8641      32 -80.9820      33 -81.6167      34 -81.5630      35 -81.4584
      36 -81.6506      37 -81.2675      38 -81.2091      39 -81.3176      40 -81.5248
      41 -81.1873      42 -81.6644      43 -81.9604      44 -81.2093      45 -81.1070
      46 -81.3528      47 -81.7378      48 -81.2746      49 -81.8770      50 -81.3973
      51 -80.5688      52 -81.6847      53 -81.2422      54 -81.4193      55 -80.9215
      56 -81.2679      57 -81.6339      58 -81.2598      59 -80.9364      60 -81.2059
      61 -81.3413      62 -81.4643      63 -81.5756      64 -72.0212      65 -71.9480
      66 -72.1895      67 -72.1815      68 -72.1370      69 -72.1282      70 -72.3877
      71 -95.9270      72 -95.7948      73 -95.8496      74 -96.1680      75 -96.2495
      76 -95.7413      77 -95.9352      78 -96.1612      79 -96.0938      80 -96.2768
      81 -96.3194      82 -96.2801      83 -96.2450      84 -96.3402      85 -96.1975
```

The point-charge model gives +1.695 eV for the images. Beyond 5.23 Å the 41 far atoms' potentials differ from the model's by +0.072 V, with a scatter of 0.230 V. So E_corr = 1.695 − (+3)(0.072) = +1.480 eV.

E_defect − E_perfect = −866.7174 − (−845.8696) = −20.848 eV.

With the second sampling of k the same atoms gave this.

```
   1 F= -.86667522E+03 E0= -.86667522E+03  d E =-.171549E-11
```

There the difference is −866.6752 − (−845.8273) = −20.848 eV. The error bar is √(0.000² + 0.691² + 0.002²), which is rounded to 0.69 eV.

Against the pure elements, with E_F = 0, E_f = −20.848 + (1.480) − (−11.032) + (+3)(−0.022) = −8.40 ± 0.69 eV. It becomes −8.40 − (−3.90) = −4.50 eV when F-rich and −8.40 − (−1.54) = −6.86 eV when F-poor. The first start shown for this charge has a formation energy lower by 0.114 eV, and that one counts.

##### Charge +2

VASP printed this energy after each step of the relaxation, in eV, and then these last iterations.

```
   1 F= -.86027706E+03 E0= -.86027612E+03  d E =-.186897E-02  mag=     0.9998
   1 F= -.86161151E+03 E0= -.86161151E+03  d E =-.861612E+03  mag=     1.0000
   2 F= -.86210670E+03 E0= -.86210670E+03  d E =-.862107E+03  mag=     1.0000
   3 F= -.86246012E+03 E0= -.86246012E+03  d E =-.862460E+03  mag=     1.0000
   4 F= -.86263763E+03 E0= -.86263763E+03  d E =-.862638E+03  mag=     1.0000
   5 F= -.86261974E+03 E0= -.86261974E+03  d E =-.862620E+03  mag=     1.0000
   6 F= -.86267055E+03 E0= -.86267055E+03  d E =-.862671E+03  mag=     1.0000
   7 F= -.86270068E+03 E0= -.86270068E+03  d E =-.862701E+03  mag=     1.0000
   8 F= -.86278325E+03 E0= -.86278325E+03  d E =-.862783E+03  mag=     1.0000
   9 F= -.86279170E+03 E0= -.86279170E+03  d E =-.862792E+03  mag=     1.0000
  10 F= -.86280802E+03 E0= -.86280802E+03  d E =-.862808E+03  mag=     1.0000
  11 F= -.86281546E+03 E0= -.86281546E+03  d E =-.862815E+03  mag=     1.0000
  12 F= -.86282408E+03 E0= -.86282408E+03  d E =-.862824E+03  mag=     1.0000
  13 F= -.86282827E+03 E0= -.86282827E+03  d E =-.862828E+03  mag=     1.0000
  14 F= -.86283141E+03 E0= -.86283141E+03  d E =-.862831E+03  mag=     1.0000
  15 F= -.86283359E+03 E0= -.86283359E+03  d E =-.862834E+03  mag=     1.0000
  16 F= -.86283478E+03 E0= -.86283478E+03  d E =-.862835E+03  mag=     1.0000
  17 F= -.86283541E+03 E0= -.86283541E+03  d E =-.862835E+03  mag=     1.0000
  18 F= -.86283612E+03 E0= -.86283612E+03  d E =-.862836E+03  mag=     1.0000
   1 F= -.86283677E+03 E0= -.86283677E+03  d E =-.114915E-33  mag=     1.0000

       N       E                     dE             d eps       ncg     rms          rms(c)
DAV:   1    -0.862836765726E+03   -0.86284E+03   -0.19020E-04   765   0.364E-02    0.641E-03
DAV:   2    -0.862836766288E+03   -0.56232E-06   -0.19584E-05   720   0.150E-02    0.661E-03
DAV:   3    -0.862836766619E+03   -0.33115E-06   -0.61547E-06   720   0.762E-03    0.737E-03
DAV:   4    -0.862836766947E+03   -0.32815E-06   -0.26703E-06   720   0.552E-03
   1 F= -.86283677E+03 E0= -.86283677E+03  d E =-.114915E-33  mag=     1.0000

  free  energy   TOTEN  =      -862.83676695 eV
  energy  without entropy=     -862.83676695  energy(sigma->0) =     -862.83676695
```

It has 1 electron more than the nominal charges would give. It started from PET-MAD's structure, with the bonds round one or two ions bent to hold the extra charge, slightly shaken. In 20 steps F fell by 2.56 eV, E0 ended at −862.8368 eV, and the largest force ended at 0.015 eV/Å. The cell's moment is 1.00 μB. The relaxation and the second sampling of k took 11 min of wall time on 60 CPU cores.

Its atoms are F 1 to 63, Ga 64 to 70 and Sb 71 to 85. These are the relaxed atoms nearest to the defect, and any others that moved far or hold much spin, with the moments that VASP found in their spheres.

| Atom | From the defect (Å) | Offset x, y, z (Å) | Moved (Å) | Moment (μB) |
|---|---|---|---|---|
| Ga70 (the defect's) | 0.00 | 0.00 0.00 0.00 |  | 0.46 |
| F11 | 1.94 | −0.97 −0.33 −1.65 | 0.35 | 0.03 |
| F51 | 1.95 | 0.65 1.59 −0.92 | 0.56 | 0.03 |
| F17 | 1.98 | 1.66 −0.80 −0.73 | 0.36 | 0.04 |
| F18 | 2.02 | −1.48 1.28 0.52 | 0.38 | 0.05 |
| F10 | 2.50 | −1.15 −2.22 −0.06 | 0.07 | 0.02 |
| F20 | 2.92 | −1.73 −0.68 2.25 | 0.08 | 0.01 |
| F21 | 3.02 | 1.04 −2.34 1.62 | 0.08 | 0.01 |
| Sb72 | 3.33 | 2.27 1.32 2.04 | 0.21 | 0.04 |
| Sb81 | 3.37 | −0.99 2.81 −1.57 | 0.44 | 0.00 |
| F59 | 3.50 | −3.38 −0.77 −0.51 | 0.26 | 0.00 |
| Sb84 | 3.56 | −2.47 −1.93 −1.69 | 0.26 | 0.00 |
| Sb82 | 3.71 | −2.76 1.27 2.13 | 0.32 | 0.00 |
| F50 | 3.73 | −0.02 3.73 0.10 | 0.11 | 0.00 |
| Sb74 | 3.83 | 2.59 −2.04 −1.96 | 0.43 | 0.01 |
| F32 | 4.50 | 3.89 −0.56 −2.18 | 0.32 | 0.00 |

VASP's levels round the last filled one were these, in eV.

```
 spin component 1
 k-point     1 :       0.2300   -0.2300   -0.2500
  band No.  band energies     occupation
    298       0.4091      1.00000
    299       0.5144      1.00000
    300       0.5753      1.00000
    301       0.6326      1.00000
    302       0.7461      1.00000
    303       2.6156      1.00000
    304       5.8140      0.00000
    305       5.9171      0.00000
    306       5.9657      0.00000
    307       6.0893      0.00000
    308       6.1688      0.00000
    309       6.3039      0.00000
 spin component 2
 k-point     1 :       0.2300   -0.2300   -0.2500
  band No.  band energies     occupation
    297       0.3617      1.00000
    298       0.4144      1.00000
    299       0.5209      1.00000
    300       0.5783      1.00000
    301       0.6348      1.00000
    302       0.7482      1.00000
    303       4.1197      0.00000
    304       5.8294      0.00000
    305       5.9296      0.00000
    306       5.9891      0.00000
    307       6.1229      0.00000
    308       6.2076      0.00000
```

The mean potential at the atoms differs from the perfect cell's so that −0.130 eV is added to each, and the perfect cell's highest filled level, 0.519 eV, is taken away. The shares are from VASP's projections on the atoms.

| Spin | Band | Level (eV) | Filling | Atoms spanned | Largest shares |
|---|---|---|---|---|---|
| up | 303 | 1.97 | 1.00 | 3.3 | Ga70 53%, Sb72 7%, F18 7% |
| up | 304 | 5.16 | 0.00 | 32.2 | Ga68 8%, Ga64 7%, Ga66 6% |
| down | 302 | 0.10 | 1.00 | 17.2 | Sb76 18%, Sb73 8%, F30 6% |
| down | 303 | 3.47 | 0.00 | 3.3 | Ga70 54%, Sb72 7%, F18 6% |

VASP's potentials at the atoms were these, in eV.

```
       1 -81.0892       2 -81.2245       3 -81.2818       4 -81.2000       5 -81.6203
       6 -80.8543       7 -81.4162       8 -81.4882       9 -80.8306      10 -82.0681
      11 -81.8128      12 -81.4792      13 -80.7008      14 -81.5355      15 -81.7147
      16 -80.6078      17 -82.2823      18 -82.0947      19 -81.3967      20 -81.3688
      21 -81.6262      22 -81.2695      23 -80.9471      24 -81.5169      25 -81.5339
      26 -81.6053      27 -80.7648      28 -81.5135      29 -81.3855      30 -80.7180
      31 -81.8718      32 -81.2384      33 -81.4789      34 -81.2621      35 -81.4414
      36 -81.6151      37 -80.9521      38 -81.0291      39 -81.3479      40 -81.4660
      41 -81.4536      42 -81.5184      43 -81.1651      44 -81.0240      45 -81.3622
      46 -81.3579      47 -81.9086      48 -80.9531      49 -81.3342      50 -81.4295
      51 -81.5129      52 -81.7341      53 -81.3477      54 -81.4036      55 -80.7407
      56 -81.3579      57 -81.7142      58 -81.4769      59 -80.9636      60 -81.3657
      61 -81.4541      62 -81.3716      63 -81.5561      64 -72.0761      65 -71.9555
      66 -72.0954      67 -71.9864      68 -72.1784      69 -71.9647      70 -72.1587
      71 -95.9584      72 -96.1229      73 -95.8158      74 -96.3922      75 -96.0762
      76 -95.8445      77 -95.9645      78 -96.0923      79 -96.0769      80 -96.1634
      81 -96.3254      82 -96.1874      83 -95.8917      84 -96.3086      85 -96.0416
```

The point-charge model gives +0.753 eV for the images. Beyond 5.23 Å the 43 far atoms' potentials differ from the model's by −0.071 V, with a scatter of 0.131 V. So E_corr = 0.753 − (+2)(−0.071) = +0.896 eV.

E_defect − E_perfect = −862.8368 − (−845.8696) = −16.967 eV.

With the second sampling of k the same atoms gave this.

```
   1 F= -.86279647E+03 E0= -.86279647E+03  d E =-.129758E-21  mag=     1.0000
```

There the difference is −862.7965 − (−845.8273) = −16.969 eV. The error bar is √(0.002² + 0.262² + 0.001²), which is rounded to 0.26 eV.

Against the pure elements, with E_F = 0, E_f = −16.967 + (0.896) − (−11.032) + (+2)(−0.022) = −5.08 ± 0.26 eV. It becomes −5.08 − (−3.90) = −1.19 eV when F-rich and −5.08 − (−1.54) = −3.54 eV when F-poor.

Another start, from the atoms of charge +3, ended at nearly the same energy, in 27 min of wall time on 60 CPU cores.

```
1 F= -.86283126E+03 E0= -.86283126E+03  d E =-.721004E-11  mag=     1.0000
```

##### Charge +1, started with one Ga reduced by two

VASP printed this energy after each step of the relaxation, in eV, and then these last iterations.

```
   1 F= -.85776124E+03 E0= -.85776124E+03  d E =-.238420E-19
   1 F= -.85899618E+03 E0= -.85899618E+03  d E =-.858996E+03
   2 F= -.85930273E+03 E0= -.85930273E+03  d E =-.859303E+03
   3 F= -.85952670E+03 E0= -.85952670E+03  d E =-.859527E+03
   4 F= -.85956910E+03 E0= -.85956910E+03  d E =-.859569E+03
   5 F= -.85960512E+03 E0= -.85960512E+03  d E =-.859605E+03
   6 F= -.85961546E+03 E0= -.85961546E+03  d E =-.859615E+03
   7 F= -.85962442E+03 E0= -.85962442E+03  d E =-.859624E+03
   8 F= -.85962888E+03 E0= -.85962888E+03  d E =-.859629E+03
   9 F= -.85963399E+03 E0= -.85963399E+03  d E =-.859634E+03
  10 F= -.85963834E+03 E0= -.85963834E+03  d E =-.859638E+03
  11 F= -.85964126E+03 E0= -.85964126E+03  d E =-.859641E+03
  12 F= -.85964325E+03 E0= -.85964325E+03  d E =-.859643E+03
  13 F= -.85964541E+03 E0= -.85964541E+03  d E =-.859645E+03
  14 F= -.85964564E+03 E0= -.85964564E+03  d E =-.859646E+03
  15 F= -.85964745E+03 E0= -.85964745E+03  d E =-.859647E+03
   1 F= -.85964824E+03 E0= -.85964824E+03  d E =-.156408E-35

       N       E                     dE             d eps       ncg     rms          rms(c)
...
DAV:   2    -0.859715815743E+03    0.86728E-01   -0.55427E-01   676   0.210E+00    0.127E+00
DAV:   3    -0.859651669210E+03    0.64147E-01   -0.95250E-02   672   0.135E+00    0.424E-01
DAV:   4    -0.859648606638E+03    0.30626E-02   -0.86579E-02   720   0.115E+00    0.244E-01
DAV:   5    -0.859648680660E+03   -0.74021E-04   -0.16711E-02   840   0.411E-01    0.171E-01
DAV:   6    -0.859648325910E+03    0.35475E-03   -0.78854E-03   680   0.290E-01    0.112E-01
DAV:   7    -0.859648237347E+03    0.88563E-04   -0.11710E-03   632   0.141E-01
   1 F= -.85964824E+03 E0= -.85964824E+03  d E =-.156408E-35

  free  energy   TOTEN  =      -859.64823735 eV
  energy  without entropy=     -859.64823735  energy(sigma->0) =     -859.64823735
```

It has 2 electrons more than the nominal charges would give. It started from the atoms of charge +2, with that cation's neighbours pushed out. In 17 steps F fell by 1.89 eV, E0 ended at −859.6482 eV, and the largest force ended at 0.062 eV/Å. Its electrons are even in number, and this run had no unpaired spins. The relaxation and the second sampling of k took 19 min of wall time on 16 CPU cores.

Its atoms are F 1 to 63, Ga 64 to 70 and Sb 71 to 85. These are the relaxed atoms nearest to the defect, and any others that moved far.

| Atom | From the defect (Å) | Offset x, y, z (Å) | Moved (Å) |
|---|---|---|---|
| Ga70 (the defect's) | 0.00 | 0.00 0.00 0.00 |  |
| F17 | 2.13 | 1.35 −0.66 −1.51 | 0.54 |
| F18 | 2.34 | −1.71 1.60 −0.06 | 0.44 |
| F10 | 2.49 | −1.27 −2.03 −0.68 | 0.04 |
| F51 | 2.51 | 0.65 1.90 −1.51 | 0.32 |
| F21 | 2.61 | 0.89 −2.23 1.02 | 0.07 |
| F20 | 2.63 | −1.98 −0.46 1.66 | 0.14 |
| F11 | 2.67 | −1.26 −0.06 −2.36 | 0.25 |
| Sb72 | 3.06 | 2.12 1.57 1.56 | 0.35 |
| F41 | 3.38 | 2.85 −0.46 1.77 | 0.10 |
| F12 | 3.41 | 0.78 −0.73 3.24 | 0.06 |
| F44 | 3.46 | −1.38 1.91 2.54 | 0.04 |
| Ga64 | 3.53 | −0.28 −3.51 0.19 | 0.06 |
| Sb81 | 3.64 | −0.99 2.82 −2.07 | 0.16 |
| Sb82 | 3.66 | −2.97 1.55 1.50 | 0.32 |
| Sb74 | 3.99 | 2.38 −1.88 −2.59 | 0.47 |
| F32 | 4.67 | 3.72 −0.43 −2.79 | 0.37 |
| F2 | 4.95 | 3.63 1.98 2.71 | 0.33 |

These pairs are much closer than any of their kind in the perfect crystal: Sb–Ga at 3.06 Å.

VASP's levels round the last filled one were these, in eV.

```
 k-point     1 :       0.2300   -0.2300   -0.2500
  band No.  band energies     occupation
    298       0.4180      2.00000
    299       0.4884      2.00000
    300       0.5557      2.00000
    301       0.6003      2.00000
    302       0.7025      2.00000
    303       2.2311      2.00000
    304       5.7226      0.00000
    305       5.8916      0.00000
    306       5.9953      0.00000
    307       6.1001      0.00000
    308       6.1916      0.00000
    309       6.2817      0.00000
```

The mean potential at the atoms differs from the perfect cell's so that −0.158 eV is added to each, and the perfect cell's highest filled level, 0.519 eV, is taken away. The shares are from VASP's projections on the atoms.

| Band | Level (eV) | Filling | Atoms spanned | Largest shares |
|---|---|---|---|---|
| 303 | 1.55 | 1.00 | 3.5 | Ga70 51%, Sb72 11%, F18 5% |
| 304 | 5.05 | 0.00 | 17.1 | Sb72 17%, Ga70 12%, Ga64 5% |

VASP's potentials at the atoms were these, in eV.

```
       1 -81.2321       2 -81.2919       3 -81.3814       4 -81.2405       5 -81.6500
       6 -80.8557       7 -81.5041       8 -81.5921       9 -80.8047      10 -81.9520
      11 -81.0736      12 -81.5240      13 -80.8367      14 -81.5435      15 -81.6462
      16 -80.5660      17 -81.7343      18 -81.6795      19 -81.3849      20 -81.3871
      21 -81.8188      22 -81.2210      23 -81.0209      24 -81.5898      25 -81.4682
      26 -81.6165      27 -80.8741      28 -81.4606      29 -81.4348      30 -80.6608
      31 -81.7873      32 -81.2884      33 -81.5496      34 -81.0172      35 -81.5410
      36 -81.6413      37 -80.7413      38 -80.9967      39 -81.3976      40 -81.5651
      41 -81.4457      42 -81.5267      43 -81.1901      44 -81.0525      45 -81.3720
      46 -81.4164      47 -81.7309      48 -80.8417      49 -81.5856      50 -81.4564
      51 -80.9496      52 -81.7726      53 -81.2131      54 -81.4383      55 -80.8295
      56 -81.4809      57 -81.7013      58 -80.6943      59 -80.8570      60 -81.4586
      61 -81.4350      62 -81.4694      63 -81.5395      64 -72.1400      65 -72.0529
      66 -72.1063      67 -72.0272      68 -72.0341      69 -71.9936      70 -71.0790
      71 -96.0035      72 -96.0818      73 -95.9545      74 -96.2477      75 -96.1416
      76 -95.8712      77 -96.0611      78 -96.0226      79 -96.0513      80 -96.1441
      81 -96.0509      82 -96.1579      83 -95.9499      84 -96.0260      85 -96.1939
```

The point-charge model gives +0.188 eV for the images. Beyond 5.23 Å the 41 far atoms' potentials differ from the model's by −0.114 V, with a scatter of 0.066 V. So E_corr = 0.188 − (+1)(−0.114) = +0.302 eV.

E_defect − E_perfect = −859.6482 − (−845.8696) = −13.779 eV.

With the second sampling of k the same atoms gave this.

```
   1 F= -.85960670E+03 E0= -.85960670E+03  d E =-.114472E-28
```

There the difference is −859.6067 − (−845.8273) = −13.779 eV. The error bar is √(0.001² + 0.066² + 0.003²), which is rounded to 0.07 eV.

Against the pure elements, with E_F = 0, E_f = −13.779 + (0.302) − (−11.032) + (+1)(−0.022) = −2.47 ± 0.07 eV. It becomes −2.47 − (−3.90) = 1.43 eV when F-rich and −2.47 − (−1.54) = −0.93 eV when F-poor.

Another start ended at nearly the same energy, in 13 min of wall time on 16 CPU cores.

```
1 F= -.85964983E+03 E0= -.85964983E+03  d E =-.189034E-15
```

##### Its transition levels

Its lowest states cross where E_F = (−2.47 − (−8.52))/2 = 3.02 eV, from +3 to +1.

#### The Ga-on-Sb antisite, on site Sb3

##### Charge +2, started with one Sb oxidised by two

VASP printed this energy after each step of the relaxation, in eV, and then these last iterations.

```
   1 F= -.83204448E+03 E0= -.83204448E+03  d E =-.948076E-31
   1 F= -.83338570E+03 E0= -.83338570E+03  d E =-.833386E+03
   2 F= -.83387681E+03 E0= -.83387681E+03  d E =-.833877E+03
   3 F= -.83420762E+03 E0= -.83420762E+03  d E =-.834208E+03
   4 F= -.83424071E+03 E0= -.83424071E+03  d E =-.834241E+03
   5 F= -.83435318E+03 E0= -.83435318E+03  d E =-.834353E+03
   6 F= -.83439041E+03 E0= -.83439041E+03  d E =-.834390E+03
   7 F= -.83444965E+03 E0= -.83444965E+03  d E =-.834450E+03
   8 F= -.83446961E+03 E0= -.83446961E+03  d E =-.834470E+03
   9 F= -.83449006E+03 E0= -.83449006E+03  d E =-.834490E+03
  10 F= -.83449731E+03 E0= -.83449731E+03  d E =-.834497E+03
  11 F= -.83450382E+03 E0= -.83450382E+03  d E =-.834504E+03
  12 F= -.83450720E+03 E0= -.83450720E+03  d E =-.834507E+03
  13 F= -.83450944E+03 E0= -.83450944E+03  d E =-.834509E+03
  14 F= -.83451166E+03 E0= -.83451166E+03  d E =-.834512E+03
  15 F= -.83451326E+03 E0= -.83451326E+03  d E =-.834513E+03
  16 F= -.83451488E+03 E0= -.83451488E+03  d E =-.834515E+03
   1 F= -.83451642E+03 E0= -.83451642E+03  d E =-.220619E-11
   1 F= -.83442143E+03 E0= -.83442143E+03  d E =-.407810E-41
   1 F= -.83451720E+03 E0= -.83451720E+03  d E =-.447280E-38

       N       E                     dE             d eps       ncg     rms          rms(c)
...
DAV:   7    -0.834522684965E+03    0.32873E-01   -0.14826E-01   880   0.149E+00    0.629E-01
DAV:   8    -0.834518490928E+03    0.41940E-02   -0.68900E-02   904   0.111E+00    0.269E-01
DAV:   9    -0.834517997051E+03    0.49388E-03   -0.16715E-02   704   0.425E-01    0.233E-01
DAV:  10    -0.834517633355E+03    0.36370E-03   -0.36044E-03   984   0.272E-01    0.138E-01
DAV:  11    -0.834517164288E+03    0.46907E-03   -0.15424E-03   640   0.255E-01    0.738E-02
DAV:  12    -0.834517198312E+03   -0.34024E-04   -0.16791E-03   640   0.159E-01
   1 F= -.83451720E+03 E0= -.83451720E+03  d E =-.447280E-38

  free  energy   TOTEN  =      -834.51719831 eV
  energy  without entropy=     -834.51719831  energy(sigma->0) =     -834.51719831
```

It has 2 holes more than the nominal charges would give. It started from the atoms of charge 0, with that cation's neighbours drawn in. In 20 steps F fell by 2.47 eV, E0 ended at −834.5172 eV, and the largest force ended at 0.042 eV/Å. Its electrons are even in number, and this run had no unpaired spins. The relaxation and the second sampling of k took 32 min of wall time on 16 CPU cores.

Its atoms are F 1 to 63, Ga 64 to 70 and Sb 71 to 84. These are the relaxed atoms nearest to the defect, and any others that moved far.

| Atom | From the defect (Å) | Offset x, y, z (Å) | Moved (Å) |
|---|---|---|---|
| Ga66 (the defect's) | 0.00 | 0.00 0.00 0.00 | 0.73 |
| F13 | 1.77 | 0.98 −1.31 0.68 | 0.25 |
| F1 | 1.81 | 0.25 1.53 0.94 | 0.58 |
| F36 | 1.87 | 0.91 −0.09 −1.62 | 0.22 |
| F27 | 1.88 | −1.49 0.74 −0.86 | 0.61 |
| F5 | 2.08 | −1.32 −0.54 1.51 | 0.46 |
| F33 | 3.15 | 0.80 2.53 −1.69 | 0.16 |
| F48 | 3.40 | 3.03 1.28 −0.88 | 0.22 |
| Ga68 | 3.42 | 2.03 1.26 −2.44 | 0.14 |
| F16 | 3.61 | 0.92 0.13 3.48 | 0.17 |
| F40 | 3.62 | −1.41 −0.11 −3.34 | 0.11 |
| F14 | 3.68 | −1.74 −3.09 0.97 | 0.37 |
| Ga65 | 3.72 | −2.59 1.06 −2.46 | 0.18 |
| Sb71 | 3.80 | −1.84 −2.08 2.59 | 0.41 |
| F9 | 3.96 | −0.09 −2.64 2.95 | 0.45 |
| F43 | 4.26 | −4.11 0.84 0.75 | 0.39 |
| F55 | 4.37 | −3.55 −1.60 1.99 | 1.33 |
| Sb83 | 4.39 | −2.44 2.21 2.90 | 0.45 |
| F41 | 4.48 | −1.85 2.68 −3.08 | 0.30 |
| F8 | 4.49 | −1.60 −0.89 4.10 | 0.44 |
| F35 | 4.53 | 3.34 −3.02 0.51 | 0.34 |
| F11 | 4.64 | −1.16 3.68 2.57 | 0.50 |
| F12 | 4.69 | −3.81 2.21 −1.60 | 0.38 |
| Sb79 | 5.22 | −1.35 −5.03 −0.25 | 0.31 |

VASP's levels round the last filled one were these, in eV.

```
 k-point     1 :       0.2300   -0.2300   -0.2500
  band No.  band energies     occupation
    295       0.0521      2.00000
    296       0.1209      2.00000
    297       0.2574      2.00000
    298       0.2899      2.00000
    299       0.3448      2.00000
    300       0.4433      2.00000
    301       3.9191      0.00000
    302       5.0997      0.00000
    303       5.2113      0.00000
    304       5.4076      0.00000
    305       5.6172      0.00000
    306       5.8457      0.00000
```

The mean potential at the atoms differs from the perfect cell's so that +0.237 eV is added to each, and the perfect cell's highest filled level, 0.519 eV, is taken away. The shares are from VASP's projections on the atoms.

| Band | Level (eV) | Filling | Atoms spanned | Largest shares |
|---|---|---|---|---|
| 300 | 0.16 | 1.00 | 12.3 | Sb80 23%, Sb77 7%, F51 6% |
| 301 | 3.64 | 0.00 | 5.9 | Sb71 37%, F55 9%, F9 9% |
| 302 | 4.82 | 0.00 | 6 | Sb72 34%, Sb84 21%, F46 6% |
| 303 | 4.93 | 0.00 | 4.8 | Sb82 44%, F6 7%, Ga70 7% |

VASP's potentials at the atoms were these, in eV.

```
       1 -81.6513       2 -81.5240       3 -81.6471       4 -81.3666       5 -83.0540
       6 -82.5791       7 -81.5382       8 -83.0457       9 -82.2646      10 -82.2715
      11 -81.3627      12 -81.7966      13 -80.7735      14 -82.8871      15 -81.7444
      16 -81.1601      17 -81.1269      18 -81.5709      19 -82.1575      20 -81.6158
      21 -81.9089      22 -81.3611      23 -81.0174      24 -81.7513      25 -81.3025
      26 -82.0290      27 -82.1731      28 -81.8138      29 -81.9537      30 -81.2951
      31 -81.9529      32 -81.2931      33 -81.7639      34 -81.0789      35 -81.8347
      36 -81.9833      37 -80.8057      38 -81.3029      39 -82.3955      40 -81.9421
      41 -81.3586      42 -81.7443      43 -81.6354      44 -81.3985      45 -81.8105
      46 -82.5963      47 -81.7356      48 -80.9819      49 -81.5952      50 -81.6332
      51 -80.8795      52 -81.8581      53 -81.4006      54 -82.2451      55 -82.4131
      56 -81.7549      57 -81.8305      58 -80.8154      59 -81.4283      60 -81.6106
      61 -81.8284      62 -81.7447      63 -81.8569      64 -72.6044      65 -72.4805
      66 -72.7488      67 -72.3225      68 -72.2631      69 -72.2863      70 -72.6195
      71 -98.1980      72 -96.9196      73 -96.1292      74 -96.2581      75 -96.4034
      76 -96.2009      77 -96.1280      78 -96.2370      79 -96.4869      80 -96.1562
      81 -96.3632      82 -96.7860      83 -96.4055      84 -96.6646
```

Sb71, 3.8 Å away, lies 1.8 V from the far atoms' median. So the alignment leaves out F39.

The point-charge model gives +0.753 eV for the images. Beyond 5.23 Å the 38 remaining far atoms' potentials differ from the model's by +0.287 V, with a scatter of 0.337 V. So E_corr = 0.753 − (+2)(0.287) = +0.179 eV.

E_defect − E_perfect = −834.5172 − (−845.8696) = 11.352 eV.

With the second sampling of k the same atoms gave this.

```
   1 F= -.83447756E+03 E0= -.83447756E+03  d E =-.174359E-35
```

There the difference is −834.4776 − (−845.8273) = 11.350 eV. The error bar is √(0.003² + 0.674² + 0.001²), which is rounded to 0.68 eV.

Against the pure elements, with E_F = 0, E_f = 11.352 + (0.179) − (−11.032) + (−25.543) + (+2)(−0.022) = −3.02 ± 0.68 eV. It becomes −3.02 − (−3.90) + (−2.33) = −1.46 eV when F-rich and −3.02 − (−1.54) + (0.03) = −1.46 eV when F-poor.

##### Charge 0

VASP printed this energy after each step of the relaxation, in eV, and then these last iterations.

```
   1 F= -.83149773E+03 E0= -.83149773E+03  d E =-.969920E-17
   1 F= -.83157542E+03 E0= -.83157542E+03  d E =-.831575E+03
   2 F= -.83164413E+03 E0= -.83164413E+03  d E =-.831644E+03
   3 F= -.83165997E+03 E0= -.83165997E+03  d E =-.831660E+03
   4 F= -.83167187E+03 E0= -.83167187E+03  d E =-.831672E+03
   5 F= -.83167825E+03 E0= -.83167825E+03  d E =-.831678E+03
   6 F= -.83168260E+03 E0= -.83168260E+03  d E =-.831683E+03
   7 F= -.83168637E+03 E0= -.83168637E+03  d E =-.831686E+03
   8 F= -.83168917E+03 E0= -.83168917E+03  d E =-.831689E+03
   9 F= -.83169014E+03 E0= -.83169014E+03  d E =-.831690E+03
   1 F= -.83169030E+03 E0= -.83169030E+03  d E =-.505486E-28

       N       E                     dE             d eps       ncg     rms          rms(c)
...
DAV:   2    -0.831709151244E+03    0.25535E-01   -0.13996E-01   688   0.105E+00    0.683E-01
DAV:   3    -0.831690425365E+03    0.18726E-01   -0.30770E-02   664   0.760E-01    0.197E-01
DAV:   4    -0.831690538755E+03   -0.11339E-03   -0.23799E-02   696   0.524E-01    0.153E-01
DAV:   5    -0.831690386466E+03    0.15229E-03   -0.34087E-03   792   0.223E-01    0.101E-01
DAV:   6    -0.831690305084E+03    0.81382E-04   -0.23947E-03   688   0.173E-01    0.568E-02
DAV:   7    -0.831690303681E+03    0.14033E-05   -0.23649E-04   368   0.688E-02
   1 F= -.83169030E+03 E0= -.83169030E+03  d E =-.505486E-28

  free  energy   TOTEN  =      -831.69030368 eV
  energy  without entropy=     -831.69030368  energy(sigma->0) =     -831.69030368
```

At this charge every ion could keep its nominal one. It started from PET-MAD's structure, slightly shaken. In 11 steps F fell by 0.19 eV, E0 ended at −831.6903 eV, and the largest force ended at 0.033 eV/Å. Its electrons are even in number, and this run had no unpaired spins. The relaxation and the second sampling of k took 18 min of wall time on 16 CPU cores.

Its atoms are F 1 to 63, Ga 64 to 70 and Sb 71 to 84. These are the relaxed atoms nearest to the defect, and any others that moved far.

| Atom | From the defect (Å) | Offset x, y, z (Å) | Moved (Å) |
|---|---|---|---|
| Ga66 (the defect's) | 0.00 | 0.00 0.00 0.00 | 0.65 |
| F13 | 1.78 | 1.14 −1.22 0.62 | 0.17 |
| F1 | 1.82 | 0.32 1.58 0.84 | 0.52 |
| F27 | 1.89 | −1.43 0.81 −0.94 | 0.64 |
| F36 | 1.91 | 0.96 0.00 −1.65 | 0.23 |
| F5 | 1.96 | −1.22 −0.50 1.45 | 0.42 |
| F14 | 3.25 | −1.41 −2.87 0.59 | 0.20 |
| F33 | 3.32 | 0.92 2.62 −1.82 | 0.08 |
| Ga68 | 3.55 | 2.10 1.29 −2.56 | 0.08 |
| F48 | 3.56 | 3.12 1.36 −1.03 | 0.13 |
| F16 | 3.66 | 1.12 0.30 3.47 | 0.18 |
| F40 | 3.69 | −1.36 −0.01 −3.43 | 0.12 |
| Ga65 | 3.76 | −2.53 1.15 −2.54 | 0.19 |
| F25 | 3.81 | −0.15 −3.48 −1.53 | 0.14 |
| F8 | 4.37 | −1.33 −0.85 4.08 | 0.35 |
| F12 | 4.60 | −3.55 2.44 −1.61 | 0.40 |

VASP's levels round the last filled one were these, in eV.

```
 k-point     1 :       0.2300   -0.2300   -0.2500
  band No.  band energies     occupation
    296       0.0809      2.00000
    297       0.1266      2.00000
    298       0.1441      2.00000
    299       0.2518      2.00000
    300       0.3601      2.00000
    301       0.4418      2.00000
    302       5.2331      0.00000
    303       5.6372      0.00000
    304       5.7138      0.00000
    305       5.8315      0.00000
    306       5.8562      0.00000
    307       5.9863      0.00000
```

The mean potential at the atoms differs from the perfect cell's so that +0.150 eV is added to each, and the perfect cell's highest filled level, 0.519 eV, is taken away. The shares are from VASP's projections on the atoms.

| Band | Level (eV) | Filling | Atoms spanned | Largest shares |
|---|---|---|---|---|
| 301 | 0.07 | 1.00 | 16.4 | Sb82 16%, Sb75 8%, Sb71 7% |
| 302 | 4.86 | 0.00 | 15 | Ga66 20%, Ga65 10%, Sb71 6% |

E_defect − E_perfect = −831.6903 − (−845.8696) = 14.179 eV.

With the second sampling of k the same atoms gave this.

```
   1 F= -.83164939E+03 E0= -.83164939E+03  d E =-.308733E-29
```

There the difference is −831.6494 − (−845.8273) = 14.178 eV. The error bar is √(0.001² + 0.001²), which is rounded to 0.01 eV.

Against the pure elements, with E_F = 0, E_f = 14.179 − (−11.032) + (−25.543) = −0.33 ± 0.01 eV. It becomes −0.33 − (−3.90) + (−2.33) = 1.24 eV when F-rich and −0.33 − (−1.54) + (0.03) = 1.24 eV when F-poor.

##### Charge −2, started with one Ga reduced by two

VASP printed this energy after each step of the relaxation, in eV, and then these last iterations.

```
   1 F= -.82076648E+03 E0= -.82076648E+03  d E =-.575629E-23
   1 F= -.82233432E+03 E0= -.82233432E+03  d E =-.822334E+03
   2 F= -.82302834E+03 E0= -.82302834E+03  d E =-.823028E+03
   3 F= -.82338924E+03 E0= -.82338924E+03  d E =-.823389E+03
   4 F= -.82361877E+03 E0= -.82361877E+03  d E =-.823619E+03
   5 F= -.82372805E+03 E0= -.82372805E+03  d E =-.823728E+03
   6 F= -.82379149E+03 E0= -.82379149E+03  d E =-.823791E+03
   7 F= -.82384127E+03 E0= -.82384127E+03  d E =-.823841E+03
   8 F= -.82387503E+03 E0= -.82387503E+03  d E =-.823875E+03
   9 F= -.82389749E+03 E0= -.82389749E+03  d E =-.823897E+03
  10 F= -.82390976E+03 E0= -.82390976E+03  d E =-.823910E+03
  11 F= -.82391743E+03 E0= -.82391743E+03  d E =-.823917E+03
  12 F= -.82392123E+03 E0= -.82392123E+03  d E =-.823921E+03
  13 F= -.82392348E+03 E0= -.82392348E+03  d E =-.823923E+03
  14 F= -.82392524E+03 E0= -.82392524E+03  d E =-.823925E+03
  15 F= -.82392642E+03 E0= -.82392642E+03  d E =-.823926E+03
  16 F= -.82392641E+03 E0= -.82392641E+03  d E =-.823926E+03
  17 F= -.82392653E+03 E0= -.82392653E+03  d E =-.823927E+03
   1 F= -.82392662E+03 E0= -.82392662E+03  d E =-.173103E-19

       N       E                     dE             d eps       ncg     rms          rms(c)
...
DAV:   2    -0.823952319727E+03    0.30539E-01   -0.19607E-01   684   0.131E+00    0.753E-01
DAV:   3    -0.823929230511E+03    0.23089E-01   -0.32474E-02   664   0.827E-01    0.286E-01
DAV:   4    -0.823926864572E+03    0.23659E-02   -0.36863E-02   712   0.760E-01    0.164E-01
DAV:   5    -0.823926892716E+03   -0.28143E-04   -0.82480E-03   824   0.289E-01    0.103E-01
DAV:   6    -0.823926677907E+03    0.21481E-03   -0.31705E-03   656   0.171E-01    0.690E-02
DAV:   7    -0.823926622456E+03    0.55452E-04   -0.39790E-04   384   0.865E-02
   1 F= -.82392662E+03 E0= -.82392662E+03  d E =-.173103E-19

  free  energy   TOTEN  =      -823.92662246 eV
  energy  without entropy=     -823.92662246  energy(sigma->0) =     -823.92662246
```

It has 2 electrons more than the nominal charges would give. It started from the atoms of charge 0, with that cation's neighbours pushed out. In 19 steps F fell by 3.16 eV, E0 ended at −823.9266 eV, and the largest force ended at 0.062 eV/Å. Its electrons are even in number, and this run had no unpaired spins. The relaxation and the second sampling of k took 51 min of wall time on 16 CPU cores.

Its atoms are F 1 to 63, Ga 64 to 70 and Sb 71 to 84. These are the relaxed atoms nearest to the defect, and any others that moved far.

| Atom | From the defect (Å) | Offset x, y, z (Å) | Moved (Å) |
|---|---|---|---|
| Ga66 (the defect's) | 0.00 | 0.00 0.00 0.00 | 0.32 |
| F13 | 2.04 | 1.54 −0.36 1.29 | 0.54 |
| F36 | 2.24 | 1.62 0.27 −1.51 | 0.56 |
| F5 | 2.61 | −1.15 0.24 2.33 | 0.24 |
| F14 | 2.85 | −1.30 −2.26 1.16 | 0.09 |
| F1 | 2.94 | 0.10 2.57 1.42 | 0.93 |
| F27 | 2.95 | −1.60 2.39 −0.68 | 0.31 |
| F25 | 2.98 | −0.09 −2.78 −1.07 | 0.11 |
| F33 | 3.24 | 0.92 2.86 −1.22 | 0.59 |
| F40 | 3.40 | −1.26 0.89 −3.03 | 0.09 |
| F55 | 3.63 | −3.45 −0.68 0.93 | 0.06 |
| Ga68 | 3.64 | 2.25 1.85 −2.19 | 0.20 |
| F15 | 3.83 | −3.50 0.66 −1.41 | 0.03 |
| Sb71 | 3.90 | −1.93 −1.38 3.09 | 0.15 |
| Sb74 | 4.24 | 0.10 4.24 0.08 | 0.40 |
| F11 | 5.34 | −1.04 4.49 2.70 | 0.43 |
| F62 | 5.39 | 2.90 3.53 −2.86 | 0.30 |
| F4 | 5.70 | 1.25 5.43 −1.18 | 0.41 |

VASP's levels round the last filled one were these, in eV.

```
 k-point     1 :       0.2300   -0.2300   -0.2500
  band No.  band energies     occupation
    297       0.1783      2.00000
    298       0.2640      2.00000
    299       0.3761      2.00000
    300       0.5387      2.00000
    301       0.5561      2.00000
    302       2.3706      2.00000
    303       5.5446      0.00000
    304       5.6924      0.00000
    305       5.7446      0.00000
    306       5.8811      0.00000
    307       5.9817      0.00000
    308       6.0574      0.00000
```

The mean potential at the atoms differs from the perfect cell's so that +0.107 eV is added to each, and the perfect cell's highest filled level, 0.519 eV, is taken away. The shares are from VASP's projections on the atoms.

| Band | Level (eV) | Filling | Atoms spanned | Largest shares |
|---|---|---|---|---|
| 300 | 0.13 | 1.00 | 10.9 | Sb75 23%, F13 12%, F30 9% |
| 301 | 0.14 | 1.00 | 8.6 | Sb74 27%, F1 13%, F4 11% |
| 302 | 1.96 | 1.00 | 2.3 | Ga66 63%, F13 12%, F36 8% |
| 303 | 5.13 | 0.00 | 31.2 | Ga64 9%, Ga67 8%, Ga65 5% |

VASP's potentials at the atoms were these, in eV.

```
       1 -80.8882       2 -81.2426       3 -81.6868       4 -81.0900       5 -81.3534
       6 -81.2738       7 -81.7798       8 -81.8236       9 -81.0860      10 -82.2358
      11 -81.6202      12 -81.9366      13 -80.0254      14 -81.8611      15 -81.9723
      16 -81.0836      17 -81.4006      18 -81.8343      19 -81.9687      20 -81.8495
      21 -81.9405      22 -81.4782      23 -81.3748      24 -81.7965      25 -81.6848
      26 -82.0554      27 -80.6575      28 -81.9136      29 -81.6284      30 -80.7317
      31 -81.9084      32 -81.3750      33 -82.1077      34 -81.2768      35 -82.0181
      36 -80.7059      37 -81.1435      38 -81.4188      39 -81.7226      40 -81.9035
      41 -81.8717      42 -81.9259      43 -81.5431      44 -81.4512      45 -81.8075
      46 -81.7252      47 -82.0827      48 -81.2606      49 -81.8095      50 -81.5484
      51 -81.2241      52 -82.2056      53 -81.4247      54 -81.7740      55 -81.3443
      56 -81.4977      57 -82.0298      58 -81.1421      59 -81.0580      60 -81.2659
      61 -81.9275      62 -81.9051      63 -81.9648      64 -72.5624      65 -72.3916
      66 -70.4433      67 -72.5281      68 -72.2914      69 -72.4824      70 -72.4914
      71 -96.1897      72 -96.4631      73 -96.4337      74 -96.3560      75 -96.2515
      76 -96.3830      77 -96.3762      78 -96.4761      79 -96.5978      80 -96.3613
      81 -96.5822      82 -96.4340      83 -96.4526      84 -96.6133
```

The point-charge model gives +0.753 eV for the images. Beyond 5.23 Å the 43 far atoms' potentials differ from the model's by +0.005 V, with a scatter of 0.175 V. So E_corr = 0.753 − (−2)(0.005) = +0.763 eV.

E_defect − E_perfect = −823.9266 − (−845.8696) = 21.943 eV.

With the second sampling of k the same atoms gave this.

```
   1 F= -.82388166E+03 E0= -.82388166E+03  d E =-.203496E-30
```

There the difference is −823.8817 − (−845.8273) = 21.946 eV. The error bar is √(0.003² + 0.350² + 0.002²), which is rounded to 0.35 eV.

Against the pure elements, with E_F = 0, E_f = 21.943 + (0.763) − (−11.032) + (−25.543) + (−2)(−0.022) = 8.24 ± 0.35 eV. It becomes 8.24 − (−3.90) + (−2.33) = 9.81 eV when F-rich and 8.24 − (−1.54) + (0.03) = 9.81 eV when F-poor.

##### Its transition levels

Its lowest states cross where E_F = (−0.33 − (−3.02))/2 = 1.35 eV, from +2 to 0 and E_F = (8.24 − (−0.33))/2 = 4.29 eV, from 0 to −2.

#### The Sb vacancy, on site Sb5

##### Charge +1, started with one Sb oxidised by two

VASP printed this energy after each step of the relaxation, in eV, and then these last iterations.

```
   1 F= -.81245826E+03 E0= -.81245826E+03  d E =-.264010E-24
   1 F= -.81405480E+03 E0= -.81405480E+03  d E =-.814055E+03
   2 F= -.81442387E+03 E0= -.81442387E+03  d E =-.814424E+03
   3 F= -.81478911E+03 E0= -.81478911E+03  d E =-.814789E+03
   4 F= -.81497239E+03 E0= -.81497239E+03  d E =-.814972E+03
   5 F= -.81519880E+03 E0= -.81519880E+03  d E =-.815199E+03
   6 F= -.81543538E+03 E0= -.81543538E+03  d E =-.815435E+03
   7 F= -.81564316E+03 E0= -.81564316E+03  d E =-.815643E+03
   8 F= -.81583105E+03 E0= -.81583105E+03  d E =-.815831E+03
   9 F= -.81562930E+03 E0= -.81562930E+03  d E =-.815629E+03
  10 F= -.81604024E+03 E0= -.81604024E+03  d E =-.816040E+03
  11 F= -.81623177E+03 E0= -.81623177E+03  d E =-.816232E+03
  12 F= -.81628790E+03 E0= -.81628790E+03  d E =-.816288E+03
  13 F= -.81635278E+03 E0= -.81635278E+03  d E =-.816353E+03
  14 F= -.81638312E+03 E0= -.81638312E+03  d E =-.816383E+03
  15 F= -.81640145E+03 E0= -.81640145E+03  d E =-.816401E+03
  16 F= -.81643085E+03 E0= -.81643085E+03  d E =-.816431E+03
  17 F= -.81644635E+03 E0= -.81644635E+03  d E =-.816446E+03
  18 F= -.81646222E+03 E0= -.81646222E+03  d E =-.816462E+03
  19 F= -.81647183E+03 E0= -.81647183E+03  d E =-.816472E+03
  20 F= -.81648093E+03 E0= -.81648093E+03  d E =-.816481E+03
  21 F= -.81648908E+03 E0= -.81648908E+03  d E =-.816489E+03
  22 F= -.81649764E+03 E0= -.81649764E+03  d E =-.816498E+03
  23 F= -.81650523E+03 E0= -.81650523E+03  d E =-.816505E+03
  24 F= -.81651118E+03 E0= -.81651118E+03  d E =-.816511E+03
  25 F= -.81651444E+03 E0= -.81651444E+03  d E =-.816514E+03
  26 F= -.81651760E+03 E0= -.81651760E+03  d E =-.816518E+03
  27 F= -.81652090E+03 E0= -.81652090E+03  d E =-.816521E+03
  28 F= -.81652320E+03 E0= -.81652320E+03  d E =-.816523E+03
   1 F= -.81652498E+03 E0= -.81652498E+03  d E =-.289449E-27
   1 F= -.81651968E+03 E0= -.81651968E+03  d E =-.165579E-23
   1 F= -.81652639E+03 E0= -.81652639E+03  d E =-.358587E-24
   1 F= -.81652662E+03 E0= -.81652662E+03  d E =-.279708E-30
   1 F= -.81652669E+03 E0= -.81652669E+03  d E =-.934813E-20
   1 F= -.81652694E+03 E0= -.81652694E+03  d E =-.450799E-27

       N       E                     dE             d eps       ncg     rms          rms(c)
...
DAV:   5    -0.816530151902E+03    0.49587E-02   -0.99988E-02   880   0.104E+00    0.469E-01
DAV:   6    -0.816528983632E+03    0.11683E-02   -0.21873E-02   664   0.448E-01    0.274E-01
DAV:   7    -0.816528360850E+03    0.62278E-03   -0.52746E-03   808   0.364E-01    0.207E-01
DAV:   8    -0.816526769422E+03    0.15914E-02   -0.11625E-02   936   0.615E-01    0.150E-01
DAV:   9    -0.816527066453E+03   -0.29703E-03   -0.52552E-03   656   0.182E-01    0.178E-01
DAV:  10    -0.816526938598E+03    0.12785E-03   -0.37887E-04   416   0.640E-02
   1 F= -.81652694E+03 E0= -.81652694E+03  d E =-.450799E-27

  free  energy   TOTEN  =      -816.52693860 eV
  energy  without entropy=     -816.52693860  energy(sigma->0) =     -816.52693860
```

It has 4 holes more than the nominal charges would give. It started from the atoms of charge −1, with that cation's neighbours drawn in. In 35 steps F fell by 4.07 eV, E0 ended at −816.5269 eV, and the largest force ended at 0.204 eV/Å. Its electrons are even in number, and this run had no unpaired spins. The relaxation and the second sampling of k took 60 min of wall time on 16 CPU cores.

Its atoms are F 1 to 63, Ga 64 to 69 and Sb 70 to 83. These are the relaxed atoms nearest to the defect, and any others that moved far.

| Atom | From the defect (Å) | Offset x, y, z (Å) | Moved (Å) |
|---|---|---|---|
| F4 | 2.01 | 1.54 0.76 −1.03 | 0.63 |
| F56 | 2.25 | 0.30 1.90 1.16 | 0.42 |
| F7 | 2.56 | 1.04 −1.12 2.05 | 1.28 |
| F27 | 2.92 | −1.44 −2.45 −0.65 | 0.15 |
| F2 | 2.98 | −1.25 1.56 −2.21 | 0.24 |
| F11 | 2.99 | −1.24 −0.03 2.72 | 0.52 |
| F49 | 3.16 | −3.01 −0.38 0.90 | 0.27 |
| F1 | 3.30 | 0.71 −3.14 0.72 | 0.66 |
| F33 | 3.51 | 0.53 0.02 −3.47 | 2.43 |
| Sb75 | 3.60 | 2.08 0.78 −2.82 | 0.60 |
| Sb82 | 3.67 | −2.16 −1.73 2.41 | 0.59 |
| F41 | 3.67 | −1.88 −1.01 −2.99 | 0.10 |
| Sb79 | 3.74 | −0.49 2.26 2.94 | 0.36 |
| F62 | 3.92 | 2.68 −1.13 −2.63 | 0.45 |
| Ga67 | 4.36 | 2.22 −2.98 −2.29 | 0.41 |
| Sb73 | 4.36 | 2.25 −1.76 3.30 | 0.41 |
| F3 | 4.40 | 1.70 2.59 −3.12 | 0.75 |
| F55 | 4.56 | 2.68 3.51 1.12 | 0.32 |
| F23 | 4.56 | 3.82 1.19 −2.18 | 0.41 |
| Sb72 | 4.68 | −0.20 −4.67 0.08 | 0.31 |
| F36 | 4.77 | 1.24 −4.35 −1.51 | 0.44 |
| F26 | 4.88 | 2.98 −3.14 2.25 | 1.50 |
| F17 | 4.90 | 1.47 −0.69 4.62 | 0.44 |
| F10 | 5.06 | −1.29 −2.03 4.44 | 0.37 |

VASP's levels round the last filled one were these, in eV.

```
 k-point     1 :       0.2300   -0.2300   -0.2500
  band No.  band energies     occupation
    289      -0.1390      2.00000
    290      -0.0795      2.00000
    291       0.0620      2.00000
    292       0.1130      2.00000
    293       0.2886      2.00000
    294       0.5106      2.00000
    295       4.0431      0.00000
    296       4.3385      0.00000
    297       5.0569      0.00000
    298       5.3014      0.00000
    299       5.3917      0.00000
    300       5.5876      0.00000
```

The mean potential at the atoms differs from the perfect cell's so that +0.467 eV is added to each, and the perfect cell's highest filled level, 0.519 eV, is taken away. The shares are from VASP's projections on the atoms.

| Band | Level (eV) | Filling | Atoms spanned | Largest shares |
|---|---|---|---|---|
| 293 | 0.24 | 1.00 | 14.2 | Sb70 17%, Sb81 14%, F55 7% |
| 294 | 0.46 | 1.00 | 7.6 | Sb79 30%, F56 14%, Sb81 9% |
| 295 | 3.99 | 0.00 | 7.1 | Sb73 33%, F7 8%, F17 8% |
| 296 | 4.29 | 0.00 | 6.9 | Sb75 33%, F33 10%, F4 8% |
| 297 | 5.00 | 0.00 | 16.7 | Sb76 19%, Ga64 10%, Ga69 6% |

VASP's potentials at the atoms were these, in eV.

```
       1 -81.0317       2 -80.8784       3 -82.1436       4 -81.8747       5 -82.2425
       6 -81.2105       7 -81.9609       8 -82.3912       9 -81.2015      10 -82.4497
      11 -81.6289      12 -82.4015      13 -81.2261      14 -82.1359      15 -81.7397
      16 -83.2117      17 -82.2337      18 -81.5859      19 -82.5564      20 -82.0145
      21 -82.5773      22 -81.9408      23 -82.4024      24 -81.9651      25 -81.7209
      26 -82.4242      27 -80.8400      28 -81.9763      29 -81.5068      30 -81.4507
      31 -83.0273      32 -82.4034      33 -81.8382      34 -81.5816      35 -82.1148
      36 -82.3136      37 -81.9041      38 -81.2957      39 -81.7276      40 -81.9903
      41 -81.6691      42 -82.6408      43 -81.4986      44 -81.5943      45 -81.7658
      46 -82.0259      47 -81.9994      48 -81.9945      49 -82.5742      50 -81.2807
      51 -81.0857      52 -82.3894      53 -82.3101      54 -82.1807      55 -81.3544
      56 -80.7593      57 -82.7076      58 -80.9697      59 -81.2931      60 -82.7060
      61 -82.3847      62 -83.2224      63 -82.1065      64 -73.4446      65 -72.5445
      66 -72.8456      67 -73.2982      68 -72.4513      69 -72.6878      70 -96.5671
      71 -96.2090      72 -96.1934      73 -98.0474      74 -96.7157      75 -97.7840
      76 -96.7995      77 -96.6990      78 -96.6569      79 -96.0130      80 -96.4911
      81 -96.2594      82 -96.5725      83 -97.1037
```

F16, 5.1 Å away, lies 1.9 V from the far atoms' median. So the alignment leaves out Ga64.

The point-charge model gives +0.188 eV for the images. Beyond 5.23 Å the 37 remaining far atoms' potentials differ from the model's by +0.486 V, with a scatter of 0.350 V. So E_corr = 0.188 − (+1)(0.486) = −0.298 eV.

E_defect − E_perfect = −816.5269 − (−845.8696) = 29.343 eV.

With the second sampling of k the same atoms gave this.

```
   1 F= -.81648658E+03 E0= -.81648658E+03  d E =-.434815E-40
```

There the difference is −816.4866 − (−845.8273) = 29.341 eV. The error bar is √(0.002² + 0.350² + 0.006²), which is rounded to 0.35 eV.

Against the pure elements, with E_F = 0, E_f = 29.343 + (−0.298) + (−25.543) + (+1)(−0.022) = 3.48 ± 0.35 eV. It becomes 3.48 + (−2.33) = 1.15 eV when F-rich and 3.48 + (0.03) = 3.51 eV when F-poor.

##### Charge +1, another start

VASP printed this energy after each step of the relaxation, in eV, and then these last iterations.

```
   1 F= -.80621623E+03 E0= -.80621349E+03  d E =-.546913E-02  mag=     4.0000
   1 F= -.80844191E+03 E0= -.80843787E+03  d E =-.808442E+03  mag=     4.0000
   2 F= -.80923726E+03 E0= -.80923721E+03  d E =-.809237E+03  mag=     4.0000
   3 F= -.81027143E+03 E0= -.81027143E+03  d E =-.810271E+03  mag=     4.0000
   4 F= -.80995106E+03 E0= -.80995106E+03  d E =-.809951E+03  mag=     4.0000
   5 F= -.81073195E+03 E0= -.81073195E+03  d E =-.810732E+03  mag=     4.0000
   6 F= -.81131492E+03 E0= -.81131492E+03  d E =-.811315E+03  mag=     4.0000
   7 F= -.81162223E+03 E0= -.81162223E+03  d E =-.811622E+03  mag=     4.0000
   8 F= -.81211458E+03 E0= -.81211458E+03  d E =-.812115E+03  mag=     4.0000
   9 F= -.81226530E+03 E0= -.81226530E+03  d E =-.812265E+03  mag=     4.0000
  10 F= -.81244237E+03 E0= -.81244237E+03  d E =-.812442E+03  mag=     4.0000
  11 F= -.81251109E+03 E0= -.81251109E+03  d E =-.812511E+03  mag=     4.0000
  12 F= -.81261681E+03 E0= -.81261681E+03  d E =-.812617E+03  mag=     4.0000
  13 F= -.81264717E+03 E0= -.81264717E+03  d E =-.812647E+03  mag=     4.0000
  14 F= -.81268525E+03 E0= -.81268525E+03  d E =-.812685E+03  mag=     4.0000
  15 F= -.81270712E+03 E0= -.81270712E+03  d E =-.812707E+03  mag=     4.0000
  16 F= -.81273011E+03 E0= -.81273011E+03  d E =-.812730E+03  mag=     4.0000
  17 F= -.81274445E+03 E0= -.81274445E+03  d E =-.812744E+03  mag=     4.0000
  18 F= -.81275972E+03 E0= -.81275972E+03  d E =-.812760E+03  mag=     4.0000
  19 F= -.81277818E+03 E0= -.81277818E+03  d E =-.812778E+03  mag=     4.0000
  20 F= -.81278174E+03 E0= -.81278174E+03  d E =-.812782E+03  mag=     4.0000
  21 F= -.81279906E+03 E0= -.81279906E+03  d E =-.812799E+03  mag=     4.0000
  22 F= -.81280619E+03 E0= -.81280619E+03  d E =-.812806E+03  mag=     4.0000
  23 F= -.81280961E+03 E0= -.81280961E+03  d E =-.812810E+03  mag=     4.0000
  24 F= -.81281983E+03 E0= -.81281983E+03  d E =-.812820E+03  mag=     4.0000
  25 F= -.81282359E+03 E0= -.81282359E+03  d E =-.812824E+03  mag=     4.0000
  26 F= -.81282922E+03 E0= -.81282922E+03  d E =-.812829E+03  mag=     4.0000
  27 F= -.81283195E+03 E0= -.81283195E+03  d E =-.812832E+03  mag=     4.0000
  28 F= -.81283539E+03 E0= -.81283539E+03  d E =-.812835E+03  mag=     4.0000
   1 F= -.81283747E+03 E0= -.81283747E+03  d E =-.110094E-21  mag=     4.0000

       N       E                     dE             d eps       ncg     rms          rms(c)
DAV:   1    -0.812837472233E+03   -0.81284E+03   -0.69458E-05   810   0.241E-02    0.325E-03
DAV:   2    -0.812837467040E+03    0.51933E-05   -0.55947E-06   720   0.756E-03    0.347E-03
DAV:   3    -0.812837465459E+03    0.15809E-05   -0.15252E-06   720   0.397E-03    0.392E-03
DAV:   4    -0.812837467652E+03   -0.21930E-05   -0.64545E-07   720   0.312E-03
   1 F= -.81283747E+03 E0= -.81283747E+03  d E =-.110094E-21  mag=     4.0000

  free  energy   TOTEN  =      -812.83746765 eV
  energy  without entropy=     -812.83746765  energy(sigma->0) =     -812.83746765
```

It has 4 holes more than the nominal charges would give. It started from the perfect crystal's positions, with the bonds round one or two ions bent to hold the extra charge, slightly shaken. In 30 steps F fell by 6.62 eV, E0 ended at −812.8375 eV, and the largest force ended at 0.081 eV/Å. The cell's moment is 4.00 μB. The relaxation and the second sampling of k took 42 min of wall time on 60 CPU cores.

Its atoms are F 1 to 63, Ga 64 to 69 and Sb 70 to 83. These are the relaxed atoms nearest to the defect, and any others that moved far or hold much spin, with the moments that VASP found in their spheres.

| Atom | From the defect (Å) | Offset x, y, z (Å) | Moved (Å) | Moment (μB) |
|---|---|---|---|---|
| F56 | 2.06 | −0.16 1.61 1.27 | 0.21 | 0.11 |
| F33 | 2.27 | 0.76 −1.53 −1.49 | 0.32 | 0.01 |
| F4 | 2.61 | 1.54 1.50 −1.48 | 0.65 | 0.16 |
| F7 | 2.61 | 0.70 −1.08 2.27 | 1.65 | 0.14 |
| F2 | 3.04 | −1.07 1.60 −2.36 | 0.32 | 0.01 |
| F27 | 3.24 | −1.33 −2.92 −0.47 | 0.60 | 0.12 |
| F11 | 3.31 | −1.35 0.18 3.02 | 0.83 | 0.06 |
| F1 | 3.47 | 1.00 −3.19 0.95 | 0.87 | 0.02 |
| F49 | 3.48 | −3.20 −0.48 1.28 | 0.26 | 0.00 |
| F41 | 3.49 | −1.74 −1.05 −2.83 | 0.24 | 0.00 |
| F46 | 3.73 | −3.42 1.11 −0.97 | 0.26 | 0.00 |
| Sb79 | 3.81 | −0.55 2.22 3.05 | 0.27 | 0.35 |
| Ga67 | 3.94 | 2.03 −2.53 −2.23 | 0.07 | 0.00 |
| F55 | 4.04 | 2.55 2.99 0.95 | 0.32 | 0.00 |
| Sb75 | 4.05 | 2.18 1.07 −3.25 | 0.32 | 0.31 |
| F12 | 4.07 | −3.62 −1.46 −1.16 | 0.47 | 0.00 |
| F62 | 4.13 | 2.87 −0.81 −2.85 | 0.32 | 0.07 |
| F32 | 4.27 | 3.40 −0.35 2.56 | 0.38 | 0.10 |
| Sb73 | 4.28 | 2.22 −1.77 3.20 | 0.37 | 0.33 |
| Sb72 | 4.48 | −0.08 −4.47 0.12 | 0.29 | 0.34 |
| F36 | 4.62 | 1.13 −4.23 −1.45 | 0.32 | 0.08 |
| F23 | 4.91 | 3.84 1.65 −2.56 | 0.59 | 0.01 |
| F5 | 4.96 | −1.09 −4.45 1.91 | 0.33 | 0.08 |
| F17 | 5.00 | 1.64 −0.73 4.67 | 0.52 | 0.01 |
| F10 | 5.24 | −1.05 −2.03 4.72 | 0.34 | 0.00 |
| F60 | 5.92 | 3.23 0.81 −4.90 | 0.29 | 0.12 |
| F13 | 5.95 | 1.14 −5.78 0.84 | 0.59 | 0.12 |

VASP's levels round the last filled one were these, in eV.

```
 spin component 1
 k-point     1 :       0.2300   -0.2300   -0.2500
  band No.  band energies     occupation
    291       0.0073      1.00000
    292       0.0529      1.00000
    293       0.1126      1.00000
    294       0.3545      1.00000
    295       0.3977      1.00000
    296       0.4918      1.00000
    297       5.2313      0.00000
    298       5.4504      0.00000
    299       5.5267      0.00000
    300       5.5984      0.00000
    301       5.7838      0.00000
    302       5.8269      0.00000
 spin component 2
 k-point     1 :       0.2300   -0.2300   -0.2500
  band No.  band energies     occupation
    287      -0.2894      1.00000
    288      -0.1978      1.00000
    289      -0.1231      1.00000
    290      -0.0646      1.00000
    291       0.0634      1.00000
    292       0.1249      1.00000
    293       1.3467      0.00000
    294       1.4374      0.00000
    295       1.6161      0.00000
    296       1.8108      0.00000
    297       5.3072      0.00000
    298       5.5065      0.00000
```

The mean potential at the atoms differs from the perfect cell's so that +0.459 eV is added to each, and the perfect cell's highest filled level, 0.519 eV, is taken away. The shares are from VASP's projections on the atoms.

| Spin | Band | Level (eV) | Filling | Atoms spanned | Largest shares |
|---|---|---|---|---|---|
| up | 294 | 0.29 | 1.00 | 12.7 | Sb75 20%, F60 10%, F4 10% |
| up | 295 | 0.34 | 1.00 | 14.2 | Sb79 22%, F56 6%, Sb75 5% |
| up | 296 | 0.43 | 1.00 | 6.2 | Sb73 34%, F7 13%, F32 11% |
| up | 297 | 5.17 | 0.00 | 16.1 | Sb70 16%, Ga64 15%, Ga65 8% |
| down | 292 | 0.07 | 1.00 | 12.7 | Sb76 20%, Sb74 9%, F48 8% |
| down | 293 | 1.29 | 0.00 | 9.7 | Sb72 21%, Sb79 19%, F27 7% |
| down | 294 | 1.38 | 0.00 | 10 | Sb79 22%, Sb72 17%, F56 6% |
| down | 295 | 1.56 | 0.00 | 5 | Sb75 38%, F4 17%, F60 13% |
| down | 296 | 1.75 | 0.00 | 5.2 | Sb73 38%, F7 14%, F32 11% |

VASP's potentials at the atoms were these, in eV.

```
       1 -82.0360       2 -81.2015       3 -82.6052       4 -81.7880       5 -82.8257
       6 -81.1596       7 -81.6603       8 -82.3499       9 -81.5447      10 -82.3761
      11 -82.0869      12 -82.1449      13 -82.0461      14 -82.2157      15 -82.0266
      16 -82.6688      17 -81.9348      18 -82.0923      19 -82.3333      20 -81.8357
      21 -82.2581      22 -81.7084      23 -81.8302      24 -81.9782      25 -81.8863
      26 -82.2240      27 -82.6980      28 -82.0362      29 -82.0813      30 -81.6781
      31 -82.5170      32 -82.1708      33 -79.7985      34 -81.2830      35 -82.2060
      36 -82.6149      37 -80.9808      38 -81.2271      39 -82.0856      40 -82.1863
      41 -81.7764      42 -81.8858      43 -81.3496      44 -81.5594      45 -81.6822
      46 -81.7689      47 -82.2700      48 -81.3438      49 -82.2012      50 -81.8003
      51 -81.8837      52 -82.1528      53 -81.4445      54 -82.2429      55 -81.4248
      56 -81.2849      57 -82.2012      58 -81.2776      59 -81.6263      60 -82.1543
      61 -81.8495      62 -82.5122      63 -81.8961      64 -73.1411      65 -72.9338
      66 -72.5673      67 -72.2503      68 -72.5889      69 -72.5526      70 -96.9302
      71 -96.5475      72 -97.6846      73 -97.3916      74 -96.7230      75 -97.4467
      76 -96.4691      77 -96.3484      78 -96.7738      79 -97.4034      80 -96.6342
      81 -96.3899      82 -96.8919      83 -96.7521
```

The point-charge model gives +0.188 eV for the images. Beyond 5.23 Å the 44 far atoms' potentials differ from the model's by +0.479 V, with a scatter of 0.310 V. So E_corr = 0.188 − (+1)(0.479) = −0.291 eV.

E_defect − E_perfect = −812.8375 − (−845.8696) = 33.032 eV.

With the second sampling of k the same atoms gave this.

```
   1 F= -.81280075E+03 E0= -.81280075E+03  d E =-.184419E-21  mag=     4.0000
```

There the difference is −812.8007 − (−845.8273) = 33.027 eV. The error bar is √(0.006² + 0.310² + 0.008²), which is rounded to 0.31 eV.

Against the pure elements, with E_F = 0, E_f = 33.032 + (−0.291) + (−25.543) + (+1)(−0.022) = 7.18 ± 0.31 eV. It becomes 7.18 + (−2.33) = 4.85 eV when F-rich and 7.18 + (0.03) = 7.20 eV when F-poor. The first start shown for this charge has a formation energy lower by 3.696 eV, and that one counts.

##### Charge 0

VASP printed this energy after each step of the relaxation, in eV, and then these last iterations.

```
   1 F= -.80930103E+03 E0= -.80930039E+03  d E =-.129391E-02  mag=     1.0000
   1 F= -.81268176E+03 E0= -.81268176E+03  d E =-.812682E+03  mag=     1.0000
   2 F= -.81292905E+03 E0= -.81292904E+03  d E =-.812929E+03  mag=     1.0000
   3 F= -.81316523E+03 E0= -.81316522E+03  d E =-.813165E+03  mag=     1.0000
   4 F= -.81337221E+03 E0= -.81337220E+03  d E =-.813372E+03  mag=     1.0000
   5 F= -.81373462E+03 E0= -.81373461E+03  d E =-.813735E+03  mag=     1.0000
   6 F= -.81379287E+03 E0= -.81379287E+03  d E =-.813793E+03  mag=     1.0000
   7 F= -.81388414E+03 E0= -.81388414E+03  d E =-.813884E+03  mag=     1.0000
   8 F= -.81391091E+03 E0= -.81391091E+03  d E =-.813911E+03  mag=     1.0000
   9 F= -.81400048E+03 E0= -.81400048E+03  d E =-.814000E+03  mag=     1.0000
  10 F= -.81402866E+03 E0= -.81402866E+03  d E =-.814029E+03  mag=     1.0000
  11 F= -.81405161E+03 E0= -.81405161E+03  d E =-.814052E+03  mag=     1.0000
  12 F= -.81406213E+03 E0= -.81406213E+03  d E =-.814062E+03  mag=     1.0000
  13 F= -.81407320E+03 E0= -.81407320E+03  d E =-.814073E+03  mag=     1.0000
  14 F= -.81407788E+03 E0= -.81407788E+03  d E =-.814078E+03  mag=     1.0000
  15 F= -.81408281E+03 E0= -.81408281E+03  d E =-.814083E+03  mag=     1.0000
  16 F= -.81408690E+03 E0= -.81408690E+03  d E =-.814087E+03  mag=     1.0000
  17 F= -.81408883E+03 E0= -.81408883E+03  d E =-.814089E+03  mag=     1.0000
  18 F= -.81408914E+03 E0= -.81408914E+03  d E =-.814089E+03  mag=     1.0000
  19 F= -.81409100E+03 E0= -.81409100E+03  d E =-.814091E+03  mag=     1.0000
  20 F= -.81409221E+03 E0= -.81409221E+03  d E =-.814092E+03  mag=     1.0000
   1 F= -.81409290E+03 E0= -.81409290E+03  d E =-.380401E-35  mag=     1.0000

       N       E                     dE             d eps       ncg     rms          rms(c)
DAV:   1    -0.814092892776E+03   -0.81409E+03   -0.50580E-05   810   0.196E-02    0.331E-03
DAV:   2    -0.814092895414E+03   -0.26379E-05   -0.54513E-06   720   0.753E-03    0.396E-03
DAV:   3    -0.814092897905E+03   -0.24906E-05   -0.19163E-06   720   0.447E-03    0.512E-03
DAV:   4    -0.814092896044E+03    0.18605E-05   -0.84729E-07   720   0.640E-03
   1 F= -.81409290E+03 E0= -.81409290E+03  d E =-.380401E-35  mag=     1.0000

  free  energy   TOTEN  =      -814.09289604 eV
  energy  without entropy=     -814.09289604  energy(sigma->0) =     -814.09289604
```

It has 3 holes more than the nominal charges would give. It started from PET-MAD's structure, with the bonds round one or two ions bent to hold the extra charge, slightly shaken. In 22 steps F fell by 4.79 eV, E0 ended at −814.0929 eV, and the largest force ended at 0.039 eV/Å. The cell's moment is 1.00 μB. The relaxation and the second sampling of k took 46 min of wall time on 60 CPU cores.

Its atoms are F 1 to 63, Ga 64 to 69 and Sb 70 to 83. These are the relaxed atoms nearest to the defect, and any others that moved far or hold much spin, with the moments that VASP found in their spheres.

| Atom | From the defect (Å) | Offset x, y, z (Å) | Moved (Å) | Moment (μB) |
|---|---|---|---|---|
| F56 | 2.11 | 0.16 1.78 1.12 | 0.20 | 0.00 |
| F7 | 2.41 | 1.50 −0.76 1.72 | 0.74 | 0.16 |
| F4 | 2.55 | 1.45 1.54 −1.44 | 0.61 | 0.00 |
| F27 | 2.90 | −1.35 −2.49 −0.61 | 0.20 | 0.00 |
| F11 | 2.99 | −0.98 −0.19 2.82 | 0.31 | 0.00 |
| F2 | 3.04 | −1.28 1.54 −2.29 | 0.21 | 0.00 |
| F1 | 3.26 | 0.58 −3.02 1.08 | 0.40 | 0.01 |
| F49 | 3.39 | −3.14 −0.41 1.21 | 0.12 | 0.00 |
| F41 | 3.58 | −1.80 −1.03 −2.92 | 0.11 | 0.00 |
| F62 | 3.66 | 2.53 −0.76 −2.53 | 0.72 | 0.00 |
| Sb79 | 3.69 | −0.53 2.20 2.92 | 0.37 | 0.00 |
| F46 | 3.86 | −3.55 1.20 −0.90 | 0.11 | 0.00 |
| F48 | 3.87 | 2.96 −2.41 −0.65 | 0.24 | 0.00 |
| F33 | 3.97 | 0.71 0.58 −3.86 | 3.03 | 0.00 |
| Sb75 | 3.99 | 2.28 1.14 −3.07 | 0.49 | 0.00 |
| Sb73 | 4.27 | 2.33 −1.83 3.08 | 0.19 | 0.33 |
| F23 | 4.74 | 3.90 1.56 −2.20 | 0.47 | 0.00 |
| F13 | 5.73 | 1.20 −5.52 0.94 | 0.31 | 0.00 |

VASP's levels round the last filled one were these, in eV.

```
 spin component 1
 k-point     1 :       0.2300   -0.2300   -0.2500
  band No.  band energies     occupation
    290      -0.0667      1.00000
    291       0.0307      1.00000
    292       0.1090      1.00000
    293       0.2522      1.00000
    294       0.3015      1.00000
    295       0.5072      1.00000
    296       3.9765      0.00000
    297       5.2233      0.00000
    298       5.4481      0.00000
    299       5.5754      0.00000
    300       5.6401      0.00000
    301       5.7955      0.00000
 spin component 2
 k-point     1 :       0.2300   -0.2300   -0.2500
  band No.  band energies     occupation
    289      -0.1412      1.00000
    290      -0.0541      1.00000
    291       0.0365      1.00000
    292       0.1187      1.00000
    293       0.2562      1.00000
    294       0.5070      1.00000
    295       1.5157      0.00000
    296       3.9804      0.00000
    297       5.2385      0.00000
    298       5.4708      0.00000
    299       5.5879      0.00000
    300       5.6454      0.00000
```

The mean potential at the atoms differs from the perfect cell's so that +0.417 eV is added to each, and the perfect cell's highest filled level, 0.519 eV, is taken away. The shares are from VASP's projections on the atoms.

| Spin | Band | Level (eV) | Filling | Atoms spanned | Largest shares |
|---|---|---|---|---|---|
| up | 293 | 0.15 | 1.00 | 14.3 | Sb70 19%, Sb81 11%, F39 6% |
| up | 294 | 0.20 | 1.00 | 6.5 | Sb73 33%, F7 14%, F31 9% |
| up | 295 | 0.40 | 1.00 | 7.2 | Sb79 31%, F56 13%, F51 6% |
| up | 296 | 3.87 | 0.00 | 6 | Sb75 35%, F33 10%, F23 9% |
| down | 293 | 0.15 | 1.00 | 13.5 | Sb70 19%, Sb81 12%, F55 7% |
| down | 294 | 0.40 | 1.00 | 7.1 | Sb79 32%, F56 13%, F51 6% |
| down | 295 | 1.41 | 0.00 | 4.5 | Sb73 41%, F7 18%, F31 10% |
| down | 296 | 3.88 | 0.00 | 6 | Sb75 35%, F33 10%, F23 9% |

E_defect − E_perfect = −814.0929 − (−845.8696) = 31.777 eV.

With the second sampling of k the same atoms gave this.

```
   1 F= -.81405042E+03 E0= -.81405042E+03  d E =-.531477E-33  mag=     1.0000
```

There the difference is −814.0504 − (−845.8273) = 31.777 eV. The error bar is √(0.000² + 0.001²), which is rounded to 0.01 eV.

Against the pure elements, with E_F = 0, E_f = 31.777 + (−25.543) = 6.23 ± 0.01 eV. It becomes 6.23 + (−2.33) = 3.90 eV when F-rich and 6.23 + (0.03) = 6.26 eV when F-poor.

##### Charge −1, started with one Sb oxidised by two

VASP printed this energy after each step of the relaxation, in eV, and then these last iterations.

```
   1 F= -.81272650E+03 E0= -.81272650E+03  d E =-.947791E-12
   1 F= -.81307268E+03 E0= -.81307268E+03  d E =-.813073E+03
   2 F= -.81345806E+03 E0= -.81345806E+03  d E =-.813458E+03
   3 F= -.81354185E+03 E0= -.81354185E+03  d E =-.813542E+03
   4 F= -.81359824E+03 E0= -.81359824E+03  d E =-.813598E+03
   5 F= -.81361851E+03 E0= -.81361851E+03  d E =-.813619E+03
   6 F= -.81363690E+03 E0= -.81363690E+03  d E =-.813637E+03
   7 F= -.81364789E+03 E0= -.81364789E+03  d E =-.813648E+03
   8 F= -.81365341E+03 E0= -.81365341E+03  d E =-.813653E+03
   9 F= -.81365821E+03 E0= -.81365821E+03  d E =-.813658E+03
  10 F= -.81366046E+03 E0= -.81366046E+03  d E =-.813660E+03
  11 F= -.81366162E+03 E0= -.81366162E+03  d E =-.813662E+03
   1 F= -.81366166E+03 E0= -.81366166E+03  d E =-.885925E-36

       N       E                     dE             d eps       ncg     rms          rms(c)
...
DAV:   2    -0.813692341942E+03    0.31728E-01   -0.22126E-01   656   0.123E+00    0.792E-01
DAV:   3    -0.813666516760E+03    0.25825E-01   -0.29948E-02   648   0.842E-01    0.329E-01
DAV:   4    -0.813662263393E+03    0.42534E-02   -0.42596E-02   696   0.798E-01    0.178E-01
DAV:   5    -0.813662093059E+03    0.17033E-03   -0.10052E-02   792   0.338E-01    0.951E-02
DAV:   6    -0.813661780429E+03    0.31263E-03   -0.33150E-03   640   0.157E-01    0.795E-02
DAV:   7    -0.813661658240E+03    0.12219E-03   -0.72090E-04   528   0.124E-01
   1 F= -.81366166E+03 E0= -.81366166E+03  d E =-.885925E-36

  free  energy   TOTEN  =      -813.66165824 eV
  energy  without entropy=     -813.66165824  energy(sigma->0) =     -813.66165824
```

It has 2 holes more than the nominal charges would give. It started from the atoms of charge −2, with that cation's neighbours drawn in. In 13 steps F fell by 0.94 eV, E0 ended at −813.6617 eV, and the largest force ended at 0.062 eV/Å. Its electrons are even in number, and this run had no unpaired spins. The relaxation and the second sampling of k took 11 min of wall time on 16 CPU cores.

Its atoms are F 1 to 63, Ga 64 to 69 and Sb 70 to 83. These are the relaxed atoms nearest to the defect, and any others that moved far.

| Atom | From the defect (Å) | Offset x, y, z (Å) | Moved (Å) |
|---|---|---|---|
| F56 | 2.14 | 0.14 1.82 1.11 | 0.23 |
| F33 | 2.22 | 1.27 −0.87 −1.61 | 0.57 |
| F7 | 2.53 | 1.57 −0.97 1.73 | 0.87 |
| F4 | 2.74 | 1.33 1.95 −1.39 | 0.83 |
| F2 | 2.90 | −1.19 1.38 −2.26 | 0.11 |
| F11 | 2.96 | −0.97 −0.37 2.77 | 0.19 |
| F27 | 3.00 | −1.44 −2.53 −0.73 | 0.13 |
| F1 | 3.12 | 0.28 −2.91 1.09 | 0.17 |
| F49 | 3.37 | −3.13 −0.41 1.18 | 0.12 |
| Sb75 | 3.46 | 1.81 0.73 −2.86 | 0.64 |
| F41 | 3.67 | −1.74 −1.10 −3.04 | 0.06 |
| Sb79 | 3.71 | −0.58 2.23 2.90 | 0.31 |
| F46 | 3.90 | −3.54 1.33 −0.95 | 0.12 |
| Sb82 | 4.00 | −2.20 −1.87 2.76 | 0.19 |
| F23 | 4.14 | 3.53 0.93 −1.95 | 0.48 |
| Sb73 | 4.36 | 2.40 −1.81 3.16 | 0.26 |
| F26 | 4.98 | 3.10 −3.25 2.14 | 1.35 |
| F16 | 5.03 | 1.14 −3.17 3.74 | 0.64 |
| F3 | 5.62 | 2.15 3.20 −4.08 | 0.43 |
| F22 | 5.97 | 5.25 −2.72 0.85 | 0.30 |
| F53 | 6.47 | −5.78 −0.16 2.91 | 0.43 |
| Sb74 | 6.83 | −5.52 1.96 3.50 | 0.57 |
| F29 | 7.42 | 3.40 −4.83 4.50 | 0.33 |

VASP's levels round the last filled one were these, in eV.

```
 k-point     1 :       0.2300   -0.2300   -0.2500
  band No.  band energies     occupation
    290      -0.1236      2.00000
    291      -0.0185      2.00000
    292       0.1078      2.00000
    293       0.1706      2.00000
    294       0.3469      2.00000
    295       0.4913      2.00000
    296       3.9535      0.00000
    297       5.2560      0.00000
    298       5.3993      0.00000
    299       5.5316      0.00000
    300       5.6779      0.00000
    301       5.7817      0.00000
```

The mean potential at the atoms differs from the perfect cell's so that +0.368 eV is added to each, and the perfect cell's highest filled level, 0.519 eV, is taken away. The shares are from VASP's projections on the atoms.

| Band | Level (eV) | Filling | Atoms spanned | Largest shares |
|---|---|---|---|---|
| 294 | 0.20 | 1.00 | 21.1 | Sb70 12%, Sb79 9%, Sb81 9% |
| 295 | 0.34 | 1.00 | 9.8 | Sb79 20%, Sb81 18%, F56 13% |
| 296 | 3.80 | 0.00 | 5.9 | Sb73 36%, F7 10%, F17 8% |

VASP's potentials at the atoms were these, in eV.

```
       1 -81.2067       2 -81.2773       3 -81.0955       4 -81.0135       5 -82.1998
       6 -81.1465       7 -82.0332       8 -82.1291       9 -81.2961      10 -82.3742
      11 -81.5356      12 -81.9675      13 -81.0550      14 -82.0110      15 -81.9035
      16 -82.8900      17 -82.3236      18 -81.6993      19 -82.3558      20 -82.1325
      21 -82.2377      22 -81.8954      23 -81.8075      24 -82.0562      25 -81.7384
      26 -82.8129      27 -81.2195      28 -81.7726      29 -81.9705      30 -81.3684
      31 -83.1464      32 -82.4028      33 -81.9792      34 -81.5364      35 -81.6528
      36 -82.2949      37 -81.8096      38 -81.5564      39 -81.9262      40 -82.0952
      41 -81.9305      42 -82.3048      43 -81.1845      44 -81.6444      45 -81.9062
      46 -81.9299      47 -81.9395      48 -81.8441      49 -82.2384      50 -81.2469
      51 -81.1597      52 -82.4736      53 -82.1495      54 -82.1388      55 -81.3744
      56 -80.8224      57 -82.7296      58 -80.8844      59 -81.4624      60 -81.6194
      61 -81.8800      62 -81.3554      63 -82.1121      64 -72.9611      65 -72.5938
      66 -72.9521      67 -72.6805      68 -72.4815      69 -72.7276      70 -96.5112
      71 -96.5110      72 -96.2804      73 -98.2055      74 -96.5189      75 -96.4967
      76 -96.8597      77 -96.8578      78 -96.5968      79 -96.0718      80 -96.6588
      81 -96.2706      82 -96.6126      83 -96.7664
```

F16, 5.0 Å away, lies 1.8 V from the far atoms' median. So the alignment leaves out Ga64. Sb73, 4.4 Å away, lies 1.7 V from the far atoms' median. So the alignment leaves out F31.

The point-charge model gives +0.188 eV for the images. Beyond 5.23 Å the 39 remaining far atoms' potentials differ from the model's by +0.270 V, with a scatter of 0.309 V. So E_corr = 0.188 − (−1)(0.270) = +0.459 eV.

E_defect − E_perfect = −813.6617 − (−845.8696) = 32.208 eV.

With the second sampling of k the same atoms gave this.

```
   1 F= -.81361792E+03 E0= -.81361792E+03  d E =-.355179E-20
```

There the difference is −813.6179 − (−845.8273) = 32.209 eV. The error bar is √(0.001² + 0.309² + 0.001²), which is rounded to 0.31 eV.

Against the pure elements, with E_F = 0, E_f = 32.208 + (0.459) + (−25.543) + (−1)(−0.022) = 7.15 ± 0.31 eV. It becomes 7.15 + (−2.33) = 4.82 eV when F-rich and 7.15 + (0.03) = 7.17 eV when F-poor.

##### Charge −1, another start

VASP printed this energy after each step of the relaxation, in eV, and then these last iterations.

```
   1 F= -.80753268E+03 E0= -.80753268E+03  d E =-.308419E-15  mag=     2.0000
   1 F= -.80830027E+03 E0= -.80830027E+03  d E =-.808300E+03  mag=     2.0000
   2 F= -.80892172E+03 E0= -.80892172E+03  d E =-.808922E+03  mag=     2.0000
   3 F= -.80940426E+03 E0= -.80940426E+03  d E =-.809404E+03  mag=     2.0000
   4 F= -.80963436E+03 E0= -.80963436E+03  d E =-.809634E+03  mag=     2.0000
   5 F= -.80928034E+03 E0= -.80928034E+03  d E =-.809280E+03  mag=     2.0000
   6 F= -.80995013E+03 E0= -.80995013E+03  d E =-.809950E+03  mag=     2.0000
   7 F= -.81014325E+03 E0= -.81014325E+03  d E =-.810143E+03  mag=     2.0000
   8 F= -.81019360E+03 E0= -.81019360E+03  d E =-.810194E+03  mag=     2.0000
   9 F= -.81025485E+03 E0= -.81025485E+03  d E =-.810255E+03  mag=     2.0000
  10 F= -.81028275E+03 E0= -.81028275E+03  d E =-.810283E+03  mag=     2.0000
  11 F= -.81030210E+03 E0= -.81030210E+03  d E =-.810302E+03  mag=     2.0000
  12 F= -.81031604E+03 E0= -.81031604E+03  d E =-.810316E+03  mag=     2.0000
  13 F= -.81032266E+03 E0= -.81032266E+03  d E =-.810323E+03  mag=     2.0000
  14 F= -.81032855E+03 E0= -.81032855E+03  d E =-.810329E+03  mag=     2.0000
  15 F= -.81033573E+03 E0= -.81033573E+03  d E =-.810336E+03  mag=     2.0000
  16 F= -.81033777E+03 E0= -.81033777E+03  d E =-.810338E+03  mag=     2.0000
  17 F= -.81034073E+03 E0= -.81034073E+03  d E =-.810341E+03  mag=     2.0000
  18 F= -.81034246E+03 E0= -.81034246E+03  d E =-.810342E+03  mag=     2.0000
   1 F= -.81034411E+03 E0= -.81034411E+03  d E =-.457557E-12  mag=     2.0000

       N       E                     dE             d eps       ncg     rms          rms(c)
DAV:   1    -0.810344108500E+03   -0.81034E+03   -0.85233E-05   810   0.236E-02    0.509E-03
DAV:   2    -0.810344106044E+03    0.24559E-05   -0.66242E-06   780   0.739E-03    0.492E-03
DAV:   3    -0.810344105815E+03    0.22897E-06   -0.17998E-06   720   0.408E-03    0.440E-03
DAV:   4    -0.810344105375E+03    0.43995E-06   -0.94679E-07   720   0.405E-03
   1 F= -.81034411E+03 E0= -.81034411E+03  d E =-.457557E-12  mag=     2.0000

  free  energy   TOTEN  =      -810.34410538 eV
  energy  without entropy=     -810.34410538  energy(sigma->0) =     -810.34410538
```

It has 2 holes more than the nominal charges would give. It started from the perfect crystal's positions, with the bonds round one or two ions bent to hold the extra charge, slightly shaken. In 20 steps F fell by 2.81 eV, E0 ended at −810.3441 eV, and the largest force ended at 0.057 eV/Å. The cell's moment is 2.00 μB. The relaxation and the second sampling of k took 16 min of wall time on 60 CPU cores.

Its atoms are F 1 to 63, Ga 64 to 69 and Sb 70 to 83. These are the relaxed atoms nearest to the defect, and any others that moved far or hold much spin, with the moments that VASP found in their spheres.

| Atom | From the defect (Å) | Offset x, y, z (Å) | Moved (Å) | Moment (μB) |
|---|---|---|---|---|
| F4 | 2.03 | 1.61 0.33 −1.19 | 1.08 | 0.53 |
| F56 | 2.17 | 0.17 1.83 1.16 | 0.24 | 0.00 |
| F33 | 2.21 | 0.76 −1.37 −1.56 | 0.20 | 0.38 |
| F7 | 2.40 | 1.43 −0.82 1.74 | 0.82 | 0.15 |
| F2 | 2.96 | −1.16 1.53 −2.25 | 0.19 | 0.00 |
| F27 | 3.00 | −1.45 −2.56 −0.58 | 0.21 | 0.01 |
| F11 | 3.01 | −1.01 −0.20 2.83 | 0.31 | 0.00 |
| F1 | 3.34 | 0.68 −3.12 0.99 | 0.58 | 0.01 |
| F49 | 3.37 | −3.13 −0.42 1.18 | 0.14 | 0.00 |
| F41 | 3.55 | −1.76 −1.03 −2.91 | 0.14 | 0.00 |
| Sb79 | 3.75 | −0.55 2.25 2.95 | 0.32 | 0.00 |
| F46 | 3.89 | −3.56 1.24 −0.96 | 0.08 | 0.00 |
| Ga67 | 3.98 | 2.09 −2.55 −2.23 | 0.02 | 0.00 |
| Sb82 | 4.05 | −2.19 −1.76 2.91 | 0.14 | 0.00 |
| Sb73 | 4.28 | 2.35 −1.82 3.08 | 0.17 | 0.33 |
| F16 | 5.21 | 1.02 −3.35 3.87 | 0.37 | 0.09 |
| F13 | 5.84 | 1.18 −5.66 0.82 | 0.48 | 0.00 |

These pairs are much closer than any of their kind in the perfect crystal: F–F at 1.94 Å.

VASP's levels round the last filled one were these, in eV.

```
 spin component 1
 k-point     1 :       0.2300   -0.2300   -0.2500
  band No.  band energies     occupation
    291      -0.0906      1.00000
    292      -0.0518      1.00000
    293       0.1416      1.00000
    294       0.1736      1.00000
    295       0.4064      1.00000
    296       0.4746      1.00000
    297       5.3681      0.00000
    298       5.4463      0.00000
    299       5.5917      0.00000
    300       5.6900      0.00000
    301       5.7871      0.00000
    302       5.8364      0.00000
 spin component 2
 k-point     1 :       0.2300   -0.2300   -0.2500
  band No.  band energies     occupation
    289      -0.1077      1.00000
    290      -0.0637      1.00000
    291      -0.0429      1.00000
    292       0.1509      1.00000
    293       0.1810      1.00000
    294       0.4111      1.00000
    295       1.1998      0.00000
    296       1.7181      0.00000
    297       5.4031      0.00000
    298       5.4552      0.00000
    299       5.6068      0.00000
    300       5.7081      0.00000
```

The mean potential at the atoms differs from the perfect cell's so that +0.348 eV is added to each, and the perfect cell's highest filled level, 0.519 eV, is taken away. The shares are from VASP's projections on the atoms.

| Spin | Band | Level (eV) | Filling | Atoms spanned | Largest shares |
|---|---|---|---|---|---|
| up | 295 | 0.24 | 1.00 | 8.8 | Sb79 28%, F56 13%, F51 6% |
| up | 296 | 0.30 | 1.00 | 5.9 | Sb73 35%, F7 15%, F32 9% |
| up | 297 | 5.20 | 0.00 | 24.5 | Ga64 13%, Sb82 6%, Ga65 5% |
| down | 294 | 0.24 | 1.00 | 7.9 | Sb79 30%, F56 13%, F51 6% |
| down | 295 | 1.03 | 0.00 | 2.2 | F4 54%, F33 40% |
| down | 296 | 1.55 | 0.00 | 4.4 | Sb73 41%, F7 17%, F31 10% |

VASP's potentials at the atoms were these, in eV.

```
       1 -81.2997       2 -81.2259       3 -81.6064       4 -81.9263       5 -82.2182
       6 -81.3100       7 -81.5279       8 -82.1539       9 -81.3813      10 -82.3348
      11 -81.6431      12 -82.1587      13 -81.2195      14 -82.0873      15 -81.8233
      16 -82.4221      17 -81.9627      18 -81.7041      19 -82.2065      20 -82.0453
      21 -82.1764      22 -81.7813      23 -81.5582      24 -82.0357      25 -81.8129
      26 -82.2353      27 -81.1577      28 -82.0135      29 -82.1722      30 -81.5300
      31 -82.5268      32 -82.0340      33 -81.8738      34 -81.4656      35 -82.1781
      36 -82.1539      37 -81.1979      38 -81.5723      39 -81.9357      40 -82.1011
      41 -81.8886      42 -82.1713      43 -81.5409      44 -81.5554      45 -81.8184
      46 -81.8593      47 -82.1251      48 -81.4811      49 -82.2131      50 -81.1871
      51 -81.2179      52 -82.3132      53 -81.6652      54 -82.1274      55 -81.4877
      56 -80.8296      57 -82.2459      58 -81.0729      59 -81.5930      60 -81.8680
      61 -81.9192      62 -82.2393      63 -82.0576      64 -72.9224      65 -72.5938
      66 -72.7181      67 -72.5985      68 -72.4802      69 -72.6566      70 -96.5911
      71 -96.5287      72 -96.3322      73 -97.4162      74 -96.7209      75 -96.6581
      76 -96.6130      77 -96.6446      78 -96.7359      79 -96.1501      80 -96.6030
      81 -96.4631      82 -96.6919      83 -96.8423
```

The point-charge model gives +0.188 eV for the images. Beyond 5.23 Å the 43 far atoms' potentials differ from the model's by +0.277 V, with a scatter of 0.188 V. So E_corr = 0.188 − (−1)(0.277) = +0.465 eV.

E_defect − E_perfect = −810.3441 − (−845.8696) = 35.525 eV.

With the second sampling of k the same atoms gave this.

```
   1 F= -.81030102E+03 E0= -.81030102E+03  d E =-.737549E-12  mag=     2.0000
```

There the difference is −810.3010 − (−845.8273) = 35.526 eV. The error bar is √(0.001² + 0.188² + 0.001²), which is rounded to 0.19 eV.

Against the pure elements, with E_F = 0, E_f = 35.525 + (0.465) + (−25.543) + (−1)(−0.022) = 10.47 ± 0.19 eV. It becomes 10.47 + (−2.33) = 8.14 eV when F-rich and 10.47 + (0.03) = 10.50 eV when F-poor. The first start shown for this charge has a formation energy lower by 3.324 eV, and that one counts.

##### Charge −2

VASP printed this energy after each step of the relaxation, in eV, and then these last iterations.

```
   1 F= -.80593367E+03 E0= -.80593367E+03  d E =-.190916E-08  mag=     1.0000
   1 F= -.80826339E+03 E0= -.80826319E+03  d E =-.808263E+03  mag=     1.0000
   2 F= -.80895002E+03 E0= -.80894901E+03  d E =-.808950E+03  mag=     1.0000
   3 F= -.80958348E+03 E0= -.80958154E+03  d E =-.809583E+03  mag=     1.0000
   4 F= -.80968295E+03 E0= -.80968068E+03  d E =-.809683E+03  mag=     1.0000
   5 F= -.80999153E+03 E0= -.80998935E+03  d E =-.809992E+03  mag=     1.0000
   6 F= -.81019215E+03 E0= -.81019062E+03  d E =-.810192E+03  mag=     1.0000
   7 F= -.81042941E+03 E0= -.81042941E+03  d E =-.810429E+03  mag=     1.0000
   8 F= -.81056176E+03 E0= -.81056176E+03  d E =-.810562E+03  mag=     1.0000
   9 F= -.81060112E+03 E0= -.81060112E+03  d E =-.810601E+03  mag=     1.0000
  10 F= -.81065415E+03 E0= -.81065415E+03  d E =-.810654E+03  mag=     1.0000
  11 F= -.81070556E+03 E0= -.81070556E+03  d E =-.810706E+03  mag=     1.0000
  12 F= -.81075694E+03 E0= -.81075694E+03  d E =-.810757E+03  mag=     1.0000
  13 F= -.81077632E+03 E0= -.81077632E+03  d E =-.810776E+03  mag=     1.0000
  14 F= -.81079489E+03 E0= -.81079489E+03  d E =-.810795E+03  mag=     1.0000
  15 F= -.81080436E+03 E0= -.81080436E+03  d E =-.810804E+03  mag=     1.0000
  16 F= -.81081184E+03 E0= -.81081184E+03  d E =-.810812E+03  mag=     1.0000
  17 F= -.81081610E+03 E0= -.81081610E+03  d E =-.810816E+03  mag=     1.0000
  18 F= -.81082064E+03 E0= -.81082064E+03  d E =-.810821E+03  mag=     1.0000
  19 F= -.81082587E+03 E0= -.81082587E+03  d E =-.810826E+03  mag=     1.0000
  20 F= -.81083254E+03 E0= -.81083254E+03  d E =-.810833E+03  mag=     1.0000
  21 F= -.81083954E+03 E0= -.81083954E+03  d E =-.810840E+03  mag=     1.0000
  22 F= -.81084659E+03 E0= -.81084659E+03  d E =-.810847E+03  mag=     1.0000
  23 F= -.81085694E+03 E0= -.81085694E+03  d E =-.810857E+03  mag=     1.0000
  24 F= -.81087535E+03 E0= -.81087535E+03  d E =-.810875E+03  mag=     1.0000
  25 F= -.81084572E+03 E0= -.81084572E+03  d E =-.810846E+03  mag=     1.0000
  26 F= -.81088640E+03 E0= -.81088640E+03  d E =-.810886E+03  mag=     1.0000
  27 F= -.81090949E+03 E0= -.81090949E+03  d E =-.810909E+03  mag=     1.0000
  28 F= -.81092228E+03 E0= -.81092228E+03  d E =-.810922E+03  mag=     1.0000
  29 F= -.81093782E+03 E0= -.81093782E+03  d E =-.810938E+03  mag=     1.0000
  30 F= -.81095068E+03 E0= -.81095068E+03  d E =-.810951E+03  mag=     1.0000
  31 F= -.81095915E+03 E0= -.81095915E+03  d E =-.810959E+03  mag=     1.0000
  32 F= -.81096540E+03 E0= -.81096540E+03  d E =-.810965E+03  mag=     1.0000
  33 F= -.81096922E+03 E0= -.81096922E+03  d E =-.810969E+03  mag=     1.0000
  34 F= -.81097419E+03 E0= -.81097419E+03  d E =-.810974E+03  mag=     1.0000
  35 F= -.81097801E+03 E0= -.81097801E+03  d E =-.810978E+03  mag=     1.0000
  36 F= -.81098114E+03 E0= -.81098114E+03  d E =-.810981E+03  mag=     1.0000
   1 F= -.81098304E+03 E0= -.81098304E+03  d E =-.425527E-11  mag=     1.0000

       N       E                     dE             d eps       ncg     rms          rms(c)
DAV:   1    -0.810983038348E+03   -0.81098E+03   -0.68039E-05   810   0.245E-02    0.359E-03
DAV:   2    -0.810983039636E+03   -0.12886E-05   -0.62721E-06   750   0.900E-03    0.390E-03
DAV:   3    -0.810983039833E+03   -0.19726E-06   -0.20153E-06   720   0.478E-03    0.461E-03
DAV:   4    -0.810983039098E+03    0.73528E-06   -0.81496E-07   720   0.559E-03
   1 F= -.81098304E+03 E0= -.81098304E+03  d E =-.425527E-11  mag=     1.0000

  free  energy   TOTEN  =      -810.98303910 eV
  energy  without entropy=     -810.98303910  energy(sigma->0) =     -810.98303910
```

It has 1 hole more than the nominal charges would give. It started from the perfect crystal's positions, with the bonds round one or two ions bent to hold the extra charge, slightly shaken. In 38 steps F fell by 5.05 eV, E0 ended at −810.9830 eV, and the largest force ended at 0.035 eV/Å. The cell's moment is 1.00 μB. The relaxation and the second sampling of k took 49 min of wall time on 60 CPU cores.

Its atoms are F 1 to 63, Ga 64 to 69 and Sb 70 to 83. These are the relaxed atoms nearest to the defect, and any others that moved far or hold much spin, with the moments that VASP found in their spheres.

| Atom | From the defect (Å) | Offset x, y, z (Å) | Moved (Å) | Moment (μB) |
|---|---|---|---|---|
| F56 | 2.17 | 0.07 1.85 1.14 | 0.18 | 0.00 |
| F33 | 2.20 | 1.24 −0.86 −1.61 | 0.55 | 0.00 |
| F7 | 2.50 | 1.82 −0.74 1.54 | 0.64 | 0.13 |
| F4 | 2.63 | 1.22 1.92 −1.32 | 0.75 | 0.00 |
| F27 | 2.92 | −1.39 −2.47 −0.71 | 0.17 | 0.00 |
| F2 | 2.96 | −1.22 1.36 −2.32 | 0.13 | 0.00 |
| F11 | 2.98 | −0.94 −0.37 2.80 | 0.21 | 0.00 |
| F1 | 3.14 | 0.39 −2.90 1.15 | 0.24 | 0.01 |
| F49 | 3.36 | −3.13 −0.39 1.18 | 0.12 | 0.00 |
| Sb75 | 3.45 | 1.75 0.83 −2.86 | 0.65 | 0.00 |
| F41 | 3.68 | −1.74 −1.12 −3.04 | 0.08 | 0.00 |
| Sb79 | 3.75 | −0.61 2.26 2.94 | 0.29 | 0.00 |
| F46 | 3.90 | −3.54 1.28 −1.00 | 0.06 | 0.00 |
| Ga67 | 3.97 | 2.16 −2.45 −2.26 | 0.15 | 0.00 |
| F23 | 4.13 | 3.47 1.05 −1.98 | 0.37 | 0.00 |
| Sb73 | 4.26 | 2.37 −1.93 2.97 | 0.08 | 0.33 |
| F34 | 4.33 | −2.35 3.41 1.26 | 0.32 | 0.00 |
| F32 | 4.94 | 4.06 −1.00 2.64 | 0.62 | 0.03 |
| F26 | 5.28 | 3.27 −3.63 1.99 | 0.95 | 0.10 |
| F22 | 5.97 | 5.29 −2.67 0.76 | 0.39 | 0.00 |
| F53 | 6.47 | −5.80 −0.14 2.88 | 0.40 | 0.00 |
| Sb74 | 6.81 | −5.51 1.99 3.47 | 0.54 | 0.00 |

VASP's levels round the last filled one were these, in eV.

```
 spin component 1
 k-point     1 :       0.2300   -0.2300   -0.2500
  band No.  band energies     occupation
    291      -0.0171      1.00000
    292       0.0605      1.00000
    293       0.1315      1.00000
    294       0.3117      1.00000
    295       0.4265      1.00000
    296       1.2640      1.00000
    297       5.3261      0.00000
    298       5.4330      0.00000
    299       5.6059      0.00000
    300       5.6790      0.00000
    301       5.7642      0.00000
    302       5.8731      0.00000
 spin component 2
 k-point     1 :       0.2300   -0.2300   -0.2500
  band No.  band energies     occupation
    290      -0.0856      1.00000
    291       0.0000      1.00000
    292       0.0655      1.00000
    293       0.1352      1.00000
    294       0.3164      1.00000
    295       0.4308      1.00000
    296       2.2525      0.00000
    297       5.3318      0.00000
    298       5.4446      0.00000
    299       5.6308      0.00000
    300       5.6907      0.00000
    301       5.7756      0.00000
```

The mean potential at the atoms differs from the perfect cell's so that +0.310 eV is added to each, and the perfect cell's highest filled level, 0.519 eV, is taken away. The shares are from VASP's projections on the atoms.

| Spin | Band | Level (eV) | Filling | Atoms spanned | Largest shares |
|---|---|---|---|---|---|
| up | 294 | 0.10 | 1.00 | 24.6 | Sb75 9%, Sb81 8%, Sb70 8% |
| up | 295 | 0.22 | 1.00 | 10.6 | Sb79 21%, Sb81 14%, F56 12% |
| up | 296 | 1.06 | 1.00 | 5.4 | Sb73 36%, F7 13%, F26 11% |
| up | 297 | 5.12 | 0.00 | 15.8 | Sb77 20%, Ga66 8%, Sb74 8% |
| down | 294 | 0.11 | 1.00 | 24.3 | Sb75 9%, Sb81 9%, Sb70 7% |
| down | 295 | 0.22 | 1.00 | 10.7 | Sb79 22%, Sb81 13%, F56 12% |
| down | 296 | 2.04 | 0.00 | 4.9 | Sb73 39%, F7 14%, F26 10% |

VASP's potentials at the atoms were these, in eV.

```
       1 -81.5721       2 -81.3419       3 -81.2939       4 -81.0474       5 -82.3301
       6 -81.1658       7 -81.2091       8 -82.1542       9 -81.4312      10 -82.3062
      11 -81.6150      12 -82.0278      13 -81.2170      14 -82.0700      15 -82.0184
      16 -81.5624      17 -81.6395      18 -81.7977      19 -82.1200      20 -82.0952
      21 -82.1407      22 -81.7179      23 -81.6899      24 -81.9696      25 -81.7183
      26 -82.2224      27 -81.3806      28 -81.7904      29 -81.9218      30 -81.3930
      31 -82.2442      32 -81.8244      33 -81.6798      34 -81.4831      35 -81.6846
      36 -82.3726      37 -81.9000      38 -81.6077      39 -82.0583      40 -82.1444
      41 -82.0171      42 -82.2425      43 -81.3090      44 -81.7219      45 -81.8950
      46 -81.8852      47 -82.0337      48 -81.7853      49 -82.1290      50 -81.3495
      51 -81.2428      52 -82.5061      53 -82.0647      54 -82.1229      55 -81.4897
      56 -80.9137      57 -82.1657      58 -81.0269      59 -81.5904      60 -81.5683
      61 -81.8874      62 -81.0447      63 -82.1448      64 -72.6923      65 -72.6761
      66 -72.8549      67 -72.5926      68 -72.5922      69 -72.6556      70 -96.6479
      71 -96.6635      72 -96.5101      73 -97.1713      74 -96.5012      75 -96.4194
      76 -96.6463      77 -96.9288      78 -96.6313      79 -96.1837      80 -96.7427
      81 -96.4081      82 -96.6882      83 -96.7436
```

The point-charge model gives +0.753 eV for the images. Beyond 5.23 Å the 42 far atoms' potentials differ from the model's by +0.245 V, with a scatter of 0.231 V. So E_corr = 0.753 − (−2)(0.245) = +1.244 eV.

E_defect − E_perfect = −810.9830 − (−845.8696) = 34.887 eV.

With the second sampling of k the same atoms gave this.

```
   1 F= -.81093896E+03 E0= -.81093896E+03  d E =-.295857E-22  mag=     1.0000
```

There the difference is −810.9390 − (−845.8273) = 34.888 eV. The error bar is √(0.002² + 0.462² + 0.002²), which is rounded to 0.46 eV.

Against the pure elements, with E_F = 0, E_f = 34.887 + (1.244) + (−25.543) + (−2)(−0.022) = 10.63 ± 0.46 eV. It becomes 10.63 + (−2.33) = 8.30 eV when F-rich and 10.63 + (0.03) = 10.66 eV when F-poor.

##### Charge −3

VASP printed this energy after each step of the relaxation, in eV, and then these last iterations.

```
   1 F= -.80425219E+03 E0= -.80425219E+03  d E =-.649911E-31
   1 F= -.80838273E+03 E0= -.80838273E+03  d E =-.808383E+03
   2 F= -.80871168E+03 E0= -.80871168E+03  d E =-.808712E+03
   3 F= -.80918340E+03 E0= -.80918340E+03  d E =-.809183E+03
   4 F= -.80933703E+03 E0= -.80933703E+03  d E =-.809337E+03
   5 F= -.80946486E+03 E0= -.80946486E+03  d E =-.809465E+03
   6 F= -.80970213E+03 E0= -.80970213E+03  d E =-.809702E+03
   7 F= -.80974489E+03 E0= -.80974489E+03  d E =-.809745E+03
   8 F= -.80979485E+03 E0= -.80979485E+03  d E =-.809795E+03
   9 F= -.80982958E+03 E0= -.80982958E+03  d E =-.809830E+03
  10 F= -.80986890E+03 E0= -.80986890E+03  d E =-.809869E+03
  11 F= -.80988197E+03 E0= -.80988197E+03  d E =-.809882E+03
  12 F= -.80990308E+03 E0= -.80990308E+03  d E =-.809903E+03
  13 F= -.80991411E+03 E0= -.80991411E+03  d E =-.809914E+03
  14 F= -.80992131E+03 E0= -.80992131E+03  d E =-.809921E+03
  15 F= -.80992425E+03 E0= -.80992425E+03  d E =-.809924E+03
  16 F= -.80992732E+03 E0= -.80992732E+03  d E =-.809927E+03
  17 F= -.80992863E+03 E0= -.80992863E+03  d E =-.809929E+03
  18 F= -.80992984E+03 E0= -.80992984E+03  d E =-.809930E+03
   1 F= -.80993029E+03 E0= -.80993029E+03  d E =-.926818E-33

       N       E                     dE             d eps       ncg     rms          rms(c)
...
DAV:   2    -0.809965023793E+03    0.46013E-01   -0.24256E-01   636   0.137E+00    0.882E-01
DAV:   3    -0.809931245621E+03    0.33778E-01   -0.53552E-02   640   0.102E+00    0.270E-01
DAV:   4    -0.809930563832E+03    0.68179E-03   -0.44077E-02   696   0.806E-01    0.187E-01
DAV:   5    -0.809930519160E+03    0.44672E-04   -0.65397E-03   752   0.309E-01    0.134E-01
DAV:   6    -0.809930359000E+03    0.16016E-03   -0.49004E-03   696   0.247E-01    0.841E-02
DAV:   7    -0.809930286016E+03    0.72985E-04   -0.56283E-04   452   0.103E-01
   1 F= -.80993029E+03 E0= -.80993029E+03  d E =-.926818E-33

  free  energy   TOTEN  =      -809.93028602 eV
  energy  without entropy=     -809.93028602  energy(sigma->0) =     -809.93028602
```

At this charge every ion could keep its nominal one. It started from the perfect crystal's positions, slightly shaken. In 20 steps F fell by 5.68 eV, E0 ended at −809.9303 eV, and the largest force ended at 0.041 eV/Å. Its electrons are even in number, and this run had no unpaired spins. The relaxation and the second sampling of k took 25 min of wall time on 16 CPU cores.

Its atoms are F 1 to 63, Ga 64 to 69 and Sb 70 to 83. These are the relaxed atoms nearest to the defect, and any others that moved far.

| Atom | From the defect (Å) | Offset x, y, z (Å) | Moved (Å) |
|---|---|---|---|
| F56 | 2.13 | 0.11 1.80 1.13 | 0.19 |
| F33 | 2.22 | 1.27 −0.84 −1.62 | 0.60 |
| F7 | 2.39 | 1.80 −0.37 1.52 | 0.50 |
| F4 | 2.60 | 1.25 1.85 −1.32 | 0.72 |
| F11 | 2.95 | −0.95 −0.37 2.77 | 0.18 |
| F27 | 2.96 | −1.52 −2.45 −0.67 | 0.05 |
| F1 | 2.97 | 0.23 −2.72 1.17 | 0.16 |
| F2 | 2.97 | −1.25 1.39 −2.31 | 0.12 |
| F49 | 3.36 | −3.14 −0.44 1.10 | 0.06 |
| Sb75 | 3.54 | 1.81 0.84 −2.93 | 0.55 |
| F41 | 3.66 | −1.81 −1.08 −2.99 | 0.03 |
| Sb79 | 3.73 | −0.57 2.24 2.93 | 0.31 |
| F46 | 3.91 | −3.58 1.16 −1.05 | 0.10 |
| Ga67 | 3.95 | 2.20 −2.41 −2.23 | 0.21 |
| F36 | 4.03 | 1.03 −3.67 −1.30 | 0.32 |
| Sb74 | 6.93 | −5.49 2.37 3.48 | 0.31 |

VASP's levels round the last filled one were these, in eV.

```
 k-point     1 :       0.2300   -0.2300   -0.2500
  band No.  band energies     occupation
    291      -0.0063      2.00000
    292       0.0301      2.00000
    293       0.1508      2.00000
    294       0.2871      2.00000
    295       0.3734      2.00000
    296       0.3942      2.00000
    297       5.3968      0.00000
    298       5.4608      0.00000
    299       5.5865      0.00000
    300       5.6750      0.00000
    301       5.7467      0.00000
    302       5.8240      0.00000
```

The mean potential at the atoms differs from the perfect cell's so that +0.260 eV is added to each, and the perfect cell's highest filled level, 0.519 eV, is taken away. The shares are from VASP's projections on the atoms.

| Band | Level (eV) | Filling | Atoms spanned | Largest shares |
|---|---|---|---|---|
| 295 | 0.11 | 1.00 | 16.7 | Sb73 17%, F7 10%, Sb81 8% |
| 296 | 0.14 | 1.00 | 17.1 | Sb73 16%, F7 10%, Sb81 8% |
| 297 | 5.14 | 0.00 | 32.5 | Ga64 7%, Ga68 6%, Ga66 6% |

VASP's potentials at the atoms were these, in eV.

```
       1 -81.6919       2 -81.3474       3 -81.5215       4 -81.1018       5 -82.2522
       6 -81.0960       7 -80.5692       8 -82.1115       9 -81.4846      10 -82.4300
      11 -81.6959      12 -81.9554      13 -81.3840      14 -82.1646      15 -82.0715
      16 -80.8954      17 -81.3166      18 -81.8983      19 -82.1188      20 -82.0859
      21 -82.1556      22 -81.7313      23 -81.7487      24 -81.9025      25 -81.9054
      26 -81.7056      27 -81.4857      28 -82.0061      29 -82.4101      30 -81.3778
      31 -81.2335      32 -81.5874      33 -81.5643      34 -81.6019      35 -81.7186
      36 -82.3573      37 -81.3675      38 -81.4353      39 -82.0768      40 -82.1043
      41 -82.0902      42 -82.1529      43 -81.2343      44 -81.7229      45 -81.9470
      46 -81.8564      47 -82.1179      48 -81.4355      49 -82.1280      50 -81.3602
      51 -81.3449      52 -82.4185      53 -81.6627      54 -82.1379      55 -81.5871
      56 -80.9831      57 -81.7788      58 -81.0866      59 -81.6903      60 -81.2819
      61 -81.9223      62 -81.1135      63 -82.1655      64 -72.6378      65 -72.6954
      66 -72.6424      67 -72.5226      68 -72.6312      69 -72.6432      70 -96.7008
      71 -96.7035      72 -96.6305      73 -96.0703      74 -96.5220      75 -96.4622
      76 -96.5541      77 -96.6454      78 -96.8255      79 -96.2918      80 -96.8266
      81 -96.4789      82 -96.7874      83 -96.7347
```

The point-charge model gives +1.695 eV for the images. Beyond 5.23 Å the 42 far atoms' potentials differ from the model's by +0.108 V, with a scatter of 0.267 V. So E_corr = 1.695 − (−3)(0.108) = +2.020 eV.

E_defect − E_perfect = −809.9303 − (−845.8696) = 35.939 eV.

With the second sampling of k the same atoms gave this.

```
   1 F= -.80988668E+03 E0= -.80988668E+03  d E =-.109787E-34
```

There the difference is −809.8867 − (−845.8273) = 35.941 eV. The error bar is √(0.001² + 0.802² + 0.001²), which is rounded to 0.80 eV.

Against the pure elements, with E_F = 0, E_f = 35.939 + (2.020) + (−25.543) + (−3)(−0.022) = 12.48 ± 0.80 eV. It becomes 12.48 + (−2.33) = 10.15 eV when F-rich and 12.48 + (0.03) = 12.51 eV when F-poor.

##### Its transition levels

Its lowest states cross where E_F = (7.15 − (3.48))/2 = 1.83 eV, from +1 to −1 and E_F = (12.48 − (7.15))/2 = 2.67 eV, from −1 to −3.

#### The Sb interstitial, from void 1

##### Charge +3

VASP printed this energy after each step of the relaxation, in eV, and then these last iterations.

```
   1 F= -.87584171E+03 E0= -.87584167E+03  d E =-.827979E-04
   1 F= -.87778317E+03 E0= -.87778317E+03  d E =-.877783E+03
   2 F= -.87896974E+03 E0= -.87896974E+03  d E =-.878970E+03
   3 F= -.87914987E+03 E0= -.87914987E+03  d E =-.879150E+03
   4 F= -.87986384E+03 E0= -.87986384E+03  d E =-.879864E+03
   5 F= -.87972217E+03 E0= -.87972217E+03  d E =-.879722E+03
   6 F= -.88028165E+03 E0= -.88028165E+03  d E =-.880282E+03
   7 F= -.88058170E+03 E0= -.88058170E+03  d E =-.880582E+03
   8 F= -.88059636E+03 E0= -.88059636E+03  d E =-.880596E+03
   9 F= -.88070879E+03 E0= -.88070879E+03  d E =-.880709E+03
  10 F= -.88071576E+03 E0= -.88071576E+03  d E =-.880716E+03
  11 F= -.88079155E+03 E0= -.88079155E+03  d E =-.880792E+03
  12 F= -.88081264E+03 E0= -.88081264E+03  d E =-.880813E+03
  13 F= -.88084473E+03 E0= -.88084473E+03  d E =-.880845E+03
  14 F= -.88085394E+03 E0= -.88085394E+03  d E =-.880854E+03
  15 F= -.88086709E+03 E0= -.88086709E+03  d E =-.880867E+03
  16 F= -.88087399E+03 E0= -.88087399E+03  d E =-.880874E+03
  17 F= -.88087892E+03 E0= -.88087892E+03  d E =-.880879E+03
  18 F= -.88088059E+03 E0= -.88088059E+03  d E =-.880881E+03
   1 F= -.88088220E+03 E0= -.88088220E+03  d E =-.275829E-14

       N       E                     dE             d eps       ncg     rms          rms(c)
...
DAV:   2    -0.880985143959E+03    0.15086E+00   -0.74442E-01   664   0.225E+00    0.163E+00
DAV:   3    -0.880879639772E+03    0.10550E+00   -0.17047E-01   656   0.169E+00    0.392E-01
DAV:   4    -0.880882896767E+03   -0.32570E-02   -0.11116E-01   680   0.941E-01    0.318E-01
DAV:   5    -0.880882268422E+03    0.62834E-03   -0.12537E-02   816   0.393E-01    0.192E-01
DAV:   6    -0.880882208453E+03    0.59969E-04   -0.79411E-03   672   0.284E-01    0.125E-01
DAV:   7    -0.880882198766E+03    0.96872E-05   -0.91788E-04   592   0.125E-01
   1 F= -.88088220E+03 E0= -.88088220E+03  d E =-.275829E-14

  free  energy   TOTEN  =      -880.88219877 eV
  energy  without entropy=     -880.88219877  energy(sigma->0) =     -880.88219877
```

At this charge every ion could keep its nominal one. It started from PET-MAD's structure, slightly shaken. In 20 steps F fell by 5.04 eV, E0 ended at −880.8822 eV, and the largest force ended at 0.046 eV/Å. Its electrons are even in number, and this run had no unpaired spins. The relaxation and the second sampling of k took 32 min of wall time on 16 CPU cores.

Its atoms are F 1 to 63, Ga 64 to 69 and Sb 70 to 85. These are the relaxed atoms nearest to the defect, and any others that moved far.

| Atom | From the defect (Å) | Offset x, y, z (Å) | Moved (Å) |
|---|---|---|---|
| Sb85 (the defect's) | 0.00 | 0.00 0.00 0.00 |  |
| F51 | 1.96 | 0.81 1.56 −0.86 | 0.68 |
| F11 | 2.00 | −0.84 −0.23 −1.80 | 0.40 |
| F18 | 2.11 | −1.55 1.40 0.28 | 0.49 |
| F17 | 2.15 | 1.78 −0.77 −0.93 | 0.44 |
| F10 | 2.53 | −1.13 −2.24 −0.35 | 0.20 |
| F20 | 2.68 | −1.74 −0.62 1.94 | 0.20 |
| F21 | 2.89 | 1.09 −2.28 1.41 | 0.06 |
| Sb71 | 3.41 | 2.44 1.47 1.87 | 0.31 |
| F59 | 3.48 | −3.32 −0.72 −0.78 | 0.33 |
| F44 | 3.51 | −1.13 1.71 2.85 | 0.15 |
| Ga64 | 3.69 | 0.00 −3.64 0.58 | 0.14 |
| Sb81 | 3.71 | −2.82 1.38 1.99 | 0.43 |
| Sb80 | 3.72 | −1.12 3.03 −1.84 | 0.65 |
| Sb83 | 3.73 | −2.50 −1.94 −1.98 | 0.43 |
| Sb73 | 4.00 | 2.69 −1.98 −2.20 | 0.53 |
| F31 | 4.49 | 3.82 −2.30 −0.52 | 0.36 |
| F32 | 4.71 | 4.03 −0.51 −2.39 | 0.41 |
| F37 | 5.23 | −2.29 4.61 −0.88 | 0.43 |
| F47 | 5.25 | −0.09 4.55 −2.63 | 0.42 |
| F38 | 6.39 | 6.37 −0.34 −0.32 | 0.37 |
| Sb78 | 7.42 | −1.01 7.14 −1.73 | 0.30 |

VASP's levels round the last filled one were these, in eV.

```
 k-point     1 :       0.2300   -0.2300   -0.2500
  band No.  band energies     occupation
    293       0.6189      2.00000
    294       0.6870      2.00000
    295       0.7230      2.00000
    296       0.8158      2.00000
    297       0.8840      2.00000
    298       0.9374      2.00000
    299       5.4460      0.00000
    300       5.8857      0.00000
    301       5.9722      0.00000
    302       6.0614      0.00000
    303       6.1878      0.00000
    304       6.3118      0.00000
```

The mean potential at the atoms differs from the perfect cell's so that −0.256 eV is added to each, and the perfect cell's highest filled level, 0.519 eV, is taken away. The shares are from VASP's projections on the atoms.

| Band | Level (eV) | Filling | Atoms spanned | Largest shares |
|---|---|---|---|---|
| 297 | 0.11 | 1.00 | 24.1 | Sb71 13%, Sb85 10%, Sb72 5% |
| 298 | 0.16 | 1.00 | 23.3 | Sb75 13%, Sb82 6%, Sb72 6% |
| 299 | 4.67 | 0.00 | 6.1 | Sb85 34%, Sb71 19%, F11 7% |

VASP's potentials at the atoms were these, in eV.

```
       1 -80.8706       2 -81.2279       3 -81.0622       4 -80.9796       5 -81.4637
       6 -80.7774       7 -81.3076       8 -81.3008       9 -80.6394      10 -81.8998
      11 -81.9015      12 -81.3239      13 -80.4696      14 -81.4101      15 -81.5466
      16 -80.4047      17 -82.2345      18 -82.0476      19 -81.1917      20 -81.2630
      21 -81.4887      22 -81.1287      23 -80.8111      24 -81.5657      25 -81.5689
      26 -81.4883      27 -80.5373      28 -81.2893      29 -81.2499      30 -80.6333
      31 -81.7978      32 -81.1501      33 -81.1384      34 -81.5108      35 -81.2558
      36 -81.4794      37 -81.4937      38 -81.0053      39 -81.1582      40 -81.3824
      41 -81.1861      42 -81.4658      43 -81.1486      44 -80.8895      45 -81.2855
      46 -81.1233      47 -81.6746      48 -81.0212      49 -81.0637      50 -81.1637
      51 -81.1441      52 -81.6055      53 -81.3180      54 -81.2324      55 -80.5497
      56 -80.9791      57 -81.6585      58 -81.6870      59 -80.8280      60 -81.1098
      61 -81.2837      62 -81.2048      63 -81.4426      64 -71.9013      65 -71.7613
      66 -72.0973      67 -71.8601      68 -72.0550      69 -71.8239      70 -95.7561
      71 -95.9775      72 -95.5927      73 -96.2927      74 -95.8550      75 -95.6914
      76 -95.7160      77 -96.0719      78 -96.0100      79 -96.0051      80 -96.2364
      81 -96.1043      82 -95.7294      83 -96.2617      84 -95.8001      85 -96.2899
```

The point-charge model gives +1.695 eV for the images. Beyond 5.23 Å the 39 far atoms' potentials differ from the model's by −0.127 V, with a scatter of 0.217 V. So E_corr = 1.695 − (+3)(−0.127) = +2.075 eV.

E_defect − E_perfect = −880.8822 − (−845.8696) = −35.013 eV.

With the second sampling of k the same atoms gave this.

```
   1 F= -.88084219E+03 E0= -.88084219E+03  d E =-.412821E-11
```

There the difference is −880.8422 − (−845.8273) = −35.015 eV. The error bar is √(0.002² + 0.651² + 0.002²), which is rounded to 0.65 eV.

Against the pure elements, with E_F = 0, E_f = −35.013 + (2.075) − (−25.543) + (+3)(−0.022) = −7.46 ± 0.65 eV. It becomes −7.46 − (−2.33) = −5.13 eV when F-rich and −7.46 − (0.03) = −7.49 eV when F-poor.

##### Charge +2, from the atoms of charge +1

VASP printed this energy after each step of the relaxation, in eV, and then these last iterations.

```
   1 F= -.87540794E+03 E0= -.87540794E+03  d E =-.692183E-37  mag=     1.0000
   1 F= -.87577421E+03 E0= -.87577421E+03  d E =-.875774E+03  mag=     1.0000
   2 F= -.87607948E+03 E0= -.87607948E+03  d E =-.876079E+03  mag=     1.0000
   3 F= -.87614855E+03 E0= -.87614855E+03  d E =-.876149E+03  mag=     1.0000
   4 F= -.87625134E+03 E0= -.87625134E+03  d E =-.876251E+03  mag=     1.0000
   5 F= -.87628960E+03 E0= -.87628960E+03  d E =-.876290E+03  mag=     1.0000
   6 F= -.87633272E+03 E0= -.87633272E+03  d E =-.876333E+03  mag=     1.0000
   7 F= -.87634456E+03 E0= -.87634456E+03  d E =-.876345E+03  mag=     1.0000
   8 F= -.87635792E+03 E0= -.87635792E+03  d E =-.876358E+03  mag=     1.0000
   9 F= -.87636381E+03 E0= -.87636381E+03  d E =-.876364E+03  mag=     1.0000
  10 F= -.87637035E+03 E0= -.87637035E+03  d E =-.876370E+03  mag=     1.0000
  11 F= -.87637513E+03 E0= -.87637513E+03  d E =-.876375E+03  mag=     1.0000
  12 F= -.87638099E+03 E0= -.87638099E+03  d E =-.876381E+03  mag=     1.0000
  13 F= -.87638735E+03 E0= -.87638735E+03  d E =-.876387E+03  mag=     1.0000
  14 F= -.87639118E+03 E0= -.87639118E+03  d E =-.876391E+03  mag=     1.0000
  15 F= -.87639550E+03 E0= -.87639550E+03  d E =-.876396E+03  mag=     1.0000
  16 F= -.87640133E+03 E0= -.87640133E+03  d E =-.876401E+03  mag=     1.0000
  17 F= -.87640880E+03 E0= -.87640880E+03  d E =-.876409E+03  mag=     1.0000
  18 F= -.87641000E+03 E0= -.87641000E+03  d E =-.876410E+03  mag=     1.0000
  19 F= -.87641479E+03 E0= -.87641479E+03  d E =-.876415E+03  mag=     1.0000
  20 F= -.87641963E+03 E0= -.87641963E+03  d E =-.876420E+03  mag=     1.0000
  21 F= -.87642597E+03 E0= -.87642597E+03  d E =-.876426E+03  mag=     1.0000
  22 F= -.87642814E+03 E0= -.87642814E+03  d E =-.876428E+03  mag=     1.0000
  23 F= -.87643247E+03 E0= -.87643247E+03  d E =-.876432E+03  mag=     1.0000
  24 F= -.87643568E+03 E0= -.87643568E+03  d E =-.876436E+03  mag=     1.0000
  25 F= -.87643949E+03 E0= -.87643949E+03  d E =-.876439E+03  mag=     1.0000
  26 F= -.87644258E+03 E0= -.87644258E+03  d E =-.876443E+03  mag=     1.0000
  27 F= -.87644636E+03 E0= -.87644636E+03  d E =-.876446E+03  mag=     1.0000
  28 F= -.87644849E+03 E0= -.87644849E+03  d E =-.876448E+03  mag=     1.0000
  29 F= -.87645172E+03 E0= -.87645172E+03  d E =-.876452E+03  mag=     1.0000
  30 F= -.87645599E+03 E0= -.87645599E+03  d E =-.876456E+03  mag=     1.0000
   1 F= -.87645908E+03 E0= -.87645908E+03  d E =-.416924E-35  mag=     1.0000
   1 F= -.87644216E+03 E0= -.87644216E+03  d E =-.772338E-28  mag=     1.0000
   1 F= -.87646447E+03 E0= -.87646447E+03  d E =-.485956E-31  mag=     1.0000

       N       E                     dE             d eps       ncg     rms          rms(c)
DAV:   1    -0.876464467741E+03   -0.87646E+03   -0.28185E-04   810   0.272E-02    0.854E-03
DAV:   2    -0.876464468049E+03   -0.30827E-06   -0.20104E-05   780   0.123E-02    0.837E-03
DAV:   3    -0.876464469022E+03   -0.97291E-06   -0.51454E-06   810   0.632E-03    0.822E-03
DAV:   4    -0.876464468971E+03    0.50866E-07   -0.31027E-06   750   0.682E-03
   1 F= -.87646447E+03 E0= -.87646447E+03  d E =-.485956E-31  mag=     1.0000

  free  energy   TOTEN  =      -876.46446897 eV
  energy  without entropy=     -876.46446897  energy(sigma->0) =     -876.46446897
```

It has 1 electron more than the nominal charges would give. It started from an earlier relaxed structure of charge +1, whose atoms had ended in other places. In 34 steps F fell by 1.06 eV, E0 ended at −876.4645 eV, and the largest force ended at 0.061 eV/Å. The cell's moment is 1.00 μB. The relaxation and the second sampling of k took 24 min of wall time on 60 CPU cores.

Its atoms are F 1 to 63, Ga 64 to 69 and Sb 70 to 85. These are the relaxed atoms nearest to the defect, and any others that moved far or hold much spin, with the moments that VASP found in their spheres.

| Atom | From the defect (Å) | Offset x, y, z (Å) | Moved (Å) | Moment (μB) |
|---|---|---|---|---|
| Sb85 (the defect's) | 0.00 | 0.00 0.00 0.00 |  | 0.32 |
| F51 | 2.00 | 0.46 1.43 −1.32 | 0.62 | 0.02 |
| F17 | 2.16 | 1.77 −0.74 −1.00 | 0.48 | 0.01 |
| F18 | 2.18 | −1.66 1.40 0.18 | 0.38 | 0.01 |
| F20 | 2.68 | −1.90 −0.74 1.74 | 0.15 | 0.00 |
| F11 | 2.70 | −1.14 −0.50 −2.40 | 0.17 | 0.03 |
| F21 | 2.76 | 0.80 −2.34 1.23 | 0.10 | 0.00 |
| F10 | 2.85 | −1.42 −2.40 −0.58 | 0.24 | 0.02 |
| Sb71 | 3.23 | 2.28 1.40 1.81 | 0.50 | 0.10 |
| F44 | 3.46 | −1.40 1.59 2.74 | 0.12 | 0.00 |
| F41 | 3.51 | 2.86 −0.67 1.91 | 0.08 | 0.00 |
| F12 | 3.59 | 0.79 −0.84 3.40 | 0.10 | 0.00 |
| F50 | 3.68 | −0.19 3.65 −0.39 | 0.22 | 0.00 |
| F59 | 3.70 | −3.46 −0.76 −1.04 | 0.24 | 0.00 |
| Sb80 | 3.71 | −1.32 2.83 −2.00 | 0.56 | 0.00 |
| Sb81 | 3.71 | −3.03 1.23 1.76 | 0.39 | 0.00 |
| Sb73 | 3.95 | 2.44 −2.03 −2.35 | 0.43 | 0.00 |
| F31 | 4.43 | 3.66 −2.40 −0.72 | 0.38 | 0.00 |
| F24 | 4.69 | −3.00 3.31 1.44 | 0.32 | 0.00 |
| F32 | 4.70 | 3.84 −0.63 −2.63 | 0.45 | 0.00 |
| F2 | 5.17 | 3.88 1.68 2.97 | 0.57 | 0.06 |
| F47 | 5.21 | −0.33 4.37 −2.82 | 0.39 | 0.00 |
| F37 | 5.21 | −2.54 4.43 −1.04 | 0.47 | 0.00 |
| F4 | 6.04 | 1.32 1.24 −5.76 | 0.50 | 0.00 |

These pairs are much closer than any of their kind in the perfect crystal: Sb–Sb at 3.23 Å.

VASP's levels round the last filled one were these, in eV.

```
 spin component 1
 k-point     1 :       0.2300   -0.2300   -0.2500
  band No.  band energies     occupation
    294       0.6700      1.00000
    295       0.7039      1.00000
    296       0.7672      1.00000
    297       0.8095      1.00000
    298       0.8925      1.00000
    299       3.4356      1.00000
    300       5.8041      0.00000
    301       5.9227      0.00000
    302       6.0439      0.00000
    303       6.1394      0.00000
    304       6.2123      0.00000
    305       6.2924      0.00000
 spin component 2
 k-point     1 :       0.2300   -0.2300   -0.2500
  band No.  band energies     occupation
    293       0.6268      1.00000
    294       0.6917      1.00000
    295       0.7211      1.00000
    296       0.7914      1.00000
    297       0.8509      1.00000
    298       0.9001      1.00000
    299       4.6480      0.00000
    300       5.8804      0.00000
    301       5.9931      0.00000
    302       6.0644      0.00000
    303       6.2078      0.00000
    304       6.2848      0.00000
```

The mean potential at the atoms differs from the perfect cell's so that −0.285 eV is added to each, and the perfect cell's highest filled level, 0.519 eV, is taken away. The shares are from VASP's projections on the atoms.

| Spin | Band | Level (eV) | Filling | Atoms spanned | Largest shares |
|---|---|---|---|---|---|
| up | 299 | 2.63 | 1.00 | 3.8 | Sb85 46%, Sb71 19%, F2 8% |
| up | 300 | 5.00 | 0.00 | 18.2 | Sb85 15%, Sb73 12%, Ga66 6% |
| down | 298 | 0.10 | 1.00 | 23.5 | Sb75 13%, Sb72 6%, Sb82 6% |
| down | 299 | 3.84 | 0.00 | 3.9 | Sb85 44%, Sb71 22%, F2 9% |
| down | 300 | 5.08 | 0.00 | 28 | Sb73 9%, Ga66 8%, Ga64 6% |

VASP's potentials at the atoms were these, in eV.

```
       1 -80.8922       2 -80.9929       3 -81.0481       4 -80.8867       5 -81.4846
       6 -80.7929       7 -81.3472       8 -81.3907       9 -80.5930      10 -81.4868
      11 -80.8058      12 -81.4159      13 -80.5537      14 -81.4240      15 -81.5623
      16 -80.5911      17 -82.1999      18 -81.9852      19 -81.2915      20 -81.2956
      21 -81.6539      22 -81.0967      23 -80.8781      24 -81.6254      25 -81.5486
      26 -81.4626      27 -80.5384      28 -81.2623      29 -81.2774      30 -80.6613
      31 -81.7603      32 -81.2342      33 -80.9805      34 -81.3135      35 -81.3326
      36 -81.4270      37 -81.3340      38 -81.0715      39 -81.0752      40 -81.4269
      41 -81.2524      42 -81.5421      43 -81.0050      44 -80.9599      45 -81.0642
      46 -81.1093      47 -81.6909      48 -80.9958      49 -81.2770      50 -81.2536
      51 -81.3251      52 -81.6812      53 -81.3695      54 -81.2922      55 -80.5812
      56 -81.0589      57 -81.6337      58 -80.5987      59 -80.5057      60 -81.1974
      61 -81.2353      62 -81.2872      63 -81.3677      64 -71.9550      65 -71.8783
      66 -72.1308      67 -71.8650      68 -71.8237      69 -71.8654      70 -95.8092
      71 -95.7752      72 -95.6516      73 -96.3341      74 -95.8448      75 -95.7397
      76 -95.8395      77 -96.0252      78 -96.1020      79 -96.0223      80 -96.2852
      81 -96.1543      82 -95.7400      83 -95.6445      84 -95.9009      85 -95.5734
```

The point-charge model gives +0.753 eV for the images. Beyond 5.23 Å the 38 far atoms' potentials differ from the model's by −0.192 V, with a scatter of 0.199 V. So E_corr = 0.753 − (+2)(−0.192) = +1.138 eV.

E_defect − E_perfect = −876.4645 − (−845.8696) = −30.595 eV.

With the second sampling of k the same atoms gave this.

```
   1 F= -.87642745E+03 E0= -.87642745E+03  d E =-.408536E-13  mag=     1.0000
```

There the difference is −876.4275 − (−845.8273) = −30.600 eV. The error bar is √(0.005² + 0.398² + 0.002²), which is rounded to 0.40 eV.

Against the pure elements, with E_F = 0, E_f = −30.595 + (1.138) − (−25.543) + (+2)(−0.022) = −3.96 ± 0.40 eV. It becomes −3.96 − (−2.33) = −1.63 eV when F-rich and −3.96 − (0.03) = −3.99 eV when F-poor.

Another start ended at nearly the same energy, in 23 min of wall time on 60 CPU cores.

```
1 F= -.87646163E+03 E0= -.87646163E+03  d E =-.925519E-31  mag=     1.0000
```

##### Charge +1

VASP printed this energy after each step of the relaxation, in eV, and then these last iterations.

```
   1 F= -.87233866E+03 E0= -.87233866E+03  d E =-.169808E-25
   1 F= -.87254375E+03 E0= -.87254375E+03  d E =-.872544E+03
   2 F= -.87265276E+03 E0= -.87265276E+03  d E =-.872653E+03
   3 F= -.87255522E+03 E0= -.87255522E+03  d E =-.872555E+03
   4 F= -.87278119E+03 E0= -.87278119E+03  d E =-.872781E+03
   5 F= -.87280348E+03 E0= -.87280348E+03  d E =-.872803E+03
   6 F= -.87282675E+03 E0= -.87282675E+03  d E =-.872827E+03
   7 F= -.87284456E+03 E0= -.87284456E+03  d E =-.872845E+03
   8 F= -.87285358E+03 E0= -.87285358E+03  d E =-.872854E+03
   9 F= -.87286189E+03 E0= -.87286189E+03  d E =-.872862E+03
  10 F= -.87286728E+03 E0= -.87286728E+03  d E =-.872867E+03
  11 F= -.87286980E+03 E0= -.87286980E+03  d E =-.872870E+03
  12 F= -.87287123E+03 E0= -.87287123E+03  d E =-.872871E+03
  13 F= -.87287211E+03 E0= -.87287211E+03  d E =-.872872E+03
  14 F= -.87287291E+03 E0= -.87287291E+03  d E =-.872873E+03
   1 F= -.87287354E+03 E0= -.87287354E+03  d E =-.550414E-13

       N       E                     dE             d eps       ncg     rms          rms(c)
...
DAV:   7    -0.872874328796E+03   -0.40834E-04   -0.22033E-03   720   0.181E-01    0.175E-01
DAV:   8    -0.872873685454E+03    0.64334E-03   -0.55581E-03   688   0.351E-01    0.965E-02
DAV:   9    -0.872874050034E+03   -0.36458E-03   -0.40850E-03   736   0.185E-01    0.165E-01
DAV:  10    -0.872873749497E+03    0.30054E-03   -0.42208E-04   376   0.853E-02    0.120E-01
DAV:  11    -0.872873540816E+03    0.20868E-03   -0.27279E-03   704   0.181E-01    0.346E-02
DAV:  12    -0.872873542979E+03   -0.21633E-05   -0.24770E-04   344   0.727E-02
   1 F= -.87287354E+03 E0= -.87287354E+03  d E =-.550414E-13

  free  energy   TOTEN  =      -872.87354298 eV
  energy  without entropy=     -872.87354298  energy(sigma->0) =     -872.87354298
```

It has 2 electrons more than the nominal charges would give. It started from PET-MAD's structure, slightly shaken. In 16 steps F fell by 0.53 eV, E0 ended at −872.8735 eV, and the largest force ended at 0.045 eV/Å. Its electrons are even in number, and this run had no unpaired spins. The relaxation and the second sampling of k took 17 min of wall time on 16 CPU cores.

Its atoms are F 1 to 63, Ga 64 to 69 and Sb 70 to 85. These are the relaxed atoms nearest to the defect, and any others that moved far.

| Atom | From the defect (Å) | Offset x, y, z (Å) | Moved (Å) |
|---|---|---|---|
| Sb85 (the defect's) | 0.00 | 0.00 0.00 0.00 |  |
| F51 | 2.03 | 0.25 1.39 −1.45 | 0.53 |
| F17 | 2.14 | 1.61 −0.75 −1.20 | 0.59 |
| F18 | 2.25 | −1.84 1.29 0.02 | 0.35 |
| F21 | 2.81 | 0.61 −2.55 1.01 | 0.06 |
| F20 | 2.83 | −2.19 −0.89 1.55 | 0.11 |
| F11 | 2.89 | −1.54 −0.45 −2.40 | 0.26 |
| Sb71 | 2.99 | 2.21 1.32 1.52 | 0.66 |
| F10 | 3.10 | −1.70 −2.49 −0.73 | 0.15 |
| F41 | 3.21 | 2.64 −0.86 1.61 | 0.10 |
| F12 | 3.32 | 0.54 −0.98 3.12 | 0.15 |
| F44 | 3.38 | −1.74 1.42 2.53 | 0.16 |
| F39 | 3.43 | 3.26 1.04 −0.19 | 0.18 |
| F45 | 3.70 | 1.61 3.25 0.71 | 0.25 |
| Sb81 | 3.75 | −3.30 1.05 1.44 | 0.31 |
| Sb80 | 3.78 | −1.54 2.61 −2.26 | 0.48 |
| Sb73 | 4.00 | 2.33 −2.04 −2.53 | 0.46 |
| F7 | 4.18 | 1.77 −0.47 −3.76 | 0.81 |
| F24 | 4.69 | −3.28 3.13 1.19 | 0.30 |
| F32 | 4.84 | 3.95 −0.91 −2.65 | 0.78 |
| Sb74 | 5.00 | −0.29 −0.20 −4.98 | 0.38 |
| F2 | 5.03 | 3.17 0.76 3.83 | 1.54 |
| F47 | 5.23 | −0.58 4.17 −3.10 | 0.36 |
| F37 | 5.38 | −2.89 4.35 −1.28 | 0.38 |

These pairs are much closer than any of their kind in the perfect crystal: Sb–Sb at 2.99 Å.

VASP's levels round the last filled one were these, in eV.

```
 k-point     1 :       0.2300   -0.2300   -0.2500
  band No.  band energies     occupation
    294       0.6706      2.00000
    295       0.7110      2.00000
    296       0.7579      2.00000
    297       0.8686      2.00000
    298       1.1403      2.00000
    299       2.9311      2.00000
    300       5.6782      0.00000
    301       5.8615      0.00000
    302       6.0440      0.00000
    303       6.1085      0.00000
    304       6.1866      0.00000
    305       6.2423      0.00000
```

The mean potential at the atoms differs from the perfect cell's so that −0.319 eV is added to each, and the perfect cell's highest filled level, 0.519 eV, is taken away. The shares are from VASP's projections on the atoms.

| Band | Level (eV) | Filling | Atoms spanned | Largest shares |
|---|---|---|---|---|
| 298 | 0.30 | 1.00 | 7.3 | Sb74 32%, F2 11%, F7 9% |
| 299 | 2.09 | 1.00 | 4 | Sb85 36%, Sb71 33%, F2 4% |
| 300 | 4.84 | 0.00 | 8.4 | Sb85 27%, Sb73 18%, Sb71 8% |
| 301 | 5.02 | 0.00 | 22.7 | Sb85 14%, Sb71 7%, Sb80 6% |

VASP's potentials at the atoms were these, in eV.

```
       1 -80.9207       2 -80.6000       3 -81.0950       4 -80.8090       5 -81.4475
       6 -80.8272       7 -80.9079       8 -81.4578       9 -80.6456      10 -81.5154
      11 -80.7181      12 -81.4134      13 -80.6526      14 -81.4220      15 -81.5483
      16 -80.1907      17 -82.2017      18 -81.9091      19 -81.4290      20 -81.2758
      21 -81.5105      22 -81.1291      23 -80.9507      24 -81.6080      25 -81.5947
      26 -81.4995      27 -80.5026      28 -81.2095      29 -81.2611      30 -80.7007
      31 -81.3718      32 -81.3912      33 -81.0018      34 -81.3027      35 -81.2949
      36 -81.4107      37 -80.7758      38 -81.1170      39 -81.0836      40 -81.3427
      41 -81.0072      42 -81.4801      43 -80.9656      44 -80.9465      45 -81.0953
      46 -81.0479      47 -81.6899      48 -80.9299      49 -81.0827      50 -81.2325
      51 -81.4689      52 -81.7300      53 -81.3136      54 -81.3888      55 -80.6500
      56 -81.0843      57 -81.6239      58 -80.6629      59 -80.6231      60 -81.2486
      61 -81.2506      62 -81.3870      63 -81.4155      64 -71.9063      65 -71.8591
      66 -71.9239      67 -71.8772      68 -71.8472      69 -71.9319      70 -95.8316
      71 -95.1268      72 -95.7135      73 -96.1546      74 -95.5006      75 -95.8071
      76 -95.9422      77 -96.0598      78 -96.1561      79 -96.0448      80 -96.2922
      81 -96.1622      82 -95.7880      83 -95.6955      84 -95.8525      85 -95.4051
```

The point-charge model gives +0.188 eV for the images. Beyond 5.23 Å the 42 far atoms' potentials differ from the model's by −0.235 V, with a scatter of 0.189 V. So E_corr = 0.188 − (+1)(−0.235) = +0.424 eV.

E_defect − E_perfect = −872.8735 − (−845.8696) = −27.004 eV.

With the second sampling of k the same atoms gave this.

```
   1 F= -.87283361E+03 E0= -.87283361E+03  d E =-.714910E-33
```

There the difference is −872.8336 − (−845.8273) = −27.006 eV. The error bar is √(0.002² + 0.189² + 0.001²), which is rounded to 0.19 eV.

Against the pure elements, with E_F = 0, E_f = −27.004 + (0.424) − (−25.543) + (+1)(−0.022) = −1.06 ± 0.19 eV. It becomes −1.06 − (−2.33) = 1.27 eV when F-rich and −1.06 − (0.03) = −1.09 eV when F-poor.

Another start, from the atoms of charge +2, ended at nearly the same energy, in 27 min of wall time on 16 CPU cores.

```
1 F= -.87288539E+03 E0= -.87288539E+03  d E =-.266816E-13
```

##### Its transition levels

Its lowest states cross where E_F = (−1.06 − (−7.46))/2 = 3.20 eV, from +3 to +1.

#### The Sb-on-Ga antisite, on site Ga1

##### Charge +2, started with one Sb oxidised by two

VASP printed this energy after each step of the relaxation, in eV, and then these last iterations.

```
   1 F= -.86097979E+03 E0= -.86097979E+03  d E =-.869147E-12
   1 F= -.86227128E+03 E0= -.86227128E+03  d E =-.862271E+03
   2 F= -.86282632E+03 E0= -.86282632E+03  d E =-.862826E+03
   3 F= -.86298162E+03 E0= -.86298162E+03  d E =-.862982E+03
   4 F= -.86309087E+03 E0= -.86309087E+03  d E =-.863091E+03
   5 F= -.86314927E+03 E0= -.86314927E+03  d E =-.863149E+03
   6 F= -.86318307E+03 E0= -.86318307E+03  d E =-.863183E+03
   7 F= -.86320032E+03 E0= -.86320032E+03  d E =-.863200E+03
   8 F= -.86321436E+03 E0= -.86321436E+03  d E =-.863214E+03
   9 F= -.86321917E+03 E0= -.86321917E+03  d E =-.863219E+03
  10 F= -.86322561E+03 E0= -.86322561E+03  d E =-.863226E+03
  11 F= -.86322766E+03 E0= -.86322766E+03  d E =-.863228E+03
  12 F= -.86322948E+03 E0= -.86322948E+03  d E =-.863229E+03
  13 F= -.86322994E+03 E0= -.86322994E+03  d E =-.863230E+03
  14 F= -.86323030E+03 E0= -.86323030E+03  d E =-.863230E+03
  15 F= -.86323051E+03 E0= -.86323051E+03  d E =-.863231E+03
   1 F= -.86323097E+03 E0= -.86323097E+03  d E =-.197441E-18

       N       E                     dE             d eps       ncg     rms          rms(c)
DAV:   1    -0.863264098913E+03   -0.86326E+03   -0.19409E+00   648   0.383E+00    0.914E-01
DAV:   2    -0.863245025757E+03    0.19073E-01   -0.10292E-01   640   0.858E-01    0.591E-01
DAV:   3    -0.863231076155E+03    0.13950E-01   -0.20956E-02   648   0.629E-01    0.170E-01
DAV:   4    -0.863231145921E+03   -0.69765E-04   -0.17451E-02   656   0.404E-01    0.129E-01
DAV:   5    -0.863230991247E+03    0.15467E-03   -0.21666E-03   704   0.168E-01    0.706E-02
DAV:   6    -0.863230967202E+03    0.24044E-04   -0.14646E-03   592   0.120E-01
   1 F= -.86323097E+03 E0= -.86323097E+03  d E =-.197441E-18

  free  energy   TOTEN  =      -863.23096720 eV
  energy  without entropy=     -863.23096720  energy(sigma->0) =     -863.23096720
```

It has 2 holes more than the nominal charges would give. It started from the atoms of charge 0, with that cation's neighbours drawn in. In 17 steps F fell by 2.25 eV, E0 ended at −863.2310 eV, and the largest force ended at 0.023 eV/Å. Its electrons are even in number, and this run had no unpaired spins. The relaxation and the second sampling of k took 27 min of wall time on 16 CPU cores.

Its atoms are F 1 to 63, Ga 64 to 68 and Sb 69 to 84. These are the relaxed atoms nearest to the defect, and any others that moved far.

| Atom | From the defect (Å) | Offset x, y, z (Å) | Moved (Å) |
|---|---|---|---|
| Sb69 (the defect's) | 0.00 | 0.00 0.00 0.00 | 0.13 |
| F16 | 1.88 | 1.07 −0.14 −1.54 | 0.12 |
| F3 | 1.89 | 0.89 −1.47 0.78 | 0.17 |
| F10 | 1.89 | −0.94 1.42 −0.82 | 0.13 |
| F8 | 1.89 | −1.40 −1.17 −0.51 | 0.20 |
| F21 | 1.92 | 1.25 1.23 0.78 | 0.11 |
| F19 | 1.93 | −1.03 0.20 1.63 | 0.17 |
| F5 | 3.41 | −1.05 −0.85 −3.13 | 0.08 |
| F15 | 3.42 | 1.40 −0.03 3.12 | 0.05 |
| F17 | 3.50 | 1.56 2.77 −1.45 | 0.25 |
| F9 | 3.51 | −0.18 −3.01 −1.80 | 0.15 |
| F20 | 3.59 | −1.55 2.86 1.52 | 0.09 |
| F29 | 3.62 | 3.35 −1.22 −0.65 | 0.08 |
| F63 | 3.69 | −3.43 1.12 0.78 | 0.09 |
| Sb83 | 4.13 | −2.31 1.84 −2.88 | 0.41 |

VASP's levels round the last filled one were these, in eV.

```
 k-point     1 :       0.2300   -0.2300   -0.2500
  band No.  band energies     occupation
    287       0.3845      2.00000
    288       0.4296      2.00000
    289       0.5110      2.00000
    290       0.5561      2.00000
    291       0.6737      2.00000
    292       0.7055      2.00000
    293       4.1120      0.00000
    294       5.7997      0.00000
    295       5.8794      0.00000
    296       6.0142      0.00000
    297       6.0731      0.00000
    298       6.1664      0.00000
```

The mean potential at the atoms differs from the perfect cell's so that −0.073 eV is added to each, and the perfect cell's highest filled level, 0.519 eV, is taken away. The shares are from VASP's projections on the atoms.

| Band | Level (eV) | Filling | Atoms spanned | Largest shares |
|---|---|---|---|---|
| 292 | 0.11 | 1.00 | 16.4 | Sb80 15%, Sb77 13%, F34 7% |
| 293 | 3.52 | 0.00 | 5.5 | Sb69 38%, F16 9%, F10 8% |

VASP's potentials at the atoms were these, in eV.

```
       1 -81.0240       2 -80.8992       3 -82.5061       4 -81.2157       5 -81.5133
       6 -80.7949       7 -81.5514       8 -82.6462       9 -80.8037      10 -82.5461
      11 -81.1306      12 -81.6111      13 -80.9203      14 -81.9559      15 -81.5465
      16 -82.4471      17 -80.9799      18 -81.4209      19 -83.0692      20 -81.3592
      21 -83.0311      22 -81.0281      23 -81.1150      24 -81.3876      25 -81.3220
      26 -81.5920      27 -81.0165      28 -81.2518      29 -81.4135      30 -80.8748
      31 -81.6218      32 -81.6052      33 -81.4306      34 -80.7479      35 -81.6509
      36 -81.6469      37 -80.5362      38 -81.0685      39 -81.2771      40 -81.5160
      41 -81.4180      42 -81.5738      43 -81.3337      44 -81.0505      45 -81.3666
      46 -81.3540      47 -81.6875      48 -80.8564      49 -82.2287      50 -81.4484
      51 -80.7747      52 -81.7412      53 -81.0214      54 -81.9599      55 -81.0265
      56 -81.4745      57 -81.6468      58 -80.3556      59 -80.9645      60 -81.5294
      61 -81.4041      62 -82.0871      63 -81.5840      64 -72.2292      65 -72.0232
      66 -72.0289      67 -71.9658      68 -72.2090      69 -98.1764      70 -96.1115
      71 -95.9369      72 -95.8705      73 -96.1353      74 -96.0739      75 -95.9467
      76 -96.2965      77 -95.8040      78 -95.9852      79 -96.1345      80 -95.9288
      81 -96.0413      82 -96.0256      83 -96.1764      84 -96.3957
```

The point-charge model gives +0.753 eV for the images. Beyond 5.23 Å the 41 far atoms' potentials differ from the model's by −0.008 V, with a scatter of 0.215 V. So E_corr = 0.753 − (+2)(−0.008) = +0.769 eV.

E_defect − E_perfect = −863.2310 − (−845.8696) = −17.361 eV.

With the second sampling of k the same atoms gave this.

```
   1 F= -.86318878E+03 E0= -.86318878E+03  d E =-.398309E-16
```

There the difference is −863.1888 − (−845.8273) = −17.361 eV. The error bar is √(0.000² + 0.430² + 0.002²), which is rounded to 0.43 eV.

Against the pure elements, with E_F = 0, E_f = −17.361 + (0.769) + (−11.032) − (−25.543) + (+2)(−0.022) = −2.13 ± 0.43 eV. It becomes −2.13 + (−3.90) − (−2.33) = −3.69 eV when F-rich and −2.13 + (−1.54) − (0.03) = −3.69 eV when F-poor.

##### Charge 0

VASP printed this energy after each step of the relaxation, in eV, and then these last iterations.

```
   1 F= -.85808399E+03 E0= -.85808399E+03  d E =-.784715E-13
   1 F= -.85817605E+03 E0= -.85817605E+03  d E =-.858176E+03
   2 F= -.85827639E+03 E0= -.85827639E+03  d E =-.858276E+03
   3 F= -.85829274E+03 E0= -.85829274E+03  d E =-.858293E+03
   4 F= -.85830929E+03 E0= -.85830929E+03  d E =-.858309E+03
   5 F= -.85831785E+03 E0= -.85831785E+03  d E =-.858318E+03
   6 F= -.85832243E+03 E0= -.85832243E+03  d E =-.858322E+03
   7 F= -.85832510E+03 E0= -.85832510E+03  d E =-.858325E+03
   8 F= -.85832691E+03 E0= -.85832691E+03  d E =-.858327E+03
   9 F= -.85832792E+03 E0= -.85832792E+03  d E =-.858328E+03
  10 F= -.85832813E+03 E0= -.85832813E+03  d E =-.858328E+03
  11 F= -.85832848E+03 E0= -.85832848E+03  d E =-.858328E+03
   1 F= -.85832918E+03 E0= -.85832918E+03  d E =-.545386E-34

       N       E                     dE             d eps       ncg     rms          rms(c)
...
DAV:   2    -0.858361532178E+03    0.41795E-01   -0.23343E-01   656   0.130E+00    0.884E-01
DAV:   3    -0.858329898523E+03    0.31634E-01   -0.44293E-02   656   0.965E-01    0.274E-01
DAV:   4    -0.858329548198E+03    0.35033E-03   -0.44280E-02   696   0.699E-01    0.207E-01
DAV:   5    -0.858329187710E+03    0.36049E-03   -0.59392E-03   812   0.258E-01    0.139E-01
DAV:   6    -0.858329169565E+03    0.18145E-04   -0.57592E-03   640   0.246E-01    0.102E-01
DAV:   7    -0.858329178184E+03   -0.86193E-05   -0.64468E-04   456   0.898E-02
   1 F= -.85832918E+03 E0= -.85832918E+03  d E =-.545386E-34

  free  energy   TOTEN  =      -858.32917818 eV
  energy  without entropy=     -858.32917818  energy(sigma->0) =     -858.32917818
```

At this charge every ion could keep its nominal one. It started from PET-MAD's structure, slightly shaken. In 13 steps F fell by 0.25 eV, E0 ended at −858.3292 eV, and the largest force ended at 0.034 eV/Å. Its electrons are even in number, and this run had no unpaired spins. The relaxation and the second sampling of k took 15 min of wall time on 16 CPU cores.

Its atoms are F 1 to 63, Ga 64 to 68 and Sb 69 to 84. These are the relaxed atoms nearest to the defect, and any others that moved far.

| Atom | From the defect (Å) | Offset x, y, z (Å) | Moved (Å) |
|---|---|---|---|
| Sb69 (the defect's) | 0.00 | 0.00 0.00 0.00 | 0.24 |
| F8 | 2.03 | −1.75 −0.95 −0.41 | 0.34 |
| F19 | 2.05 | −1.17 0.49 1.62 | 0.07 |
| F10 | 2.14 | −1.10 1.62 −0.85 | 0.10 |
| F3 | 2.19 | 0.51 −1.62 1.38 | 0.65 |
| F21 | 2.20 | 1.15 1.61 0.97 | 0.17 |
| F16 | 2.50 | 1.44 0.66 −1.94 | 0.81 |
| F9 | 3.13 | −0.29 −2.67 −1.61 | 0.20 |
| F5 | 3.24 | −1.05 −0.44 −3.03 | 0.12 |
| F29 | 3.34 | 3.19 −0.83 −0.52 | 0.17 |
| F15 | 3.50 | 1.25 0.31 3.25 | 0.09 |
| Ga64 | 3.77 | 2.30 1.71 2.45 | 0.09 |
| F17 | 3.84 | 1.59 3.21 −1.37 | 0.24 |
| Ga68 | 3.85 | −2.48 1.68 2.41 | 0.05 |
| F23 | 4.70 | 2.23 −3.23 2.59 | 0.30 |
| F32 | 5.59 | −2.19 −4.45 −2.57 | 0.56 |

VASP's levels round the last filled one were these, in eV.

```
 k-point     1 :       0.2300   -0.2300   -0.2500
  band No.  band energies     occupation
    288       0.4793      2.00000
    289       0.5072      2.00000
    290       0.5993      2.00000
    291       0.6753      2.00000
    292       0.7600      2.00000
    293       1.1109      2.00000
    294       5.8858      0.00000
    295       5.9556      0.00000
    296       6.0170      0.00000
    297       6.0537      0.00000
    298       6.1695      0.00000
    299       6.3166      0.00000
```

The mean potential at the atoms differs from the perfect cell's so that −0.157 eV is added to each, and the perfect cell's highest filled level, 0.519 eV, is taken away. The shares are from VASP's projections on the atoms.

| Band | Level (eV) | Filling | Atoms spanned | Largest shares |
|---|---|---|---|---|
| 293 | 0.44 | 1.00 | 11.1 | Sb69 20%, F16 12%, Sb73 10% |
| 294 | 5.21 | 0.00 | 18.6 | Sb69 17%, Ga68 8%, Sb75 6% |

E_defect − E_perfect = −858.3292 − (−845.8696) = −12.460 eV.

With the second sampling of k the same atoms gave this.

```
   1 F= -.85828499E+03 E0= -.85828499E+03  d E =-.132800E-21
```

There the difference is −858.2850 − (−845.8273) = −12.458 eV. The error bar is √(0.002² + 0.001²), which is rounded to 0.01 eV.

Against the pure elements, with E_F = 0, E_f = −12.460 + (−11.032) − (−25.543) = 2.05 ± 0.01 eV. It becomes 2.05 + (−3.90) − (−2.33) = 0.48 eV when F-rich and 2.05 + (−1.54) − (0.03) = 0.48 eV when F-poor.

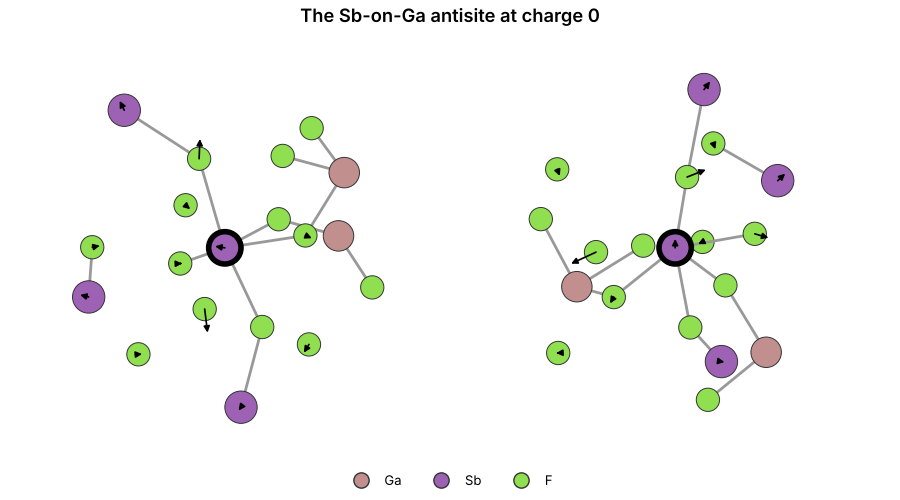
The relaxed atoms within 4.0 Å of the Sb-on-Ga antisite at charge 0, in two views. The defect's own atom has a thick black ring. An arrow starts at an atom's new place and shows the move that brought it there, at true scale, where that is over 0.1 Å.

##### Charge −1

VASP printed this energy after each step of the relaxation, in eV, and then these last iterations.

```
   1 F= -.85044859E+03 E0= -.85044854E+03  d E =-.113859E-03  mag=     1.0000
   1 F= -.85179279E+03 E0= -.85179265E+03  d E =-.851793E+03  mag=     1.0000
   2 F= -.85207691E+03 E0= -.85207534E+03  d E =-.852077E+03  mag=     1.0000
   3 F= -.85228416E+03 E0= -.85228416E+03  d E =-.852284E+03  mag=     1.0000
   4 F= -.85244556E+03 E0= -.85244556E+03  d E =-.852446E+03  mag=     1.0000
   5 F= -.85263538E+03 E0= -.85263538E+03  d E =-.852635E+03  mag=     1.0000
   6 F= -.85275415E+03 E0= -.85275415E+03  d E =-.852754E+03  mag=     1.0000
   7 F= -.85282202E+03 E0= -.85282202E+03  d E =-.852822E+03  mag=     1.0000
   8 F= -.85288314E+03 E0= -.85288314E+03  d E =-.852883E+03  mag=     1.0000
   9 F= -.85293927E+03 E0= -.85293927E+03  d E =-.852939E+03  mag=     1.0000
  10 F= -.85298391E+03 E0= -.85298391E+03  d E =-.852984E+03  mag=     1.0000
  11 F= -.85303574E+03 E0= -.85303574E+03  d E =-.853036E+03  mag=     1.0000
  12 F= -.85308420E+03 E0= -.85308420E+03  d E =-.853084E+03  mag=     1.0000
  13 F= -.85314648E+03 E0= -.85314648E+03  d E =-.853146E+03  mag=     1.0000
  14 F= -.85321187E+03 E0= -.85321187E+03  d E =-.853212E+03  mag=     1.0000
  15 F= -.85325604E+03 E0= -.85325604E+03  d E =-.853256E+03  mag=     1.0000
  16 F= -.85327984E+03 E0= -.85327984E+03  d E =-.853280E+03  mag=     1.0000
  17 F= -.85328905E+03 E0= -.85328905E+03  d E =-.853289E+03  mag=     1.0000
  18 F= -.85329548E+03 E0= -.85329548E+03  d E =-.853295E+03  mag=     1.0000
  19 F= -.85330135E+03 E0= -.85330135E+03  d E =-.853301E+03  mag=     1.0000
  20 F= -.85330494E+03 E0= -.85330494E+03  d E =-.853305E+03  mag=     1.0000
  21 F= -.85330752E+03 E0= -.85330752E+03  d E =-.853308E+03  mag=     1.0000
   1 F= -.85330969E+03 E0= -.85330969E+03  d E =-.896404E-13  mag=     1.0000

       N       E                     dE             d eps       ncg     rms          rms(c)
DAV:   1    -0.853309683845E+03   -0.85331E+03   -0.72863E-05   810   0.199E-02    0.268E-03
DAV:   2    -0.853309684975E+03   -0.11302E-05   -0.75099E-06   780   0.867E-03    0.266E-03
DAV:   3    -0.853309685104E+03   -0.12843E-06   -0.21443E-06   720   0.407E-03    0.287E-03
DAV:   4    -0.853309685428E+03   -0.32409E-06   -0.87317E-07   720   0.322E-03
   1 F= -.85330969E+03 E0= -.85330969E+03  d E =-.896404E-13  mag=     1.0000

  free  energy   TOTEN  =      -853.30968543 eV
  energy  without entropy=     -853.30968543  energy(sigma->0) =     -853.30968543
```

It has 1 electron more than the nominal charges would give. It started from the perfect crystal's positions, with the bonds round one or two ions bent to hold the extra charge, slightly shaken. In 23 steps F fell by 2.86 eV, E0 ended at −853.3097 eV, and the largest force ended at 0.051 eV/Å. The cell's moment is 1.00 μB. The relaxation and the second sampling of k took 14 min of wall time on 60 CPU cores.

Its atoms are F 1 to 63, Ga 64 to 68 and Sb 69 to 84. These are the relaxed atoms nearest to the defect, and any others that moved far or hold much spin, with the moments that VASP found in their spheres.

| Atom | From the defect (Å) | Offset x, y, z (Å) | Moved (Å) | Moment (μB) |
|---|---|---|---|---|
| Sb69 (the defect's) | 0.00 | 0.00 0.00 0.00 | 0.22 | 0.00 |
| F10 | 1.92 | −0.95 1.58 −0.56 | 0.21 | 0.02 |
| F21 | 2.13 | 1.21 1.46 0.96 | 0.23 | 0.00 |
| F19 | 2.15 | −1.19 0.33 1.75 | 0.07 | 0.00 |
| F8 | 2.16 | −1.85 −1.00 −0.50 | 0.39 | 0.00 |
| F16 | 2.24 | 1.31 0.56 −1.74 | 0.71 | 0.00 |
| F3 | 2.51 | 0.65 −1.80 1.62 | 0.75 | 0.00 |
| F9 | 3.21 | −0.33 −2.79 −1.55 | 0.20 | 0.00 |
| F5 | 3.22 | −1.12 −0.64 −2.95 | 0.07 | 0.01 |
| F29 | 3.39 | 3.21 −0.98 −0.50 | 0.14 | 0.00 |
| F15 | 3.53 | 1.25 0.21 3.30 | 0.14 | 0.00 |
| F17 | 3.73 | 1.58 3.13 −1.28 | 0.24 | 0.00 |
| Ga64 | 3.74 | 2.30 1.58 2.49 | 0.11 | 0.00 |
| Sb70 | 3.81 | −2.14 −2.36 −2.10 | 0.11 | 0.00 |
| F58 | 4.17 | −3.93 0.34 −1.34 | 0.33 | 0.00 |
| Sb83 | 4.29 | −2.75 2.36 −2.30 | 0.62 | 0.38 |
| F59 | 4.39 | −2.96 3.20 −0.50 | 0.61 | 0.03 |
| F11 | 4.81 | −1.32 3.81 −2.61 | 0.57 | 0.02 |
| F23 | 4.96 | 2.27 −3.43 2.77 | 0.42 | 0.00 |
| F32 | 5.82 | −2.25 −4.73 −2.53 | 0.42 | 0.00 |
| F53 | 5.90 | 2.27 −4.90 −2.37 | 0.39 | 0.02 |
| F49 | 6.57 | −3.08 3.55 −4.59 | 0.45 | 0.01 |

VASP's levels round the last filled one were these, in eV.

```
 spin component 1
 k-point     1 :       0.2300   -0.2300   -0.2500
  band No.  band energies     occupation
    289       0.5822      1.00000
    290       0.6298      1.00000
    291       0.6810      1.00000
    292       0.7504      1.00000
    293       1.2757      1.00000
    294       4.1018      1.00000
    295       5.8685      0.00000
    296       5.9456      0.00000
    297       5.9815      0.00000
    298       6.0419      0.00000
    299       6.1474      0.00000
    300       6.3276      0.00000
 spin component 2
 k-point     1 :       0.2300   -0.2300   -0.2500
  band No.  band energies     occupation
    288       0.5464      1.00000
    289       0.5860      1.00000
    290       0.6372      1.00000
    291       0.6933      1.00000
    292       0.7793      1.00000
    293       1.2822      1.00000
    294       5.5868      0.00000
    295       5.9007      0.00000
    296       5.9658      0.00000
    297       6.0314      0.00000
    298       6.1346      0.00000
    299       6.2326      0.00000
```

The mean potential at the atoms differs from the perfect cell's so that −0.181 eV is added to each, and the perfect cell's highest filled level, 0.519 eV, is taken away. The shares are from VASP's projections on the atoms.

| Spin | Band | Level (eV) | Filling | Atoms spanned | Largest shares |
|---|---|---|---|---|---|
| up | 293 | 0.58 | 1.00 | 9.3 | Sb69 24%, F16 13%, F8 10% |
| up | 294 | 3.40 | 1.00 | 2.1 | Sb83 69%, F59 7%, F11 5% |
| up | 295 | 5.17 | 0.00 | 19.8 | Sb84 12%, Sb74 11%, Sb78 10% |
| down | 293 | 0.58 | 1.00 | 9.3 | Sb69 24%, F16 13%, F8 10% |
| down | 294 | 4.89 | 0.00 | 5.5 | Sb83 40%, Sb84 9%, Sb78 9% |

VASP's potentials at the atoms were these, in eV.

```
       1 -81.1543       2 -81.0248       3 -80.8243       4 -81.4683       5 -81.4669
       6 -81.0307       7 -81.6865       8 -81.1836       9 -80.9674      10 -80.9400
      11 -80.7787      12 -81.8057      13 -81.0404      14 -81.5473      15 -81.6281
      16 -81.0552      17 -80.8438      18 -81.4758      19 -81.6340      20 -81.6138
      21 -81.6637      22 -81.1325      23 -81.1447      24 -81.1612      25 -81.3121
      26 -81.7132      27 -80.9288      28 -81.4794      29 -81.5307      30 -81.2199
      31 -81.7555      32 -80.9025      33 -81.6024      34 -80.9859      35 -81.6768
      36 -81.4760      37 -80.7821      38 -81.0233      39 -81.7343      40 -81.6010
      41 -81.5081      42 -81.5604      43 -81.0960      44 -80.9409      45 -81.5694
      46 -81.6230      47 -81.5457      48 -80.9429      49 -81.3892      50 -81.3457
      51 -80.9376      52 -81.8102      53 -81.1923      54 -81.5691      55 -80.9648
      56 -81.6187      57 -81.6850      58 -80.5064      59 -80.7750      60 -81.2203
      61 -81.6033      62 -81.0898      63 -81.6815      64 -72.1568      65 -72.1621
      66 -72.0275      67 -72.1237      68 -72.1962      69 -95.9338      70 -96.0308
      71 -96.2345      72 -95.9919      73 -95.9576      74 -96.3422      75 -96.2812
      76 -95.8405      77 -96.0117      78 -96.1316      79 -96.2001      80 -96.0410
      81 -96.1093      82 -95.9935      83 -94.9256      84 -96.3565
```

The point-charge model gives +0.188 eV for the images. Beyond 5.23 Å the 39 far atoms' potentials differ from the model's by −0.208 V, with a scatter of 0.149 V. So E_corr = 0.188 − (−1)(−0.208) = −0.019 eV.

E_defect − E_perfect = −853.3097 − (−845.8696) = −7.440 eV.

With the second sampling of k the same atoms gave this.

```
   1 F= -.85326335E+03 E0= -.85326335E+03  d E =-.187534E-32  mag=     1.0000
```

There the difference is −853.2633 − (−845.8273) = −7.436 eV. The error bar is √(0.004² + 0.149² + 0.002²), which is rounded to 0.15 eV.

Against the pure elements, with E_F = 0, E_f = −7.440 + (−0.019) + (−11.032) − (−25.543) + (−1)(−0.022) = 7.07 ± 0.15 eV. It becomes 7.07 + (−3.90) − (−2.33) = 5.51 eV when F-rich and 7.07 + (−1.54) − (0.03) = 5.51 eV when F-poor.

##### Charge −2

VASP printed this energy after each step of the relaxation, in eV, and then these last iterations.

```
   1 F= -.84201101E+03 E0= -.84200689E+03  d E =-.825419E-02
   1 F= -.84580462E+03 E0= -.84580443E+03  d E =-.845805E+03
   2 F= -.84604715E+03 E0= -.84604066E+03  d E =-.846047E+03
   3 F= -.84640882E+03 E0= -.84640621E+03  d E =-.846409E+03
   4 F= -.84667575E+03 E0= -.84667572E+03  d E =-.846676E+03
   5 F= -.84701896E+03 E0= -.84701896E+03  d E =-.847019E+03
   6 F= -.84726735E+03 E0= -.84726735E+03  d E =-.847267E+03
   7 F= -.84782851E+03 E0= -.84782851E+03  d E =-.847829E+03
   8 F= -.84820060E+03 E0= -.84820060E+03  d E =-.848201E+03
   9 F= -.84852995E+03 E0= -.84852995E+03  d E =-.848530E+03
  10 F= -.84871711E+03 E0= -.84871711E+03  d E =-.848717E+03
  11 F= -.84881177E+03 E0= -.84881177E+03  d E =-.848812E+03
  12 F= -.84893697E+03 E0= -.84893697E+03  d E =-.848937E+03
  13 F= -.84900104E+03 E0= -.84900104E+03  d E =-.849001E+03
  14 F= -.84905356E+03 E0= -.84905356E+03  d E =-.849054E+03
  15 F= -.84907231E+03 E0= -.84907231E+03  d E =-.849072E+03
  16 F= -.84908824E+03 E0= -.84908824E+03  d E =-.849088E+03
  17 F= -.84910008E+03 E0= -.84910008E+03  d E =-.849100E+03
  18 F= -.84910926E+03 E0= -.84910926E+03  d E =-.849109E+03
  19 F= -.84911434E+03 E0= -.84911434E+03  d E =-.849114E+03
  20 F= -.84911783E+03 E0= -.84911783E+03  d E =-.849118E+03
   1 F= -.84911995E+03 E0= -.84911995E+03  d E =-.285208E-33

       N       E                     dE             d eps       ncg     rms          rms(c)
...
DAV:   7    -0.849120598433E+03    0.93990E-04   -0.17465E-03   644   0.167E-01    0.134E-01
DAV:   8    -0.849120194047E+03    0.40439E-03   -0.71673E-03   768   0.442E-01    0.121E-01
DAV:   9    -0.849120377727E+03   -0.18368E-03   -0.27172E-03   652   0.124E-01    0.165E-01
DAV:  10    -0.849120153550E+03    0.22418E-03   -0.32053E-04   352   0.698E-02    0.125E-01
DAV:  11    -0.849119940437E+03    0.21311E-03   -0.24874E-03   740   0.166E-01    0.270E-02
DAV:  12    -0.849119949360E+03   -0.89233E-05   -0.28196E-04   360   0.783E-02
   1 F= -.84911995E+03 E0= -.84911995E+03  d E =-.285208E-33

  free  energy   TOTEN  =      -849.11994936 eV
  energy  without entropy=     -849.11994936  energy(sigma->0) =     -849.11994936
```

It has 2 electrons more than the nominal charges would give. It started from the perfect crystal's positions, slightly shaken. In 22 steps F fell by 7.11 eV, E0 ended at −849.1200 eV, and the largest force ended at 0.052 eV/Å. Its electrons are even in number, and this run had no unpaired spins. The relaxation and the second sampling of k took 40 min of wall time on 16 CPU cores.

Its atoms are F 1 to 63, Ga 64 to 68 and Sb 69 to 84. These are the relaxed atoms nearest to the defect, and any others that moved far.

| Atom | From the defect (Å) | Offset x, y, z (Å) | Moved (Å) |
|---|---|---|---|
| Sb69 (the defect's) | 0.00 | 0.00 0.00 0.00 | 0.23 |
| F10 | 1.93 | −0.99 1.56 −0.58 | 0.13 |
| F19 | 2.11 | −1.13 0.31 1.76 | 0.09 |
| F8 | 2.13 | −1.79 −1.05 −0.44 | 0.36 |
| F21 | 2.14 | 1.16 1.48 1.02 | 0.19 |
| F16 | 2.32 | 1.39 0.67 −1.74 | 0.82 |
| F3 | 2.45 | 0.54 −1.85 1.51 | 0.69 |
| F9 | 3.21 | −0.29 −2.79 −1.56 | 0.17 |
| F5 | 3.24 | −1.18 −0.66 −2.94 | 0.03 |
| F29 | 3.34 | 3.17 −0.94 −0.48 | 0.20 |
| F15 | 3.56 | 1.21 0.15 3.34 | 0.10 |
| Ga64 | 3.73 | 2.24 1.54 2.56 | 0.07 |
| F17 | 3.81 | 1.80 3.15 −1.15 | 0.27 |
| Sb70 | 3.83 | −2.12 −2.41 −2.09 | 0.16 |
| Sb73 | 4.19 | 2.79 2.05 −2.35 | 0.35 |
| Sb83 | 4.38 | −3.02 2.31 −2.18 | 0.85 |
| F59 | 4.49 | −3.13 3.19 −0.38 | 0.65 |
| F23 | 4.89 | 2.27 −3.41 2.67 | 0.33 |
| F11 | 4.94 | −1.69 3.90 −2.51 | 0.94 |
| F38 | 5.36 | 0.91 −5.20 −0.91 | 0.76 |
| F53 | 5.66 | 2.24 −4.32 −2.89 | 0.91 |
| F32 | 5.70 | −2.07 −4.70 −2.46 | 0.50 |
| F52 | 6.08 | −5.91 1.38 −0.25 | 0.46 |
| F35 | 6.09 | 3.35 −2.75 −4.28 | 0.35 |

These pairs are much closer than any of their kind in the perfect crystal: Sb–Sb at 3.08 Å.

VASP's levels round the last filled one were these, in eV.

```
 k-point     1 :       0.2300   -0.2300   -0.2500
  band No.  band energies     occupation
    289       0.5837      2.00000
    290       0.6527      2.00000
    291       0.7684      2.00000
    292       0.9256      2.00000
    293       1.2313      2.00000
    294       3.4038      2.00000
    295       5.7750      0.00000
    296       5.9462      0.00000
    297       5.9955      0.00000
    298       6.1517      0.00000
    299       6.2198      0.00000
    300       6.2774      0.00000
```

The mean potential at the atoms differs from the perfect cell's so that −0.203 eV is added to each, and the perfect cell's highest filled level, 0.519 eV, is taken away. The shares are from VASP's projections on the atoms.

| Band | Level (eV) | Filling | Atoms spanned | Largest shares |
|---|---|---|---|---|
| 292 | 0.20 | 1.00 | 12.7 | Sb80 20%, Sb77 12%, F34 8% |
| 293 | 0.51 | 1.00 | 9.8 | Sb69 23%, F16 12%, F3 9% |
| 294 | 2.68 | 1.00 | 3.9 | Sb78 36%, Sb83 35%, F11 5% |
| 295 | 5.05 | 0.00 | 11.5 | Sb83 22%, Sb78 13%, Sb84 11% |

VASP's potentials at the atoms were these, in eV.

```
       1 -81.1496       2 -81.1676       3 -80.8575       4 -81.3350       5 -81.5165
       6 -81.0093       7 -81.6327       8 -81.2455       9 -81.1199      10 -80.9278
      11 -80.2745      12 -81.6041      13 -81.1567      14 -81.5956      15 -81.5998
      16 -81.0856      17 -80.9340      18 -81.5539      19 -81.7901      20 -81.6937
      21 -81.7401      22 -80.9242      23 -81.0162      24 -81.3863      25 -81.4575
      26 -81.7196      27 -81.0965      28 -81.0143      29 -81.2749      30 -81.1539
      31 -81.8536      32 -81.0496      33 -81.4835      34 -80.9472      35 -81.6505
      36 -81.5575      37 -79.9867      38 -80.4572      39 -81.7378      40 -81.5279
      41 -81.6876      42 -81.5952      43 -81.2415      44 -81.2214      45 -81.7541
      46 -81.7028      47 -81.4997      48 -80.8822      49 -81.5546      50 -81.2735
      51 -80.6834      52 -81.3985      53 -81.3092      54 -81.7056      55 -81.0837
      56 -81.4524      57 -81.6138      58 -80.4975      59 -80.8783      60 -81.3012
      61 -81.5734      62 -81.1425      63 -81.6405      64 -72.2394      65 -71.9906
      66 -72.0891      67 -72.0156      68 -72.2660      69 -96.0227      70 -96.1751
      71 -96.3453      72 -96.0694      73 -96.0378      74 -96.2981      75 -96.2626
      76 -95.8948      77 -95.8782      78 -94.9603      79 -96.1696      80 -95.9660
      81 -96.2259      82 -96.1171      83 -95.0792      84 -96.4216
```

The point-charge model gives +0.753 eV for the images. Beyond 5.23 Å the 39 far atoms' potentials differ from the model's by −0.334 V, with a scatter of 0.302 V. So E_corr = 0.753 − (−2)(−0.334) = +0.085 eV.

E_defect − E_perfect = −849.1200 − (−845.8696) = −3.250 eV.

With the second sampling of k the same atoms gave this.

```
   1 F= -.84907797E+03 E0= -.84907797E+03  d E =-.148030E-17
```

There the difference is −849.0780 − (−845.8273) = −3.251 eV. The error bar is √(0.000² + 0.603² + 0.001²), which is rounded to 0.61 eV.

Against the pure elements, with E_F = 0, E_f = −3.250 + (0.085) + (−11.032) − (−25.543) + (−2)(−0.022) = 11.39 ± 0.61 eV. It becomes 11.39 + (−3.90) − (−2.33) = 9.82 eV when F-rich and 11.39 + (−1.54) − (0.03) = 9.82 eV when F-poor.

##### Its transition levels

Its lowest states cross where E_F = (2.05 − (−2.13))/2 = 2.09 eV, from +2 to 0 and E_F = (11.39 − (2.05))/2 = 4.67 eV, from 0 to −2.

#### The F vacancy, on site F8

##### Charge +1, from the atoms of charge 0

VASP printed this energy after each step of the relaxation, in eV, and then these last iterations.

```
   1 F= -.84065304E+03 E0= -.84065304E+03  d E =-.797200E-23
   1 F= -.84144055E+03 E0= -.84144055E+03  d E =-.841441E+03
   2 F= -.84183082E+03 E0= -.84183082E+03  d E =-.841831E+03
   3 F= -.84213651E+03 E0= -.84213651E+03  d E =-.842137E+03
   4 F= -.84231361E+03 E0= -.84231361E+03  d E =-.842314E+03
   5 F= -.84237110E+03 E0= -.84237110E+03  d E =-.842371E+03
   6 F= -.84249814E+03 E0= -.84249814E+03  d E =-.842498E+03
   7 F= -.84253173E+03 E0= -.84253173E+03  d E =-.842532E+03
   8 F= -.84256708E+03 E0= -.84256708E+03  d E =-.842567E+03
   9 F= -.84258897E+03 E0= -.84258897E+03  d E =-.842589E+03
  10 F= -.84261233E+03 E0= -.84261233E+03  d E =-.842612E+03
  11 F= -.84262476E+03 E0= -.84262476E+03  d E =-.842625E+03
  12 F= -.84263243E+03 E0= -.84263243E+03  d E =-.842632E+03
  13 F= -.84263699E+03 E0= -.84263699E+03  d E =-.842637E+03
  14 F= -.84264003E+03 E0= -.84264003E+03  d E =-.842640E+03
  15 F= -.84264308E+03 E0= -.84264308E+03  d E =-.842643E+03
  16 F= -.84264395E+03 E0= -.84264395E+03  d E =-.842644E+03
   1 F= -.84264517E+03 E0= -.84264517E+03  d E =-.152465E-33

       N       E                     dE             d eps       ncg     rms          rms(c)
...
DAV:   2    -0.842713242335E+03    0.85973E-01   -0.51726E-01   672   0.196E+00    0.130E+00
DAV:   3    -0.842647657004E+03    0.65585E-01   -0.89840E-02   656   0.138E+00    0.410E-01
DAV:   4    -0.842645820543E+03    0.18365E-02   -0.81955E-02   672   0.104E+00    0.261E-01
DAV:   5    -0.842645457960E+03    0.36258E-03   -0.13563E-02   816   0.416E-01    0.157E-01
DAV:   6    -0.842645259914E+03    0.19805E-03   -0.64075E-03   664   0.264E-01    0.104E-01
DAV:   7    -0.842645171806E+03    0.88108E-04   -0.68086E-04   448   0.121E-01
   1 F= -.84264517E+03 E0= -.84264517E+03  d E =-.152465E-33

  free  energy   TOTEN  =      -842.64517181 eV
  energy  without entropy=     -842.64517181  energy(sigma->0) =     -842.64517181
```

At this charge every ion could keep its nominal one. It started from an earlier relaxed structure of charge 0, whose atoms had ended in other places. In 18 steps F fell by 1.99 eV, E0 ended at −842.6452 eV, and the largest force ended at 0.053 eV/Å. Its electrons are even in number, and this run had no unpaired spins. The relaxation and the second sampling of k took 20 min of wall time on 16 CPU cores.

Its atoms are F 1 to 62, Ga 63 to 68 and Sb 69 to 83. These are the relaxed atoms nearest to the defect, and any others that moved far.

| Atom | From the defect (Å) | Offset x, y, z (Å) | Moved (Å) |
|---|---|---|---|
| F8 | 2.02 | −0.90 1.54 0.95 | 2.03 |
| F13 | 2.36 | −1.07 −0.05 −2.10 | 0.27 |
| F37 | 2.53 | 0.63 −2.37 0.61 | 0.26 |
| Sb69 | 2.56 | −2.33 0.93 −0.52 | 0.65 |
| F38 | 2.85 | −2.31 −0.64 1.54 | 0.13 |
| Sb74 | 3.01 | 2.91 0.62 −0.41 | 0.04 |
| F5 | 3.12 | −1.34 2.47 −1.37 | 0.49 |
| F59 | 3.15 | 2.60 −0.65 1.67 | 0.10 |
| F12 | 3.21 | 1.36 1.64 −2.40 | 0.22 |
| F31 | 3.21 | −1.98 −2.32 −0.99 | 0.13 |
| F3 | 3.22 | 1.05 1.44 2.68 | 0.05 |
| F27 | 3.25 | 0.58 −2.15 −2.36 | 0.16 |
| F15 | 3.29 | 1.34 2.98 0.38 | 0.06 |
| Sb75 | 3.30 | 1.16 −0.72 3.00 | 0.09 |
| F57 | 4.31 | −3.41 2.61 0.39 | 0.40 |
| F58 | 5.86 | 5.28 −2.39 0.88 | 0.33 |

A neighbouring F has moved into the emptied site, so the vacancy is now at that atom's old place, which needn't be an equivalent site. The distances here are measured from there.

VASP's levels round the last filled one were these, in eV.

```
 k-point     1 :       0.2300   -0.2300   -0.2500
  band No.  band energies     occupation
    288       0.2212      2.00000
    289       0.2735      2.00000
    290       0.2860      2.00000
    291       0.3704      2.00000
    292       0.3943      2.00000
    293       0.5099      2.00000
    294       5.5191      0.00000
    295       5.6280      0.00000
    296       5.7626      0.00000
    297       5.8987      0.00000
    298       5.9340      0.00000
    299       6.0081      0.00000
```

The mean potential at the atoms differs from the perfect cell's so that +0.067 eV is added to each, and the perfect cell's highest filled level, 0.519 eV, is taken away. The shares are from VASP's projections on the atoms.

| Band | Level (eV) | Filling | Atoms spanned | Largest shares |
|---|---|---|---|---|
| 293 | 0.06 | 1.00 | 24.2 | Sb79 10%, Sb69 9%, Sb71 8% |
| 294 | 5.07 | 0.00 | 15.3 | Sb69 16%, Ga67 14%, Sb82 8% |

VASP's potentials at the atoms were these, in eV.

```
       1 -81.2959       2 -81.1371       3 -81.4708       4 -81.4350       5 -81.9780
       6 -81.6035       7 -81.4663       8 -81.7330       9 -82.0027      10 -81.6861
      11 -81.6620      12 -81.0003      13 -81.5703      14 -82.0382      15 -80.8481
      16 -81.1109      17 -81.5503      18 -81.6900      19 -81.6637      20 -81.7913
      21 -81.2717      22 -81.2072      23 -81.4558      24 -81.3594      25 -81.8766
      26 -81.2315      27 -81.8838      28 -81.7139      29 -81.0243      30 -81.8475
      31 -81.1153      32 -81.7496      33 -81.0882      34 -81.7278      35 -81.9795
      36 -80.7620      37 -81.3490      38 -81.2619      39 -81.7055      40 -81.6357
      41 -81.7614      42 -81.4430      43 -81.2737      44 -81.5645      45 -81.4009
      46 -81.8904      47 -81.0464      48 -81.6792      49 -81.7680      50 -81.2900
      51 -82.0793      52 -81.4199      53 -81.4432      54 -81.9148      55 -81.7226
      56 -81.9201      57 -82.0169      58 -81.4337      59 -81.4857      60 -81.8516
      61 -81.6020      62 -82.0189      63 -72.3068      64 -72.2900      65 -72.2116
      66 -72.2489      67 -72.5600      68 -72.4134      69 -96.7692      70 -96.0955
      71 -96.1485      72 -96.0894      73 -96.2553      74 -96.2143      75 -96.2049
      76 -96.1359      77 -96.3494      78 -96.3791      79 -96.3012      80 -96.2447
      81 -96.5040      82 -96.4551      83 -96.2892
```

The point-charge model gives +0.188 eV for the images. Beyond 5.23 Å the 41 far atoms' potentials differ from the model's by +0.126 V, with a scatter of 0.153 V. So E_corr = 0.188 − (+1)(0.126) = +0.063 eV.

E_defect − E_perfect = −842.6452 − (−845.8696) = 3.224 eV.

With the second sampling of k the same atoms gave this.

```
   1 F= -.84260397E+03 E0= -.84260397E+03  d E =-.134425E-16
```

There the difference is −842.6040 − (−845.8273) = 3.223 eV. The error bar is √(0.001² + 0.153² + 0.003²), which is rounded to 0.15 eV.

Against the pure elements, with E_F = 0, E_f = 3.224 + (0.063) + (−2.857) + (+1)(−0.022) = 0.41 ± 0.15 eV. It becomes 0.41 + (−2.51) = −2.10 eV when F-rich and 0.41 + (−3.30) = −2.89 eV when F-poor.

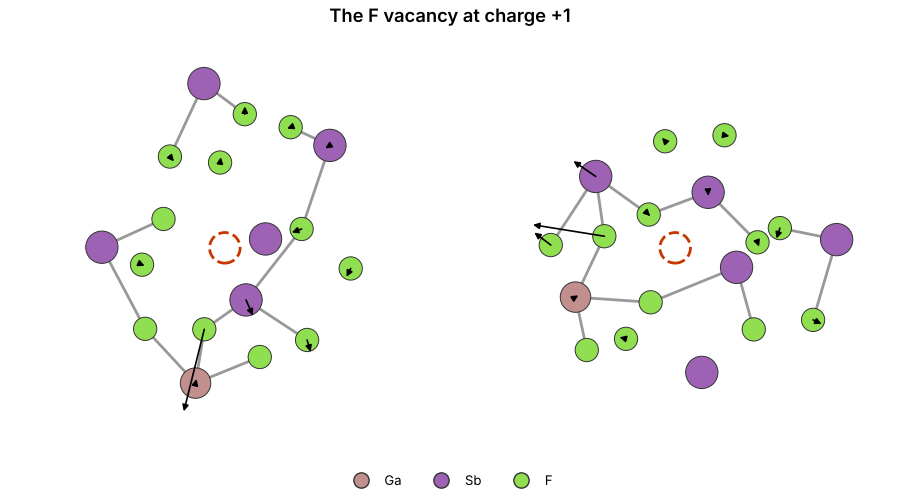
The relaxed atoms within 4.0 Å of the F vacancy at charge +1, in two views. The dashed ring is the empty site, to which the vacancy has hopped. An arrow starts at an atom's new place and shows the move that brought it there, at true scale, where that is over 0.1 Å.

##### Charge +1, another start

VASP printed this energy after each step of the relaxation, in eV, and then these last iterations.

```
   1 F= -.84078031E+03 E0= -.84078031E+03  d E =-.859508E-30
   1 F= -.84176747E+03 E0= -.84176747E+03  d E =-.841767E+03
   2 F= -.84192352E+03 E0= -.84192352E+03  d E =-.841924E+03
   3 F= -.84200883E+03 E0= -.84200883E+03  d E =-.842009E+03
   4 F= -.84203978E+03 E0= -.84203978E+03  d E =-.842040E+03
   5 F= -.84206572E+03 E0= -.84206572E+03  d E =-.842066E+03
   6 F= -.84207964E+03 E0= -.84207964E+03  d E =-.842080E+03
   7 F= -.84208805E+03 E0= -.84208805E+03  d E =-.842088E+03
   8 F= -.84209432E+03 E0= -.84209432E+03  d E =-.842094E+03
   9 F= -.84209748E+03 E0= -.84209748E+03  d E =-.842097E+03
  10 F= -.84210005E+03 E0= -.84210005E+03  d E =-.842100E+03
  11 F= -.84210341E+03 E0= -.84210341E+03  d E =-.842103E+03
  12 F= -.84210533E+03 E0= -.84210533E+03  d E =-.842105E+03
  13 F= -.84210579E+03 E0= -.84210579E+03  d E =-.842106E+03
   1 F= -.84210694E+03 E0= -.84210694E+03  d E =-.347888E-25

       N       E                     dE             d eps       ncg     rms          rms(c)
...
DAV:   2    -0.842153254144E+03    0.60915E-01   -0.32555E-01   652   0.150E+00    0.105E+00
DAV:   3    -0.842108812874E+03    0.44441E-01   -0.63822E-02   656   0.112E+00    0.321E-01
DAV:   4    -0.842107647701E+03    0.11652E-02   -0.53963E-02   680   0.767E-01    0.222E-01
DAV:   5    -0.842107151769E+03    0.49593E-03   -0.97264E-03   788   0.364E-01    0.953E-02
DAV:   6    -0.842107071265E+03    0.80504E-04   -0.33242E-03   672   0.175E-01    0.862E-02
DAV:   7    -0.842106936255E+03    0.13501E-03   -0.37736E-04   376   0.111E-01
   1 F= -.84210694E+03 E0= -.84210694E+03  d E =-.347888E-25

  free  energy   TOTEN  =      -842.10693626 eV
  energy  without entropy=     -842.10693626  energy(sigma->0) =     -842.10693626
```

At this charge every ion could keep its nominal one. It started from the perfect crystal's positions, slightly shaken. In 15 steps F fell by 1.33 eV, E0 ended at −842.1069 eV, and the largest force ended at 0.048 eV/Å. Its electrons are even in number, and this run had no unpaired spins. The relaxation and the second sampling of k took 17 min of wall time on 16 CPU cores.

Its atoms are F 1 to 62, Ga 63 to 68 and Sb 69 to 83. These are the relaxed atoms nearest to the defect, and any others that moved far.

| Atom | From the defect (Å) | Offset x, y, z (Å) | Moved (Å) |
|---|---|---|---|
| F8 | 1.90 | 0.91 −1.40 −0.92 | 0.63 |
| Ga63 | 2.11 | 1.53 1.30 0.65 | 0.21 |
| F9 | 2.34 | 0.29 2.29 −0.37 | 0.34 |
| F18 | 2.35 | 0.15 1.27 1.97 | 0.24 |
| Sb69 | 2.37 | −0.82 −1.29 −1.80 | 0.33 |
| F57 | 2.46 | −2.14 0.93 −0.75 | 0.28 |
| F3 | 2.46 | 2.09 −0.34 1.25 | 0.21 |
| F5 | 2.57 | 0.08 0.42 −2.53 | 0.22 |
| F38 | 2.66 | −1.11 −2.38 0.43 | 0.18 |
| F15 | 3.03 | 2.60 1.30 −0.85 | 0.17 |
| F44 | 3.04 | −2.58 −0.39 1.55 | 0.17 |
| Ga67 | 3.59 | −3.36 1.09 0.64 | 0.07 |
| F62 | 3.60 | −2.26 2.39 1.47 | 0.08 |
| Sb82 | 3.71 | −0.89 3.02 −1.95 | 0.14 |

VASP's levels round the last filled one were these, in eV.

```
 k-point     1 :       0.2300   -0.2300   -0.2500
  band No.  band energies     occupation
    288       0.1830      2.00000
    289       0.2227      2.00000
    290       0.2650      2.00000
    291       0.3585      2.00000
    292       0.4131      2.00000
    293       0.5135      2.00000
    294       5.3503      0.00000
    295       5.6967      0.00000
    296       5.7824      0.00000
    297       5.8641      0.00000
    298       5.9398      0.00000
    299       5.9814      0.00000
```

The mean potential at the atoms differs from the perfect cell's so that +0.068 eV is added to each, and the perfect cell's highest filled level, 0.519 eV, is taken away. The shares are from VASP's projections on the atoms.

| Band | Level (eV) | Filling | Atoms spanned | Largest shares |
|---|---|---|---|---|
| 293 | 0.06 | 1.00 | 21.6 | Sb71 11%, Sb79 10%, Sb69 7% |
| 294 | 4.90 | 0.00 | 13.5 | Ga63 22%, Sb69 9%, Sb82 6% |

VASP's potentials at the atoms were these, in eV.

```
       1 -81.2852       2 -81.1330       3 -81.6835       4 -81.4157       5 -81.6716
       6 -81.2202       7 -81.5422       8 -81.1063       9 -82.1961      10 -81.3830
      11 -81.7491      12 -81.0950      13 -82.1857      14 -81.9149      15 -81.3088
      16 -81.1798      17 -81.6767      18 -81.9850      19 -81.5999      20 -82.2411
      21 -81.4390      22 -81.1855      23 -81.5132      24 -81.5405      25 -81.8131
      26 -81.2965      27 -81.7536      28 -81.7397      29 -81.0154      30 -81.9239
      31 -81.4266      32 -81.7001      33 -81.1430      34 -81.7823      35 -81.8690
      36 -80.8499      37 -81.2772      38 -81.4080      39 -81.7225      40 -81.5395
      41 -81.8459      42 -81.3935      43 -81.2052      44 -81.6115      45 -81.4744
      46 -81.8071      47 -81.2026      48 -81.8117      49 -81.7382      50 -81.0160
      51 -82.0784      52 -81.3163      53 -82.0749      54 -81.3449      55 -81.7297
      56 -81.8767      57 -80.8794      58 -81.1942      59 -81.6457      60 -81.7342
      61 -81.8239      62 -81.8680      63 -72.7743      64 -72.3296      65 -72.2796
      66 -72.2541      67 -72.2824      68 -72.3971      69 -96.3791      70 -96.1449
      71 -96.1381      72 -96.2561      73 -96.2336      74 -96.1697      75 -96.3259
      76 -96.2060      77 -96.2803      78 -96.5138      79 -96.1623      80 -96.2866
      81 -96.2747      82 -96.3036      83 -96.3709
```

The point-charge model gives +0.188 eV for the images. Beyond 5.23 Å the 39 far atoms' potentials differ from the model's by +0.117 V, with a scatter of 0.087 V. So E_corr = 0.188 − (+1)(0.117) = +0.071 eV.

E_defect − E_perfect = −842.1069 − (−845.8696) = 3.763 eV.

With the second sampling of k the same atoms gave this.

```
   1 F= -.84206482E+03 E0= -.84206482E+03  d E =-.431506E-12
```

There the difference is −842.0648 − (−845.8273) = 3.763 eV. The error bar is √(0.000² + 0.087² + 0.002²), which is rounded to 0.09 eV.

Against the pure elements, with E_F = 0, E_f = 3.763 + (0.071) + (−2.857) + (+1)(−0.022) = 0.95 ± 0.09 eV. It becomes 0.95 + (−2.51) = −1.56 eV when F-rich and 0.95 + (−3.30) = −2.34 eV when F-poor. The first start shown for this charge has a formation energy lower by 0.547 eV, and that one counts.

##### Charge 0

VASP printed this energy after each step of the relaxation, in eV, and then these last iterations.

```
   1 F= -.83688922E+03 E0= -.83688786E+03  d E =-.271932E-02  mag=     1.0000
   1 F= -.83725756E+03 E0= -.83725756E+03  d E =-.837258E+03  mag=     1.0000
   2 F= -.83765647E+03 E0= -.83765647E+03  d E =-.837656E+03  mag=     1.0000
   3 F= -.83787751E+03 E0= -.83787751E+03  d E =-.837878E+03  mag=     1.0000
   4 F= -.83809634E+03 E0= -.83809634E+03  d E =-.838096E+03  mag=     1.0000
   5 F= -.83815663E+03 E0= -.83815663E+03  d E =-.838157E+03  mag=     1.0000
   6 F= -.83822665E+03 E0= -.83822665E+03  d E =-.838227E+03  mag=     1.0000
   7 F= -.83827522E+03 E0= -.83827522E+03  d E =-.838275E+03  mag=     1.0000
   8 F= -.83831771E+03 E0= -.83831771E+03  d E =-.838318E+03  mag=     1.0000
   9 F= -.83833983E+03 E0= -.83833983E+03  d E =-.838340E+03  mag=     1.0000
  10 F= -.83835246E+03 E0= -.83835246E+03  d E =-.838352E+03  mag=     1.0000
  11 F= -.83835972E+03 E0= -.83835972E+03  d E =-.838360E+03  mag=     1.0000
  12 F= -.83836430E+03 E0= -.83836430E+03  d E =-.838364E+03  mag=     1.0000
  13 F= -.83836806E+03 E0= -.83836806E+03  d E =-.838368E+03  mag=     1.0000
  14 F= -.83837114E+03 E0= -.83837114E+03  d E =-.838371E+03  mag=     1.0000
  15 F= -.83837415E+03 E0= -.83837415E+03  d E =-.838374E+03  mag=     1.0000
  16 F= -.83837525E+03 E0= -.83837525E+03  d E =-.838375E+03  mag=     1.0000
  17 F= -.83837240E+03 E0= -.83837240E+03  d E =-.838372E+03  mag=     1.0000
  18 F= -.83837675E+03 E0= -.83837675E+03  d E =-.838377E+03  mag=     1.0000
   1 F= -.83837752E+03 E0= -.83837752E+03  d E =-.106497E-17  mag=     1.0000

       N       E                     dE             d eps       ncg     rms          rms(c)
DAV:   1    -0.838377518927E+03   -0.83838E+03   -0.43930E-05   810   0.175E-02    0.215E-03
DAV:   2    -0.838377518272E+03    0.65573E-06   -0.45424E-06   750   0.677E-03    0.241E-03
DAV:   3    -0.838377519145E+03   -0.87336E-06   -0.13609E-06   720   0.344E-03    0.288E-03
DAV:   4    -0.838377518576E+03    0.56924E-06   -0.51898E-07   720   0.342E-03
   1 F= -.83837752E+03 E0= -.83837752E+03  d E =-.106497E-17  mag=     1.0000

  free  energy   TOTEN  =      -838.37751858 eV
  energy  without entropy=     -838.37751858  energy(sigma->0) =     -838.37751858
```

It has 1 electron more than the nominal charges would give. It started from PET-MAD's structure, slightly shaken. In 20 steps F fell by 1.49 eV, E0 ended at −838.3775 eV, and the largest force ended at 0.045 eV/Å. The cell's moment is 1.00 μB. The relaxation and the second sampling of k took 16 min of wall time on 60 CPU cores.

Its atoms are F 1 to 62, Ga 63 to 68 and Sb 69 to 83. These are the relaxed atoms nearest to the defect, and any others that moved far or hold much spin, with the moments that VASP found in their spheres.

| Atom | From the defect (Å) | Offset x, y, z (Å) | Moved (Å) | Moment (μB) |
|---|---|---|---|---|
| Sb69 | 1.64 | −1.55 0.42 −0.37 | 0.31 | 0.39 |
| F8 | 2.40 | −1.10 1.75 1.22 | 2.43 | 0.02 |
| F37 | 2.49 | 0.42 −2.40 0.50 | 0.20 | 0.00 |
| F5 | 2.69 | −0.87 2.17 −1.33 | 0.08 | 0.02 |
| F13 | 2.76 | −1.12 −0.08 −2.52 | 0.16 | 0.01 |
| F38 | 2.85 | −2.23 −0.69 1.63 | 0.03 | 0.01 |
| Sb74 | 3.04 | 2.96 0.59 −0.37 | 0.04 | 0.00 |
| F59 | 3.12 | 2.53 −0.68 1.70 | 0.10 | 0.00 |
| F31 | 3.21 | −2.05 −2.26 −1.00 | 0.05 | 0.00 |
| F3 | 3.22 | 1.06 1.46 2.66 | 0.07 | 0.00 |
| F15 | 3.27 | 1.30 2.97 0.38 | 0.02 | 0.00 |
| F12 | 3.27 | 1.42 1.44 −2.57 | 0.05 | 0.00 |
| Sb75 | 3.31 | 1.10 −0.68 3.05 | 0.12 | 0.00 |
| F27 | 3.36 | 0.43 −2.21 −2.49 | 0.03 | 0.00 |

A neighbouring F has moved into the emptied site, so the vacancy is now at that atom's old place, which needn't be an equivalent site. The distances here are measured from there.

VASP's levels round the last filled one were these, in eV.

```
 spin component 1
 k-point     1 :       0.2300   -0.2300   -0.2500
  band No.  band energies     occupation
    289       0.2207      1.00000
    290       0.2560      1.00000
    291       0.3286      1.00000
    292       0.4007      1.00000
    293       0.4647      1.00000
    294       3.0423      1.00000
    295       5.6234      0.00000
    296       5.7206      0.00000
    297       5.8156      0.00000
    298       5.8726      0.00000
    299       6.0148      0.00000
    300       6.1136      0.00000
 spin component 2
 k-point     1 :       0.2300   -0.2300   -0.2500
  band No.  band energies     occupation
    288       0.1881      1.00000
    289       0.2293      1.00000
    290       0.2696      1.00000
    291       0.3593      1.00000
    292       0.4092      1.00000
    293       0.4707      1.00000
    294       4.8148      0.00000
    295       5.6657      0.00000
    296       5.7564      0.00000
    297       5.8403      0.00000
    298       5.8872      0.00000
    299       6.0385      0.00000
```

The mean potential at the atoms differs from the perfect cell's so that +0.040 eV is added to each, and the perfect cell's highest filled level, 0.519 eV, is taken away. The shares are from VASP's projections on the atoms.

| Spin | Band | Level (eV) | Filling | Atoms spanned | Largest shares |
|---|---|---|---|---|---|
| up | 294 | 2.56 | 1.00 | 1.8 | Sb69 75%, F8 5%, F5 4% |
| up | 295 | 5.14 | 0.00 | 26.7 | Ga63 11%, Sb69 9%, Sb82 5% |
| down | 293 | −0.01 | 1.00 | 18.4 | Sb79 16%, Sb81 8%, Sb71 7% |
| down | 294 | 4.34 | 0.00 | 1.9 | Sb69 72%, F8 4%, F5 3% |

E_defect − E_perfect = −838.3775 − (−845.8696) = 7.492 eV.

With the second sampling of k the same atoms gave this.

```
   1 F= -.83833762E+03 E0= -.83833762E+03  d E =-.243029E-17  mag=     1.0000
```

There the difference is −838.3376 − (−845.8273) = 7.490 eV. The error bar is √(0.002² + 0.001²), which is rounded to 0.01 eV.

Against the pure elements, with E_F = 0, E_f = 7.492 + (−2.857) = 4.64 ± 0.01 eV. It becomes 4.64 + (−2.51) = 2.12 eV when F-rich and 4.64 + (−3.30) = 1.34 eV when F-poor.

##### Charge 0, another start, from the atoms of charge +1

VASP printed this energy after each step of the relaxation, in eV, and then these last iterations.

```
   1 F= -.83669497E+03 E0= -.83669497E+03  d E =-.209698E-08  mag=     1.0000
   1 F= -.83702612E+03 E0= -.83702612E+03  d E =-.837026E+03  mag=     1.0000
   2 F= -.83724218E+03 E0= -.83724218E+03  d E =-.837242E+03  mag=     1.0000
   3 F= -.83746448E+03 E0= -.83746448E+03  d E =-.837464E+03  mag=     1.0000
   4 F= -.83758617E+03 E0= -.83758617E+03  d E =-.837586E+03  mag=     1.0000
   5 F= -.83762784E+03 E0= -.83762784E+03  d E =-.837628E+03  mag=     1.0000
   6 F= -.83765827E+03 E0= -.83765827E+03  d E =-.837658E+03  mag=     1.0000
   7 F= -.83767301E+03 E0= -.83767301E+03  d E =-.837673E+03  mag=     1.0000
   8 F= -.83768408E+03 E0= -.83768408E+03  d E =-.837684E+03  mag=     1.0000
   9 F= -.83770218E+03 E0= -.83770218E+03  d E =-.837702E+03  mag=     1.0000
  10 F= -.83772590E+03 E0= -.83772590E+03  d E =-.837726E+03  mag=     1.0000
  11 F= -.83774655E+03 E0= -.83774655E+03  d E =-.837747E+03  mag=     1.0000
  12 F= -.83776301E+03 E0= -.83776301E+03  d E =-.837763E+03  mag=     1.0000
  13 F= -.83777398E+03 E0= -.83777398E+03  d E =-.837774E+03  mag=     1.0000
  14 F= -.83777875E+03 E0= -.83777875E+03  d E =-.837779E+03  mag=     1.0000
  15 F= -.83778323E+03 E0= -.83778323E+03  d E =-.837783E+03  mag=     1.0000
  16 F= -.83778598E+03 E0= -.83778598E+03  d E =-.837786E+03  mag=     1.0000
  17 F= -.83778853E+03 E0= -.83778853E+03  d E =-.837789E+03  mag=     1.0000
  18 F= -.83779043E+03 E0= -.83779043E+03  d E =-.837790E+03  mag=     1.0000
   1 F= -.83779037E+03 E0= -.83779037E+03  d E =-.889722E-31  mag=     1.0000

       N       E                     dE             d eps       ncg     rms          rms(c)
DAV:   1    -0.837790371182E+03   -0.83779E+03   -0.76641E-05   810   0.227E-02    0.331E-03
DAV:   2    -0.837790371131E+03    0.51296E-07   -0.65322E-06   750   0.803E-03    0.347E-03
DAV:   3    -0.837790371131E+03   -0.12369E-09   -0.19584E-06   720   0.440E-03    0.395E-03
DAV:   4    -0.837790371210E+03   -0.79170E-07   -0.85162E-07   720   0.455E-03
   1 F= -.83779037E+03 E0= -.83779037E+03  d E =-.889722E-31  mag=     1.0000

  free  energy   TOTEN  =      -837.79037121 eV
  energy  without entropy=     -837.79037121  energy(sigma->0) =     -837.79037121
```

It has 1 electron more than the nominal charges would give. It started from an earlier relaxed structure of charge +1, whose atoms had ended in other places. In 20 steps F fell by 1.10 eV, E0 ended at −837.7904 eV, and the largest force ended at 0.016 eV/Å. The cell's moment is 1.00 μB. The relaxation and the second sampling of k took 20 min of wall time on 60 CPU cores.

Its atoms are F 1 to 62, Ga 63 to 68 and Sb 69 to 83. These are the relaxed atoms nearest to the defect, and any others that moved far or hold much spin, with the moments that VASP found in their spheres.

| Atom | From the defect (Å) | Offset x, y, z (Å) | Moved (Å) | Moment (μB) |
|---|---|---|---|---|
| Sb69 | 1.65 | −0.45 −0.90 −1.31 | 0.46 | 0.23 |
| Ga63 | 1.77 | 1.29 1.07 0.56 | 0.12 | 0.13 |
| F18 | 2.37 | 0.01 1.29 1.99 | 0.28 | 0.02 |
| F8 | 2.38 | 1.29 −1.71 −1.03 | 0.27 | 0.04 |
| F3 | 2.51 | 2.04 −0.46 1.40 | 0.19 | 0.02 |
| F9 | 2.57 | 0.34 2.52 −0.36 | 0.13 | 0.02 |
| F57 | 2.59 | −2.17 1.20 −0.76 | 0.12 | 0.00 |
| F5 | 2.64 | 0.31 0.58 −2.55 | 0.18 | 0.01 |
| F38 | 2.67 | −0.97 −2.45 0.41 | 0.07 | 0.01 |
| F15 | 2.85 | 2.49 1.09 −0.86 | 0.07 | 0.03 |
| F44 | 2.85 | −2.45 −0.36 1.41 | 0.06 | 0.00 |
| Ga67 | 3.62 | −3.37 1.16 0.67 | 0.05 | 0.00 |
| F20 | 3.66 | 2.42 2.30 1.48 | 0.13 | 0.00 |
| F62 | 3.74 | −2.33 2.48 1.54 | 0.18 | 0.00 |

VASP's levels round the last filled one were these, in eV.

```
 spin component 1
 k-point     1 :       0.2300   -0.2300   -0.2500
  band No.  band energies     occupation
    289       0.2174      1.00000
    290       0.2728      1.00000
    291       0.3539      1.00000
    292       0.4223      1.00000
    293       0.4774      1.00000
    294       2.6604      1.00000
    295       5.5416      0.00000
    296       5.7096      0.00000
    297       5.8603      0.00000
    298       5.8759      0.00000
    299       5.9296      0.00000
    300       6.1037      0.00000
 spin component 2
 k-point     1 :       0.2300   -0.2300   -0.2500
  band No.  band energies     occupation
    288       0.1803      1.00000
    289       0.2230      1.00000
    290       0.2953      1.00000
    291       0.3624      1.00000
    292       0.4271      1.00000
    293       0.4815      1.00000
    294       4.0630      0.00000
    295       5.6964      0.00000
    296       5.7496      0.00000
    297       5.8733      0.00000
    298       5.9239      0.00000
    299       5.9993      0.00000
```

The mean potential at the atoms differs from the perfect cell's so that +0.039 eV is added to each, and the perfect cell's highest filled level, 0.519 eV, is taken away. The shares are from VASP's projections on the atoms.

| Spin | Band | Level (eV) | Filling | Atoms spanned | Largest shares |
|---|---|---|---|---|---|
| up | 294 | 2.18 | 1.00 | 5 | Sb69 38%, Ga63 20%, F8 7% |
| up | 295 | 5.06 | 0.00 | 10.3 | Ga63 23%, Sb69 16%, Sb82 8% |
| down | 293 | 0.00 | 1.00 | 21 | Sb79 12%, Sb74 11%, Sb71 8% |
| down | 294 | 3.58 | 0.00 | 4.9 | Sb69 36%, Ga63 25%, F8 5% |

E_defect − E_perfect = −837.7904 − (−845.8696) = 8.079 eV.

With the second sampling of k the same atoms gave this.

```
   1 F= -.83774800E+03 E0= -.83774800E+03  d E =-.106994E-15  mag=     1.0000
```

There the difference is −837.7480 − (−845.8273) = 8.079 eV. The error bar is √(0.000² + 0.000²), which is rounded to 0.01 eV.

Against the pure elements, with E_F = 0, E_f = 8.079 + (−2.857) = 5.22 ± 0.01 eV. It becomes 5.22 + (−2.51) = 2.71 eV when F-rich and 5.22 + (−3.30) = 1.93 eV when F-poor. The first start shown for this charge has a formation energy lower by 0.587 eV, and that one counts.

Another start, from the atoms of charge −1, ended at nearly the same energy, in 17 min of wall time on 60 CPU cores.

```
1 F= -.83778996E+03 E0= -.83778996E+03  d E =-.118977E-33  mag=     1.0000
```

##### Charge −1

VASP printed this energy after each step of the relaxation, in eV, and then these last iterations.

```
   1 F= -.83244139E+03 E0= -.83244139E+03  d E =-.441253E-31
   1 F= -.83369921E+03 E0= -.83369921E+03  d E =-.833699E+03
   2 F= -.83438518E+03 E0= -.83438518E+03  d E =-.834385E+03
   3 F= -.83451444E+03 E0= -.83451444E+03  d E =-.834514E+03
   4 F= -.83470757E+03 E0= -.83470757E+03  d E =-.834708E+03
   5 F= -.83475172E+03 E0= -.83475172E+03  d E =-.834752E+03
   6 F= -.83479893E+03 E0= -.83479893E+03  d E =-.834799E+03
   7 F= -.83481226E+03 E0= -.83481226E+03  d E =-.834812E+03
   8 F= -.83482412E+03 E0= -.83482412E+03  d E =-.834824E+03
   9 F= -.83482949E+03 E0= -.83482949E+03  d E =-.834829E+03
  10 F= -.83483372E+03 E0= -.83483372E+03  d E =-.834834E+03
  11 F= -.83483940E+03 E0= -.83483940E+03  d E =-.834839E+03
  12 F= -.83484175E+03 E0= -.83484175E+03  d E =-.834842E+03
  13 F= -.83484267E+03 E0= -.83484267E+03  d E =-.834843E+03
   1 F= -.83484473E+03 E0= -.83484473E+03  d E =-.103492E-15

       N       E                     dE             d eps       ncg     rms          rms(c)
...
DAV:   7    -0.834846597915E+03    0.22684E-03   -0.61262E-03   880   0.329E-01    0.245E-01
DAV:   8    -0.834845251209E+03    0.13467E-02   -0.17487E-02   880   0.688E-01    0.174E-01
DAV:   9    -0.834845453884E+03   -0.20268E-03   -0.56144E-03   672   0.178E-01    0.213E-01
DAV:  10    -0.834845056235E+03    0.39765E-03   -0.89024E-04   552   0.982E-02    0.148E-01
DAV:  11    -0.834844718562E+03    0.33767E-03   -0.17747E-03   664   0.147E-01    0.530E-02
DAV:  12    -0.834844729932E+03   -0.11370E-04   -0.52805E-04   440   0.826E-02
   1 F= -.83484473E+03 E0= -.83484473E+03  d E =-.103492E-15

  free  energy   TOTEN  =      -834.84472993 eV
  energy  without entropy=     -834.84472993  energy(sigma->0) =     -834.84472993
```

It has 2 electrons more than the nominal charges would give. It started from the perfect crystal's positions, slightly shaken. In 15 steps F fell by 2.40 eV, E0 ended at −834.8447 eV, and the largest force ended at 0.069 eV/Å. Its electrons are even in number, and this run had no unpaired spins. The relaxation and the second sampling of k took 20 min of wall time on 16 CPU cores.

Its atoms are F 1 to 62, Ga 63 to 68 and Sb 69 to 83. These are the relaxed atoms nearest to the defect, and any others that moved far.

| Atom | From the defect (Å) | Offset x, y, z (Å) | Moved (Å) |
|---|---|---|---|
| Sb69 | 1.29 | −0.33 −0.70 −1.03 | 0.84 |
| Ga63 | 1.62 | 1.22 0.96 0.48 | 0.25 |
| F8 | 2.43 | 1.36 −1.73 −1.03 | 0.32 |
| F18 | 2.49 | 0.04 1.33 2.11 | 0.18 |
| F57 | 2.58 | −2.14 1.25 −0.71 | 0.22 |
| F38 | 2.60 | −0.84 −2.40 0.55 | 0.29 |
| F5 | 2.62 | 0.32 0.67 −2.52 | 0.28 |
| F3 | 2.73 | 2.28 −0.49 1.42 | 0.12 |
| F9 | 2.75 | 0.38 2.69 −0.37 | 0.17 |
| F44 | 2.83 | −2.43 −0.35 1.41 | 0.10 |
| F15 | 3.02 | 2.63 1.21 −0.88 | 0.17 |
| F20 | 3.56 | 2.37 2.24 1.43 | 0.20 |
| Ga67 | 3.64 | −3.38 1.17 0.70 | 0.09 |
| F62 | 3.74 | −2.33 2.47 1.57 | 0.19 |

These pairs are much closer than any of their kind in the perfect crystal: Ga–Sb at 2.73 Å.

VASP's levels round the last filled one were these, in eV.

```
 k-point     1 :       0.2300   -0.2300   -0.2500
  band No.  band energies     occupation
    289       0.2954      2.00000
    290       0.3371      2.00000
    291       0.3678      2.00000
    292       0.4211      2.00000
    293       0.4823      2.00000
    294       2.3004      2.00000
    295       5.5986      0.00000
    296       5.7018      0.00000
    297       5.7966      0.00000
    298       5.9078      0.00000
    299       5.9618      0.00000
    300       6.0441      0.00000
```

The mean potential at the atoms differs from the perfect cell's so that +0.012 eV is added to each, and the perfect cell's highest filled level, 0.519 eV, is taken away. The shares are from VASP's projections on the atoms.

| Band | Level (eV) | Filling | Atoms spanned | Largest shares |
|---|---|---|---|---|
| 294 | 1.79 | 1.00 | 4.7 | Sb69 35%, Ga63 29%, F8 6% |
| 295 | 5.09 | 0.00 | 14.5 | Sb69 17%, Sb82 16%, Sb71 6% |

VASP's potentials at the atoms were these, in eV.

```
       1 -81.4011       2 -81.5002       3 -81.4122       4 -81.4965       5 -81.9082
       6 -81.0830       7 -81.5743       8 -80.9189       9 -81.8194      10 -81.5526
      11 -81.8130      12 -81.1718      13 -81.0048      14 -81.9049      15 -80.6250
      16 -81.1599      17 -81.6501      18 -81.2385      19 -81.7203      20 -81.4944
      21 -81.3317      22 -81.2109      23 -81.6132      24 -81.3289      25 -81.9982
      26 -80.9316      27 -81.7847      28 -81.8564      29 -81.0990      30 -82.0606
      31 -80.9903      32 -81.8335      33 -81.0938      34 -81.8181      35 -81.7413
      36 -80.9102      37 -81.3290      38 -81.9501      39 -81.7586      40 -81.8766
      41 -81.8484      42 -81.2725      43 -81.3944      44 -81.7294      45 -81.6121
      46 -81.8491      47 -81.0652      48 -81.6019      49 -81.7917      50 -80.9615
      51 -82.0674      52 -81.4360      53 -81.1266      54 -80.8488      55 -81.7769
      56 -81.9683      57 -81.2548      58 -81.4240      59 -81.6803      60 -81.8438
      61 -81.4892      62 -81.8466      63 -71.8034      64 -72.3211      65 -72.3905
      66 -72.3064      67 -72.5099      68 -72.1317      69 -95.3340      70 -96.6031
      71 -96.2368      72 -96.1749      73 -96.3793      74 -96.3152      75 -96.2519
      76 -96.2082      77 -96.4006      78 -96.1531      79 -96.2380      80 -96.3911
      81 -96.1021      82 -96.3708      83 -96.4199
```

The point-charge model gives +0.188 eV for the images. Beyond 5.23 Å the 39 far atoms' potentials differ from the model's by −0.035 V, with a scatter of 0.132 V. So E_corr = 0.188 − (−1)(−0.035) = +0.153 eV.

E_defect − E_perfect = −834.8447 − (−845.8696) = 11.025 eV.

With the second sampling of k the same atoms gave this.

```
   1 F= -.83480263E+03 E0= -.83480263E+03  d E =-.129692E-23
```

There the difference is −834.8026 − (−845.8273) = 11.025 eV. The error bar is √(0.000² + 0.132² + 0.002²), which is rounded to 0.13 eV.

Against the pure elements, with E_F = 0, E_f = 11.025 + (0.153) + (−2.857) + (−1)(−0.022) = 8.34 ± 0.13 eV. It becomes 8.34 + (−2.51) = 5.83 eV when F-rich and 8.34 + (−3.30) = 5.05 eV when F-poor.

##### Charge −1, another start, from the atoms of charge 0

VASP printed this energy after each step of the relaxation, in eV, and then these last iterations.

```
   1 F= -.83329942E+03 E0= -.83329942E+03  d E =-.709197E-11
   1 F= -.83373625E+03 E0= -.83373625E+03  d E =-.833736E+03
   2 F= -.83381565E+03 E0= -.83381565E+03  d E =-.833816E+03
   3 F= -.83387438E+03 E0= -.83387438E+03  d E =-.833874E+03
   4 F= -.83389783E+03 E0= -.83389783E+03  d E =-.833898E+03
   5 F= -.83391374E+03 E0= -.83391374E+03  d E =-.833914E+03
   6 F= -.83392234E+03 E0= -.83392234E+03  d E =-.833922E+03
   7 F= -.83392756E+03 E0= -.83392756E+03  d E =-.833928E+03
   8 F= -.83393133E+03 E0= -.83393133E+03  d E =-.833931E+03
   9 F= -.83393459E+03 E0= -.83393459E+03  d E =-.833935E+03
  10 F= -.83393686E+03 E0= -.83393686E+03  d E =-.833937E+03
  11 F= -.83393779E+03 E0= -.83393779E+03  d E =-.833938E+03
  12 F= -.83393856E+03 E0= -.83393856E+03  d E =-.833939E+03
   1 F= -.83393861E+03 E0= -.83393861E+03  d E =-.348745E-39

       N       E                     dE             d eps       ncg     rms          rms(c)
DAV:   1    -0.833974301889E+03   -0.83397E+03   -0.18878E+00   668   0.377E+00    0.910E-01
DAV:   2    -0.833953835172E+03    0.20467E-01   -0.10911E-01   648   0.900E-01    0.584E-01
DAV:   3    -0.833939107783E+03    0.14727E-01   -0.23243E-02   656   0.645E-01    0.191E-01
DAV:   4    -0.833938795851E+03    0.31193E-03   -0.19868E-02   672   0.468E-01    0.134E-01
DAV:   5    -0.833938641276E+03    0.15457E-03   -0.31238E-03   792   0.208E-01    0.717E-02
DAV:   6    -0.833938614867E+03    0.26409E-04   -0.15774E-03   632   0.128E-01
   1 F= -.83393861E+03 E0= -.83393861E+03  d E =-.348745E-39

  free  energy   TOTEN  =      -833.93861487 eV
  energy  without entropy=     -833.93861487  energy(sigma->0) =     -833.93861487
```

It has 2 electrons more than the nominal charges would give. It started from an earlier relaxed structure of charge 0, whose atoms had ended in other places. In 14 steps F fell by 0.64 eV, E0 ended at −833.9386 eV, and the largest force ended at 0.027 eV/Å. Its electrons are even in number, and this run had no unpaired spins. The relaxation and the second sampling of k took 15 min of wall time on 16 CPU cores.

Its atoms are F 1 to 62, Ga 63 to 68 and Sb 69 to 83. These are the relaxed atoms nearest to the defect, and any others that moved far.

| Atom | From the defect (Å) | Offset x, y, z (Å) | Moved (Å) |
|---|---|---|---|
| Sb69 | 1.21 | −1.16 0.33 −0.11 | 0.77 |
| F13 | 2.54 | −0.76 −0.12 −2.42 | 0.41 |
| F5 | 2.59 | −0.67 2.15 −1.29 | 0.29 |
| F8 | 2.61 | −1.18 1.94 1.29 | 2.62 |
| F37 | 2.61 | 0.35 −2.55 0.44 | 0.19 |
| F38 | 2.84 | −2.05 −0.69 1.85 | 0.31 |
| Sb74 | 3.02 | 2.94 0.56 −0.37 | 0.05 |
| Sb75 | 3.04 | 1.04 −0.62 2.79 | 0.18 |
| F59 | 3.14 | 2.61 −0.74 1.58 | 0.13 |
| F3 | 3.27 | 1.03 1.56 2.68 | 0.15 |
| F31 | 3.27 | −1.96 −2.37 −1.09 | 0.23 |
| F15 | 3.37 | 1.27 3.10 0.41 | 0.13 |
| F12 | 3.39 | 1.57 1.49 −2.61 | 0.17 |
| F27 | 3.52 | 0.46 −2.33 −2.60 | 0.18 |

A neighbouring F has moved into the emptied site, so the vacancy is now at that atom's old place, which needn't be an equivalent site. The distances here are measured from there.

VASP's levels round the last filled one were these, in eV.

```
 k-point     1 :       0.2300   -0.2300   -0.2500
  band No.  band energies     occupation
    289       0.1835      2.00000
    290       0.2254      2.00000
    291       0.2835      2.00000
    292       0.3790      2.00000
    293       0.4502      2.00000
    294       4.0639      2.00000
    295       5.5748      0.00000
    296       5.6736      0.00000
    297       5.7392      0.00000
    298       5.8507      0.00000
    299       5.9588      0.00000
    300       6.0547      0.00000
```

The mean potential at the atoms differs from the perfect cell's so that +0.037 eV is added to each, and the perfect cell's highest filled level, 0.519 eV, is taken away. The shares are from VASP's projections on the atoms.

| Band | Level (eV) | Filling | Atoms spanned | Largest shares |
|---|---|---|---|---|
| 294 | 3.58 | 1.00 | 2.3 | Sb69 65%, Sb75 9%, Sb74 3% |
| 295 | 5.09 | 0.00 | 30 | Ga63 9%, Sb74 7%, Ga65 6% |

VASP's potentials at the atoms were these, in eV.

```
       1 -81.3315       2 -81.3350       3 -81.6507       4 -81.3639       5 -81.4241
       6 -81.0078       7 -81.7484       8 -81.6530       9 -82.0761      10 -81.1583
      11 -81.8328      12 -81.2085      13 -81.5138      14 -81.8789      15 -80.9642
      16 -81.1838      17 -81.6884      18 -81.8241      19 -81.7674      20 -81.9377
      21 -81.4097      22 -80.8845      23 -81.6968      24 -81.6948      25 -81.9087
      26 -81.0193      27 -81.7091      28 -81.8716      29 -81.1251      30 -82.0395
      31 -81.3452      32 -81.7421      33 -81.1373      34 -81.8507      35 -81.4189
      36 -81.0107      37 -81.4256      38 -81.8300      39 -81.8194      40 -81.7507
      41 -81.8109      42 -81.3622      43 -81.2418      44 -81.7223      45 -81.6284
      46 -81.8938      47 -81.0023      48 -81.6758      49 -81.7848      50 -80.9313
      51 -82.0735      52 -81.4588      53 -81.6944      54 -80.9127      55 -81.8122
      56 -81.9011      57 -80.9706      58 -81.1680      59 -81.7911      60 -81.7768
      61 -81.3744      62 -81.8719      63 -72.3674      64 -72.3394      65 -72.4405
      66 -72.1926      67 -72.4501      68 -72.3238      69 -94.3922      70 -96.5009
      71 -96.1093      72 -96.2919      73 -96.3762      74 -96.3606      75 -96.1838
      76 -96.2669      77 -96.4223      78 -96.4063      79 -96.2170      80 -96.3880
      81 -96.1545      82 -96.2717      83 -96.4465
```

The point-charge model gives +0.188 eV for the images. Beyond 5.23 Å the 41 far atoms' potentials differ from the model's by −0.012 V, with a scatter of 0.100 V. So E_corr = 0.188 − (−1)(−0.012) = +0.177 eV.

E_defect − E_perfect = −833.9386 − (−845.8696) = 11.931 eV.

With the second sampling of k the same atoms gave this.

```
   1 F= -.83390500E+03 E0= -.83390500E+03  d E =-.700042E-22
```

There the difference is −833.9050 − (−845.8273) = 11.922 eV. The error bar is √(0.009² + 0.100² + 0.000²), which is rounded to 0.10 eV.

Against the pure elements, with E_F = 0, E_f = 11.931 + (0.177) + (−2.857) + (−1)(−0.022) = 9.27 ± 0.10 eV. It becomes 9.27 + (−2.51) = 6.76 eV when F-rich and 9.27 + (−3.30) = 5.98 eV when F-poor. The first start shown for this charge has a formation energy lower by 0.930 eV, and that one counts.

##### Its transition levels

Its lowest states cross where E_F = (8.34 − (0.41))/2 = 3.97 eV, from +1 to −1.

#### The F interstitial, from void 5

##### Charge +1, started with one Sb oxidised by two

VASP printed this energy after each step of the relaxation, in eV, and then these last iterations.

```
   1 F= -.84839330E+03 E0= -.84839330E+03  d E =-.124418E-19
   1 F= -.85052033E+03 E0= -.85052033E+03  d E =-.850520E+03
   2 F= -.85066780E+03 E0= -.85066780E+03  d E =-.850668E+03
   3 F= -.85100116E+03 E0= -.85100116E+03  d E =-.851001E+03
   4 F= -.85113084E+03 E0= -.85113084E+03  d E =-.851131E+03
   5 F= -.85125468E+03 E0= -.85125468E+03  d E =-.851255E+03
   6 F= -.85132673E+03 E0= -.85132673E+03  d E =-.851327E+03
   7 F= -.85138184E+03 E0= -.85138184E+03  d E =-.851382E+03
   8 F= -.85140575E+03 E0= -.85140575E+03  d E =-.851406E+03
   9 F= -.85143289E+03 E0= -.85143289E+03  d E =-.851433E+03
  10 F= -.85145368E+03 E0= -.85145368E+03  d E =-.851454E+03
  11 F= -.85148561E+03 E0= -.85148561E+03  d E =-.851486E+03
  12 F= -.85151817E+03 E0= -.85151817E+03  d E =-.851518E+03
  13 F= -.85156386E+03 E0= -.85156386E+03  d E =-.851564E+03
  14 F= -.85157995E+03 E0= -.85157995E+03  d E =-.851580E+03
  15 F= -.85160435E+03 E0= -.85160435E+03  d E =-.851604E+03
  16 F= -.85161582E+03 E0= -.85161582E+03  d E =-.851616E+03
  17 F= -.85162400E+03 E0= -.85162400E+03  d E =-.851624E+03
  18 F= -.85162866E+03 E0= -.85162866E+03  d E =-.851629E+03
  19 F= -.85163089E+03 E0= -.85163089E+03  d E =-.851631E+03
   1 F= -.85163294E+03 E0= -.85163294E+03  d E =-.369855E-34

       N       E                     dE             d eps       ncg     rms          rms(c)
...
DAV:   7    -0.851633687241E+03    0.11844E-03   -0.23072E-03   744   0.180E-01    0.168E-01
DAV:   8    -0.851633013143E+03    0.67410E-03   -0.50704E-03   728   0.353E-01    0.877E-02
DAV:   9    -0.851633394353E+03   -0.38121E-03   -0.37913E-03   712   0.187E-01    0.153E-01
DAV:  10    -0.851633125834E+03    0.26852E-03   -0.40769E-04   360   0.926E-02    0.109E-01
DAV:  11    -0.851632975280E+03    0.15055E-03   -0.27762E-03   720   0.185E-01    0.454E-02
DAV:  12    -0.851632941598E+03    0.33682E-04   -0.24139E-04   352   0.690E-02
   1 F= -.85163294E+03 E0= -.85163294E+03  d E =-.369855E-34

  free  energy   TOTEN  =      -851.63294160 eV
  energy  without entropy=     -851.63294160  energy(sigma->0) =     -851.63294160
```

It has 2 holes more than the nominal charges would give. It started from the atoms of charge 0, with that cation's neighbours drawn in. In 21 steps F fell by 3.24 eV, E0 ended at −851.6329 eV, and the largest force ended at 0.059 eV/Å. Its electrons are even in number, and this run had no unpaired spins. The relaxation and the second sampling of k took 23 min of wall time on 16 CPU cores.

Its atoms are F 1 to 64, Ga 65 to 70 and Sb 71 to 85. These are the relaxed atoms nearest to the defect, and any others that moved far.

| Atom | From the defect (Å) | Offset x, y, z (Å) | Moved (Å) |
|---|---|---|---|
| F64 (the defect's) | 0.00 | 0.00 0.00 0.00 |  |
| Sb76 | 1.87 | 1.01 1.51 0.45 | 0.25 |
| F35 | 2.37 | 1.64 0.98 −1.40 | 0.25 |
| F60 | 2.38 | 0.43 0.56 2.28 | 0.55 |
| F53 | 2.44 | 1.07 −2.20 −0.09 | 0.95 |
| F13 | 2.52 | −0.44 2.46 −0.33 | 1.18 |
| F28 | 2.53 | −1.49 −1.40 −1.50 | 0.15 |
| F9 | 2.63 | −2.07 1.01 1.27 | 0.28 |
| F38 | 2.64 | −1.39 −1.56 1.62 | 0.28 |
| F30 | 2.96 | 2.67 0.82 0.97 | 0.07 |
| Sb79 | 3.04 | −0.70 −2.92 0.45 | 0.11 |
| Sb85 | 3.14 | 1.58 −1.03 −2.50 | 0.09 |
| F14 | 3.27 | −2.96 0.76 −1.15 | 0.29 |
| F29 | 3.62 | 1.26 2.77 1.96 | 0.39 |
| F16 | 4.59 | −0.89 4.26 1.45 | 0.43 |
| F43 | 4.82 | 2.21 −3.96 −1.64 | 0.48 |
| F23 | 4.96 | 0.49 0.78 4.87 | 0.38 |
| F55 | 5.91 | −5.29 2.05 −1.67 | 0.38 |
| F27 | 6.56 | −3.27 4.73 −3.15 | 0.41 |

VASP's levels round the last filled one were these, in eV.

```
 k-point     1 :       0.2300   -0.2300   -0.2500
  band No.  band energies     occupation
    295       0.3187      2.00000
    296       0.3590      2.00000
    297       0.4225      2.00000
    298       0.4973      2.00000
    299       0.5242      2.00000
    300       0.5918      2.00000
    301       4.0165      0.00000
    302       5.2594      0.00000
    303       5.7751      0.00000
    304       5.9161      0.00000
    305       5.9648      0.00000
    306       6.0727      0.00000
```

The mean potential at the atoms differs from the perfect cell's so that +0.012 eV is added to each, and the perfect cell's highest filled level, 0.519 eV, is taken away. The shares are from VASP's projections on the atoms.

| Band | Level (eV) | Filling | Atoms spanned | Largest shares |
|---|---|---|---|---|
| 300 | 0.08 | 1.00 | 19 | Sb84 12%, Sb79 10%, Sb81 9% |
| 301 | 3.51 | 0.00 | 5.3 | Sb76 39%, F64 10%, F30 8% |
| 302 | 4.75 | 0.00 | 3.7 | Sb73 51%, F27 8%, F13 5% |

VASP's potentials at the atoms were these, in eV.

```
       1 -81.7066       2 -81.2025       3 -81.4858       4 -81.4556       5 -81.8461
       6 -80.7717       7 -81.4507       8 -81.5133       9 -80.9624      10 -81.7542
      11 -80.9262      12 -82.0225      13 -82.0544      14 -81.5538      15 -81.7565
      16 -80.7513      17 -81.0626      18 -81.4029      19 -81.6411      20 -81.6562
      21 -81.7426      22 -81.2257      23 -81.0146      24 -81.5959      25 -81.2838
      26 -82.1396      27 -82.5752      28 -81.4066      29 -82.3780      30 -81.9261
      31 -82.0238      32 -81.0326      33 -81.5785      34 -80.8890      35 -82.1382
      36 -81.8224      37 -80.9059      38 -80.9460      39 -81.5269      40 -82.0021
      41 -81.5337      42 -81.7207      43 -80.9312      44 -80.9590      45 -81.5715
      46 -81.4886      47 -81.6596      48 -80.7997      49 -81.6983      50 -81.5469
      51 -80.9601      52 -81.7876      53 -81.0819      54 -81.5842      55 -80.9326
      56 -81.6352      57 -81.9878      58 -80.6111      59 -81.0988      60 -82.2824
      61 -81.6491      62 -81.3026      63 -81.5005      64 -81.4143      65 -72.0855
      66 -72.5397      67 -72.4249      68 -72.1136      69 -72.1087      70 -72.1015
      71 -96.1433      72 -96.2625      73 -96.8688      74 -96.0780      75 -96.2064
      76 -97.8937      77 -96.4270      78 -96.0328      79 -96.0569      80 -96.1655
      81 -96.0887      82 -96.0854      83 -95.9266      84 -96.0275      85 -96.4957
```

F27, 6.6 Å away, lies 1.6 V from the far atoms' median. So the alignment leaves out Ga66 and F27.

The point-charge model gives +0.188 eV for the images. Beyond 5.23 Å the 41 remaining far atoms' potentials differ from the model's by −0.033 V, with a scatter of 0.129 V. So E_corr = 0.188 − (+1)(−0.033) = +0.222 eV.

E_defect − E_perfect = −851.6329 − (−845.8696) = −5.763 eV.

With the second sampling of k the same atoms gave this.

```
   1 F= -.85159236E+03 E0= -.85159236E+03  d E =-.204698E-33
```

There the difference is −851.5924 − (−845.8273) = −5.765 eV. The error bar is √(0.002² + 0.129² + 0.001²), which is rounded to 0.13 eV.

Against the pure elements, with E_F = 0, E_f = −5.763 + (0.222) − (−2.857) + (+1)(−0.022) = −2.71 ± 0.13 eV. It becomes −2.71 − (−2.51) = −0.20 eV when F-rich and −2.71 − (−3.30) = 0.59 eV when F-poor.

##### Charge +1, another start

VASP printed this energy after each step of the relaxation, in eV, and then these last iterations.

```
   1 F= -.84750008E+03 E0= -.84749654E+03  d E =-.708634E-02  mag=     2.0000
   1 F= -.84913852E+03 E0= -.84913663E+03  d E =-.849139E+03  mag=     2.0000
   2 F= -.84955386E+03 E0= -.84955386E+03  d E =-.849554E+03  mag=     2.0000
   3 F= -.84986222E+03 E0= -.84986221E+03  d E =-.849862E+03  mag=     2.0000
   4 F= -.84993772E+03 E0= -.84993645E+03  d E =-.849938E+03  mag=     1.9161
   5 F= -.84998866E+03 E0= -.84998586E+03  d E =-.849989E+03  mag=     1.7633
   6 F= -.85003972E+03 E0= -.85003523E+03  d E =-.850040E+03  mag=     1.5028
   7 F= -.85009572E+03 E0= -.85009070E+03  d E =-.850096E+03  mag=     1.3722
   8 F= -.84982539E+03 E0= -.84982109E+03  d E =-.849825E+03  mag=     1.5381
   9 F= -.85014819E+03 E0= -.85014366E+03  d E =-.850148E+03  mag=     1.4931
  10 F= -.85009148E+03 E0= -.85009148E+03  d E =-.850091E+03  mag=     2.0000
  11 F= -.85022211E+03 E0= -.85022135E+03  d E =-.850222E+03  mag=     1.9551
  12 F= -.85017108E+03 E0= -.85017108E+03  d E =-.850171E+03  mag=     2.0000
  13 F= -.85030056E+03 E0= -.85030056E+03  d E =-.850301E+03  mag=     2.0000
  14 F= -.85030863E+03 E0= -.85030863E+03  d E =-.850309E+03  mag=     2.0000
  15 F= -.85036556E+03 E0= -.85036556E+03  d E =-.850366E+03  mag=     2.0000
  16 F= -.85038609E+03 E0= -.85038609E+03  d E =-.850386E+03  mag=     2.0000
  17 F= -.85042166E+03 E0= -.85042166E+03  d E =-.850422E+03  mag=     2.0000
  18 F= -.85043951E+03 E0= -.85043951E+03  d E =-.850440E+03  mag=     2.0000
  19 F= -.85045250E+03 E0= -.85045250E+03  d E =-.850452E+03  mag=     2.0000
  20 F= -.85045993E+03 E0= -.85045993E+03  d E =-.850460E+03  mag=     2.0000
  21 F= -.85047034E+03 E0= -.85047034E+03  d E =-.850470E+03  mag=     2.0000
  22 F= -.85047759E+03 E0= -.85047759E+03  d E =-.850478E+03  mag=     2.0000
  23 F= -.85048290E+03 E0= -.85048290E+03  d E =-.850483E+03  mag=     2.0000
  24 F= -.85048642E+03 E0= -.85048642E+03  d E =-.850486E+03  mag=     2.0000
  25 F= -.85048963E+03 E0= -.85048963E+03  d E =-.850490E+03  mag=     2.0000
   1 F= -.85049088E+03 E0= -.85049088E+03  d E =-.470137E-11  mag=     2.0000

       N       E                     dE             d eps       ncg     rms          rms(c)
DAV:   1    -0.850490882741E+03   -0.85049E+03   -0.77832E-05   735   0.261E-02    0.366E-03
DAV:   2    -0.850490884300E+03   -0.15588E-05   -0.94481E-06   720   0.105E-02    0.411E-03
DAV:   3    -0.850490884871E+03   -0.57073E-06   -0.32093E-06   720   0.568E-03    0.499E-03
DAV:   4    -0.850490884651E+03    0.21995E-06   -0.14105E-06   720   0.634E-03
   1 F= -.85049088E+03 E0= -.85049088E+03  d E =-.470137E-11  mag=     2.0000

  free  energy   TOTEN  =      -850.49088465 eV
  energy  without entropy=     -850.49088465  energy(sigma->0) =     -850.49088465
```

It has 2 holes more than the nominal charges would give. It started from PET-MAD's structure, with the bonds round one or two ions bent to hold the extra charge, slightly shaken. In 27 steps F fell by 2.99 eV, E0 ended at −850.4909 eV, and the largest force ended at 0.030 eV/Å. The cell's moment is 2.00 μB. The relaxation and the second sampling of k took 26 min of wall time on 60 CPU cores.

Its atoms are F 1 to 64, Ga 65 to 70 and Sb 71 to 85. These are the relaxed atoms nearest to the defect, and any others that moved far or hold much spin, with the moments that VASP found in their spheres.

| Atom | From the defect (Å) | Offset x, y, z (Å) | Moved (Å) | Moment (μB) |
|---|---|---|---|---|
| F64 (the defect's) | 0.00 | 0.00 0.00 0.00 |  | 0.09 |
| Sb76 | 2.09 | 0.77 1.93 0.25 | 0.13 | 0.35 |
| Sb79 | 2.21 | −0.81 −2.03 0.29 | 0.30 | 0.02 |
| F53 | 2.45 | 1.77 −1.67 −0.26 | 1.50 | 0.12 |
| F60 | 2.49 | 0.31 0.97 2.27 | 0.23 | 0.05 |
| F35 | 2.51 | 1.31 1.36 −1.66 | 0.15 | 0.04 |
| F28 | 2.60 | −1.72 −0.81 −1.76 | 0.10 | 0.00 |
| F38 | 2.63 | −1.87 −1.04 1.52 | 0.28 | 0.00 |
| F9 | 2.71 | −2.03 1.62 0.76 | 0.24 | 0.02 |
| F30 | 2.81 | 2.47 1.18 0.62 | 0.26 | 0.04 |
| F52 | 3.15 | 0.37 −2.49 1.90 | 0.31 | 0.00 |
| Sb85 | 3.40 | 1.51 −0.40 −3.02 | 0.14 | 0.00 |
| F13 | 3.48 | −0.78 3.00 −1.59 | 0.29 | 0.04 |
| F14 | 3.73 | −3.08 1.38 −1.57 | 0.22 | 0.00 |
| F59 | 3.74 | 3.08 −1.07 1.82 | 0.52 | 0.01 |
| F49 | 3.89 | 3.20 −0.67 −2.12 | 0.37 | 0.01 |
| Sb84 | 4.18 | 3.57 −2.15 0.35 | 0.47 | 0.33 |
| F37 | 4.41 | −2.13 −3.73 1.00 | 0.37 | 0.01 |
| F43 | 4.55 | 2.24 −3.40 −2.02 | 0.58 | 0.01 |
| F58 | 4.70 | 2.52 −3.80 1.16 | 0.32 | 0.07 |
| F11 | 4.94 | 4.87 −0.81 −0.21 | 0.40 | 0.14 |
| F55 | 6.30 | −5.38 2.59 −2.02 | 0.41 | 0.00 |

VASP's levels round the last filled one were these, in eV.

```
 spin component 1
 k-point     1 :       0.2300   -0.2300   -0.2500
  band No.  band energies     occupation
    296       0.3129      1.00000
    297       0.3680      1.00000
    298       0.4867      1.00000
    299       0.5363      1.00000
    300       0.7633      1.00000
    301       0.8234      1.00000
    302       5.7126      0.00000
    303       5.8059      0.00000
    304       5.9634      0.00000
    305       6.0493      0.00000
    306       6.1155      0.00000
    307       6.1971      0.00000
 spin component 2
 k-point     1 :       0.2300   -0.2300   -0.2500
  band No.  band energies     occupation
    294       0.2260      1.00000
    295       0.2792      1.00000
    296       0.3292      1.00000
    297       0.4191      1.00000
    298       0.5063      1.00000
    299       0.5605      1.00000
    300       1.6617      0.00000
    301       2.0501      0.00000
    302       5.7452      0.00000
    303       5.8662      0.00000
    304       5.9820      0.00000
    305       6.0794      0.00000
```

The mean potential at the atoms differs from the perfect cell's so that +0.016 eV is added to each, and the perfect cell's highest filled level, 0.519 eV, is taken away. The shares are from VASP's projections on the atoms.

| Spin | Band | Level (eV) | Filling | Atoms spanned | Largest shares |
|---|---|---|---|---|---|
| up | 300 | 0.26 | 1.00 | 13.8 | Sb76 21%, Sb84 9%, F64 5% |
| up | 301 | 0.32 | 1.00 | 9.9 | Sb84 25%, F11 10%, F53 9% |
| up | 302 | 5.21 | 0.00 | 27.3 | Ga67 10%, Ga69 9%, Sb79 6% |
| down | 299 | 0.06 | 1.00 | 21.4 | Sb71 13%, Sb78 9%, Sb81 6% |
| down | 300 | 1.16 | 0.00 | 5.3 | Sb76 40%, F64 9%, F26 8% |
| down | 301 | 1.55 | 0.00 | 4.6 | Sb84 40%, F11 15%, F53 13% |

VASP's potentials at the atoms were these, in eV.

```
       1 -81.3170       2 -81.1223       3 -81.5470       4 -81.4665       5 -81.7772
       6 -80.9612       7 -81.6255       8 -81.5886       9 -81.1737      10 -82.0288
      11 -81.5854      12 -81.8310      13 -81.1018      14 -81.6567      15 -81.7037
      16 -80.5822      17 -81.0632      18 -81.3402      19 -81.5691      20 -81.5972
      21 -81.6473      22 -81.1271      23 -81.1154      24 -81.4487      25 -81.2604
      26 -81.9016      27 -81.0087      28 -81.3701      29 -81.6259      30 -81.4703
      31 -81.8911      32 -81.1829      33 -81.7664      34 -81.0045      35 -81.8875
      36 -81.7321      37 -81.5168      38 -81.3841      39 -81.6056      40 -81.6402
      41 -81.5471      42 -81.6110      43 -81.0145      44 -81.0019      45 -81.4633
      46 -81.4514      47 -81.7234      48 -80.8650      49 -81.2252      50 -81.7568
      51 -81.0296      52 -82.0790      53 -81.5954      54 -81.5994      55 -80.9031
      56 -81.7322      57 -81.7802      58 -82.2029      59 -81.5747      60 -81.9054
      61 -81.8698      62 -81.4172      63 -81.8294      64 -81.7383      65 -72.1346
      66 -72.1669      67 -72.4041      68 -72.1672      69 -72.5547      70 -72.1818
      71 -96.1874      72 -96.2230      73 -96.1403      74 -96.1058      75 -96.3066
      76 -97.2596      77 -96.2891      78 -96.0315      79 -96.6950      80 -96.1213
      81 -96.1752      82 -96.0904      83 -95.9437      84 -97.1233      85 -96.2667
```

The point-charge model gives +0.188 eV for the images. Beyond 5.23 Å the 40 far atoms' potentials differ from the model's by −0.002 V, with a scatter of 0.099 V. So E_corr = 0.188 − (+1)(−0.002) = +0.190 eV.

E_defect − E_perfect = −850.4909 − (−845.8696) = −4.621 eV.

With the second sampling of k the same atoms gave this.

```
   1 F= -.85045124E+03 E0= -.85045124E+03  d E =-.444547E-34  mag=     2.0000
```

There the difference is −850.4512 − (−845.8273) = −4.624 eV. The error bar is √(0.003² + 0.099² + 0.001²), which is rounded to 0.10 eV.

Against the pure elements, with E_F = 0, E_f = −4.621 + (0.190) − (−2.857) + (+1)(−0.022) = −1.60 ± 0.10 eV. It becomes −1.60 − (−2.51) = 0.91 eV when F-rich and −1.60 − (−3.30) = 1.70 eV when F-poor. The first start shown for this charge has a formation energy lower by 1.111 eV, and that one counts.

##### Charge 0

VASP printed this energy after each step of the relaxation, in eV, and then these last iterations.

```
   1 F= -.84807637E+03 E0= -.84807455E+03  d E =-.363482E-02  mag=     1.0000
   1 F= -.84876298E+03 E0= -.84876298E+03  d E =-.848763E+03  mag=     1.0000
   2 F= -.84900909E+03 E0= -.84900909E+03  d E =-.849009E+03  mag=     1.0000
   3 F= -.84918417E+03 E0= -.84918417E+03  d E =-.849184E+03  mag=     1.0000
   4 F= -.84923153E+03 E0= -.84923153E+03  d E =-.849232E+03  mag=     1.0000
   5 F= -.84925656E+03 E0= -.84925656E+03  d E =-.849257E+03  mag=     1.0000
   6 F= -.84926798E+03 E0= -.84926798E+03  d E =-.849268E+03  mag=     1.0000
   7 F= -.84927352E+03 E0= -.84927352E+03  d E =-.849274E+03  mag=     1.0000
   8 F= -.84927672E+03 E0= -.84927672E+03  d E =-.849277E+03  mag=     1.0000
   9 F= -.84927940E+03 E0= -.84927940E+03  d E =-.849279E+03  mag=     1.0000
  10 F= -.84928104E+03 E0= -.84928104E+03  d E =-.849281E+03  mag=     1.0000
  11 F= -.84928171E+03 E0= -.84928171E+03  d E =-.849282E+03  mag=     1.0000
   1 F= -.84928211E+03 E0= -.84928211E+03  d E =-.732337E-11  mag=     1.0000

       N       E                     dE             d eps       ncg     rms          rms(c)
DAV:   1    -0.849282109657E+03   -0.84928E+03   -0.67348E-05   720   0.217E-02    0.360E-03
DAV:   2    -0.849282110216E+03   -0.55900E-06   -0.98121E-06   720   0.938E-03    0.375E-03
DAV:   3    -0.849282110000E+03    0.21634E-06   -0.36715E-06   720   0.535E-03    0.416E-03
DAV:   4    -0.849282109857E+03    0.14294E-06   -0.18291E-06   720   0.402E-03
   1 F= -.84928211E+03 E0= -.84928211E+03  d E =-.732337E-11  mag=     1.0000

  free  energy   TOTEN  =      -849.28210986 eV
  energy  without entropy=     -849.28210986  energy(sigma->0) =     -849.28210986
```

It has 1 hole more than the nominal charges would give. It started from PET-MAD's structure, with the bonds round one or two ions bent to hold the extra charge, slightly shaken. In 13 steps F fell by 1.21 eV, E0 ended at −849.2821 eV, and the largest force ended at 0.018 eV/Å. The cell's moment is 1.00 μB. The relaxation and the second sampling of k took 14 min of wall time on 60 CPU cores.

Its atoms are F 1 to 64, Ga 65 to 70 and Sb 71 to 85. These are the relaxed atoms nearest to the defect, and any others that moved far or hold much spin, with the moments that VASP found in their spheres.

| Atom | From the defect (Å) | Offset x, y, z (Å) | Moved (Å) | Moment (μB) |
|---|---|---|---|---|
| F64 (the defect's) | 0.00 | 0.00 0.00 0.00 |  | 0.09 |
| Sb76 | 2.08 | 0.90 1.82 0.42 | 0.15 | 0.36 |
| Sb79 | 2.19 | −0.41 −2.11 0.46 | 0.42 | 0.01 |
| F53 | 2.40 | 1.55 −1.83 0.08 | 1.15 | 0.00 |
| F35 | 2.47 | 1.54 1.24 −1.49 | 0.16 | 0.03 |
| F28 | 2.52 | −1.48 −0.98 −1.80 | 0.23 | 0.00 |
| F60 | 2.54 | 0.48 0.74 2.38 | 0.26 | 0.05 |
| F38 | 2.57 | −1.33 −1.14 1.88 | 0.42 | 0.00 |
| F9 | 2.58 | −1.94 1.40 0.97 | 0.20 | 0.01 |
| F30 | 2.89 | 2.59 1.03 0.78 | 0.29 | 0.04 |
| F13 | 3.09 | −0.58 2.71 −1.38 | 0.27 | 0.04 |
| Sb85 | 3.27 | 1.70 −0.60 −2.73 | 0.07 | 0.00 |
| F14 | 3.51 | −3.00 1.16 −1.39 | 0.09 | 0.00 |
| F52 | 3.60 | 0.51 −2.87 2.11 | 0.24 | 0.00 |
| F59 | 4.04 | 3.38 −1.20 1.85 | 0.39 | 0.00 |
| F43 | 4.48 | 2.21 −3.44 −1.83 | 0.33 | 0.00 |

VASP's levels round the last filled one were these, in eV.

```
 spin component 1
 k-point     1 :       0.2300   -0.2300   -0.2500
  band No.  band energies     occupation
    296       0.3151      1.00000
    297       0.3314      1.00000
    298       0.4367      1.00000
    299       0.5042      1.00000
    300       0.5762      1.00000
    301       0.8812      1.00000
    302       5.7829      0.00000
    303       5.9267      0.00000
    304       5.9940      0.00000
    305       6.0503      0.00000
    306       6.1104      0.00000
    307       6.1608      0.00000
 spin component 2
 k-point     1 :       0.2300   -0.2300   -0.2500
  band No.  band energies     occupation
    295       0.2592      1.00000
    296       0.3287      1.00000
    297       0.3613      1.00000
    298       0.4432      1.00000
    299       0.5169      1.00000
    300       0.5881      1.00000
    301       1.7874      0.00000
    302       5.7960      0.00000
    303       5.9344      0.00000
    304       6.0019      0.00000
    305       6.0723      0.00000
    306       6.1248      0.00000
```

The mean potential at the atoms differs from the perfect cell's so that −0.035 eV is added to each, and the perfect cell's highest filled level, 0.519 eV, is taken away. The shares are from VASP's projections on the atoms.

| Spin | Band | Level (eV) | Filling | Atoms spanned | Largest shares |
|---|---|---|---|---|---|
| up | 301 | 0.33 | 1.00 | 7.4 | Sb76 33%, F64 9%, F26 7% |
| up | 302 | 5.23 | 0.00 | 33.8 | Ga69 6%, Ga65 6%, Ga67 6% |
| down | 300 | 0.03 | 1.00 | 22 | Sb81 12%, Sb84 9%, Sb78 8% |
| down | 301 | 1.23 | 0.00 | 5.1 | Sb76 41%, F64 9%, F26 8% |

E_defect − E_perfect = −849.2821 − (−845.8696) = −3.413 eV.

With the second sampling of k the same atoms gave this.

```
   1 F= -.84924083E+03 E0= -.84924083E+03  d E =-.287665E-23  mag=     1.0000
```

There the difference is −849.2408 − (−845.8273) = −3.413 eV. The error bar is √(0.001² + 0.000²), which is rounded to 0.01 eV.

Against the pure elements, with E_F = 0, E_f = −3.413 − (−2.857) = −0.56 ± 0.01 eV. It becomes −0.56 − (−2.51) = 1.95 eV when F-rich and −0.56 − (−3.30) = 2.74 eV when F-poor.

##### Charge −1

VASP printed this energy after each step of the relaxation, in eV, and then these last iterations.

```
   1 F= -.84785962E+03 E0= -.84785962E+03  d E =-.178763E-25
   1 F= -.84792143E+03 E0= -.84792143E+03  d E =-.847921E+03
   2 F= -.84807282E+03 E0= -.84807282E+03  d E =-.848073E+03
   3 F= -.84808799E+03 E0= -.84808799E+03  d E =-.848088E+03
   4 F= -.84810333E+03 E0= -.84810333E+03  d E =-.848103E+03
   5 F= -.84811140E+03 E0= -.84811140E+03  d E =-.848111E+03
   6 F= -.84811731E+03 E0= -.84811731E+03  d E =-.848117E+03
   7 F= -.84812153E+03 E0= -.84812153E+03  d E =-.848122E+03
   8 F= -.84812487E+03 E0= -.84812487E+03  d E =-.848125E+03
   1 F= -.84812779E+03 E0= -.84812779E+03  d E =-.719870E-28
   1 F= -.84812819E+03 E0= -.84812819E+03  d E =-.298875E-25
   1 F= -.84813096E+03 E0= -.84813096E+03  d E =-.896002E-26

       N       E                     dE             d eps       ncg     rms          rms(c)
...
DAV:   6    -0.848131686691E+03    0.70101E-03   -0.11462E-02   704   0.365E-01    0.129E-01
DAV:   7    -0.848131439679E+03    0.24701E-03   -0.13136E-03   660   0.142E-01    0.102E-01
DAV:   8    -0.848131343171E+03    0.96508E-04   -0.72091E-03   784   0.463E-01    0.138E-01
DAV:   9    -0.848131295383E+03    0.47788E-04   -0.19303E-03   632   0.134E-01    0.148E-01
DAV:  10    -0.848131042128E+03    0.25325E-03   -0.67583E-04   512   0.872E-02    0.851E-02
DAV:  11    -0.848130956817E+03    0.85312E-04   -0.10889E-03   640   0.111E-01
   1 F= -.84813096E+03 E0= -.84813096E+03  d E =-.896002E-26

  free  energy   TOTEN  =      -848.13095682 eV
  energy  without entropy=     -848.13095682  energy(sigma->0) =     -848.13095682
```

At this charge every ion could keep its nominal one. It started from PET-MAD's structure, slightly shaken. In 12 steps F fell by 0.27 eV, E0 ended at −848.1310 eV, and the largest force ended at 0.047 eV/Å. Its electrons are even in number, and this run had no unpaired spins. The relaxation and the second sampling of k took 20 min of wall time on 16 CPU cores.

Its atoms are F 1 to 64, Ga 65 to 70 and Sb 71 to 85. These are the relaxed atoms nearest to the defect, and any others that moved far.

| Atom | From the defect (Å) | Offset x, y, z (Å) | Moved (Å) |
|---|---|---|---|
| F64 (the defect's) | 0.00 | 0.00 0.00 0.00 |  |
| Sb79 | 2.00 | −0.51 −1.89 0.40 | 0.43 |
| Sb76 | 2.30 | 0.76 2.14 0.40 | 0.12 |
| F53 | 2.38 | 1.51 −1.83 −0.10 | 1.40 |
| F38 | 2.54 | −1.51 −0.95 1.81 | 0.41 |
| F28 | 2.54 | −1.58 −0.71 −1.86 | 0.21 |
| F35 | 2.61 | 1.43 1.44 −1.65 | 0.14 |
| F60 | 2.64 | 0.44 0.86 2.46 | 0.08 |
| F9 | 2.75 | −2.12 1.52 0.86 | 0.09 |
| F30 | 2.96 | 2.52 1.39 0.71 | 0.16 |
| Sb85 | 3.21 | 1.52 −0.29 −2.81 | 0.07 |
| F52 | 3.30 | 0.47 −2.51 2.09 | 0.33 |
| F13 | 3.54 | −0.71 3.02 −1.71 | 0.08 |
| F49 | 3.70 | 3.16 −0.62 −1.83 | 0.20 |
| F59 | 3.73 | 3.16 −0.97 1.73 | 0.32 |
| F43 | 4.47 | 2.22 −3.34 −1.98 | 0.54 |
| F55 | 6.29 | −5.36 2.67 −1.90 | 0.37 |

VASP's levels round the last filled one were these, in eV.

```
 k-point     1 :       0.2300   -0.2300   -0.2500
  band No.  band energies     occupation
    296       0.2997      2.00000
    297       0.3463      2.00000
    298       0.4276      2.00000
    299       0.5505      2.00000
    300       0.6781      2.00000
    301       0.7936      2.00000
    302       5.7966      0.00000
    303       5.9278      0.00000
    304       6.0069      0.00000
    305       6.0798      0.00000
    306       6.1237      0.00000
    307       6.2254      0.00000
```

The mean potential at the atoms differs from the perfect cell's so that −0.074 eV is added to each, and the perfect cell's highest filled level, 0.519 eV, is taken away. The shares are from VASP's projections on the atoms.

| Band | Level (eV) | Filling | Atoms spanned | Largest shares |
|---|---|---|---|---|
| 301 | 0.20 | 1.00 | 15.8 | Sb76 15%, Sb79 13%, Sb84 7% |
| 302 | 5.20 | 0.00 | 34.1 | Ga65 7%, Ga69 7%, Ga67 6% |

VASP's potentials at the atoms were these, in eV.

```
       1 -81.3171       2 -81.1943       3 -81.4147       4 -81.3759       5 -81.8748
       6 -81.0232       7 -81.7023       8 -81.6502       9 -81.0740      10 -81.5484
      11 -80.8399      12 -81.6466      13 -81.0652      14 -81.6423      15 -81.7472
      16 -80.7733      17 -81.2317      18 -81.5069      19 -81.6437      20 -81.5876
      21 -81.7496      22 -81.0911      23 -80.9778      24 -81.4869      25 -81.4456
      26 -81.6946      27 -81.1045      28 -81.2934      29 -81.4403      30 -80.8777
      31 -81.9036      32 -81.3190      33 -81.6165      34 -81.0803      35 -81.5665
      36 -81.8171      37 -80.4120      38 -80.8156      39 -81.6991      40 -81.6753
      41 -81.6215      42 -81.7531      43 -81.0294      44 -81.1789      45 -81.6061
      46 -81.6028      47 -81.6745      48 -81.0048      49 -81.5073      50 -81.6581
      51 -80.9634      52 -81.8464      53 -80.9579      54 -81.6526      55 -81.0608
      56 -81.6764      57 -81.6462      58 -80.7801      59 -81.1536      60 -81.5956
      61 -81.7555      62 -81.6451      63 -81.7763      64 -81.3875      65 -72.1848
      66 -72.2538      67 -72.1405      68 -72.2762      69 -72.2528      70 -72.2280
      71 -96.2594      72 -96.3297      73 -96.1686      74 -96.2672      75 -96.3411
      76 -96.0668      77 -96.2131      78 -96.0255      79 -96.1288      80 -96.2402
      81 -96.1792      82 -96.2340      83 -96.0737      84 -96.0861      85 -96.3554
```

The point-charge model gives +0.188 eV for the images. Beyond 5.23 Å the 40 far atoms' potentials differ from the model's by −0.103 V, with a scatter of 0.082 V. So E_corr = 0.188 − (−1)(−0.103) = +0.085 eV.

E_defect − E_perfect = −848.1310 − (−845.8696) = −2.261 eV.

With the second sampling of k the same atoms gave this.

```
   1 F= -.84808943E+03 E0= -.84808943E+03  d E =-.158557E-39
```

There the difference is −848.0894 − (−845.8273) = −2.262 eV. The error bar is √(0.001² + 0.082² + 0.001²), which is rounded to 0.08 eV.

Against the pure elements, with E_F = 0, E_f = −2.261 + (0.085) − (−2.857) + (−1)(−0.022) = 0.70 ± 0.08 eV. It becomes 0.70 − (−2.51) = 3.21 eV when F-rich and 0.70 − (−3.30) = 4.00 eV when F-poor.

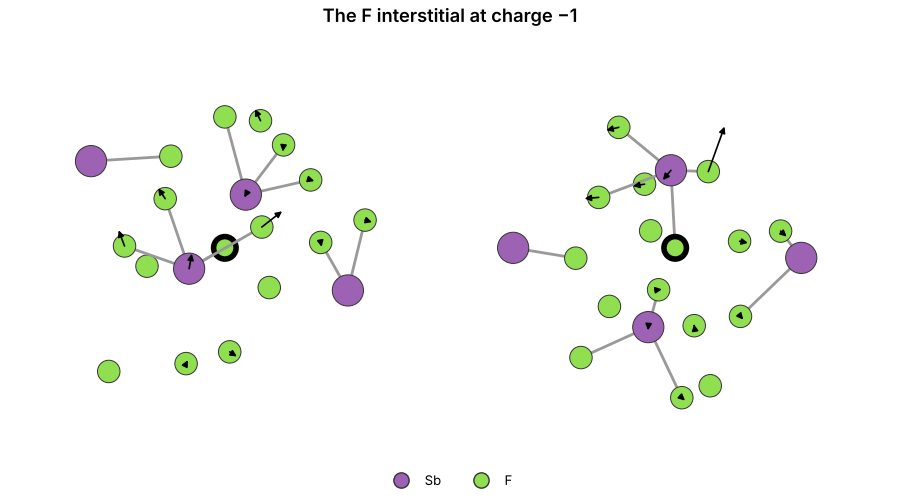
The relaxed atoms within 4.2 Å of the F interstitial at charge −1, in two views. The defect's own atom has a thick black ring. An arrow starts at an atom's new place and shows the move that brought it there, at true scale, where that is over 0.1 Å.

##### Its transition levels

Its lowest states cross where E_F = (0.70 − (−2.71))/2 = 1.70 eV, from +1 to −1.

### Self-trapping

A carrier can trap itself in the perfect crystal, if the ions' relaxation pays for its confinement. To test that, it's added to the perfect supercell and started on one ion of the kind that makes up its band's edge, which needn't be the best site.

#### An added hole

VASP printed this energy after each step of the relaxation, in eV, and then these last iterations.

```
   1 F= -.84567603E+03 E0= -.84567592E+03  d E =-.209090E-03  mag=     1.0000
   1 F= -.84635943E+03 E0= -.84635920E+03  d E =-.846359E+03  mag=     1.0000
   2 F= -.84640534E+03 E0= -.84640534E+03  d E =-.846405E+03  mag=     1.0000
   3 F= -.84646666E+03 E0= -.84646666E+03  d E =-.846467E+03  mag=     1.0000
   4 F= -.84648191E+03 E0= -.84648191E+03  d E =-.846482E+03  mag=     1.0000
   5 F= -.84649391E+03 E0= -.84649391E+03  d E =-.846494E+03  mag=     1.0000
   6 F= -.84650311E+03 E0= -.84650311E+03  d E =-.846503E+03  mag=     1.0000
   7 F= -.84651610E+03 E0= -.84651610E+03  d E =-.846516E+03  mag=     1.0000
   8 F= -.84648254E+03 E0= -.84648254E+03  d E =-.846483E+03  mag=     1.0000
   9 F= -.84655657E+03 E0= -.84655657E+03  d E =-.846557E+03  mag=     1.0000
  10 F= -.84655318E+03 E0= -.84655318E+03  d E =-.846553E+03  mag=     1.0000
  11 F= -.84662865E+03 E0= -.84662865E+03  d E =-.846629E+03  mag=     1.0000
  12 F= -.84665894E+03 E0= -.84665894E+03  d E =-.846659E+03  mag=     1.0000
  13 F= -.84667366E+03 E0= -.84667366E+03  d E =-.846674E+03  mag=     1.0000
  14 F= -.84668759E+03 E0= -.84668759E+03  d E =-.846688E+03  mag=     1.0000
  15 F= -.84669299E+03 E0= -.84669299E+03  d E =-.846693E+03  mag=     1.0000
  16 F= -.84669587E+03 E0= -.84669587E+03  d E =-.846696E+03  mag=     1.0000
  17 F= -.84669729E+03 E0= -.84669729E+03  d E =-.846697E+03  mag=     1.0000
  18 F= -.84669893E+03 E0= -.84669893E+03  d E =-.846699E+03  mag=     1.0000
   1 F= -.84669940E+03 E0= -.84669940E+03  d E =-.293917E-39  mag=     1.0000

       N       E                     dE             d eps       ncg     rms          rms(c)
DAV:   1    -0.846699398480E+03   -0.84670E+03   -0.49296E-05   810   0.210E-02    0.409E-03
DAV:   2    -0.846699399817E+03   -0.13375E-05   -0.76709E-06   720   0.926E-03    0.464E-03
DAV:   3    -0.846699400623E+03   -0.80512E-06   -0.26736E-06   720   0.509E-03    0.560E-03
DAV:   4    -0.846699399750E+03    0.87307E-06   -0.10683E-06   720   0.570E-03
   1 F= -.84669940E+03 E0= -.84669940E+03  d E =-.293917E-39  mag=     1.0000

  free  energy   TOTEN  =      -846.69939975 eV
  energy  without entropy=     -846.69939975  energy(sigma->0) =     -846.69939975
```

It started from the perfect crystal's positions, with the bonds round one or two ions bent to hold the extra charge, slightly shaken. In 20 steps F fell by 1.02 eV, E0 ended at −846.6994 eV, and the largest force ended at 0.035 eV/Å. The cell's moment is 1.00 μB. The relaxation and the second sampling of k took 22 min of wall time on 60 CPU cores.

Its atoms are F 1 to 63, Ga 64 to 69 and Sb 70 to 84. These are the relaxed atoms nearest to the carrier, which is placed at the centre of the change in the moments, and any others that moved far or hold much spin, with the moments that VASP found in their spheres.

| Atom | From the carrier (Å) | Offset x, y, z (Å) | Moved (Å) | Moment (μB) |
|---|---|---|---|---|
| Sb72 | 0.06 | 0.02 −0.05 −0.02 | 0.08 | 0.34 |
| F1 | 1.86 | 0.79 1.52 0.74 | 0.20 | 0.01 |
| F13 | 1.94 | 1.44 −1.08 0.73 | 0.19 | 0.10 |
| F5 | 1.99 | −0.90 −0.07 1.77 | 0.26 | 0.09 |
| F36 | 2.05 | 1.29 0.27 −1.57 | 0.18 | 0.07 |
| F27 | 2.07 | −1.20 1.48 −0.81 | 0.43 | 0.11 |
| F14 | 2.71 | −1.08 −2.36 0.80 | 0.18 | 0.04 |
| F25 | 3.17 | 0.10 −2.87 −1.34 | 0.11 | 0.01 |
| F40 | 3.43 | −1.05 0.50 −3.23 | 0.06 | 0.00 |
| F55 | 3.46 | −3.25 −0.91 0.74 | 0.06 | 0.00 |
| F33 | 3.59 | 1.13 2.97 −1.68 | 0.15 | 0.00 |
| F15 | 3.71 | −3.32 0.30 −1.62 | 0.12 | 0.00 |
| Ga65 | 3.76 | −2.31 1.68 −2.45 | 0.11 | 0.00 |
| Ga67 | 3.83 | 2.39 1.75 −2.42 | 0.06 | 0.00 |

VASP's levels round the last filled one were these, in eV.

```
 spin component 1
 k-point     1 :       0.2300   -0.2300   -0.2500
  band No.  band energies     occupation
    292       0.2551      1.00000
    293       0.3131      1.00000
    294       0.3532      1.00000
    295       0.4646      1.00000
    296       0.5043      1.00000
    297       0.5592      1.00000
    298       5.6577      0.00000
    299       5.7587      0.00000
    300       5.8832      0.00000
    301       5.9087      0.00000
    302       6.0388      0.00000
    303       6.0932      0.00000
 spin component 2
 k-point     1 :       0.2300   -0.2300   -0.2500
  band No.  band energies     occupation
    291       0.2204      1.00000
    292       0.2718      1.00000
    293       0.3294      1.00000
    294       0.4097      1.00000
    295       0.5092      1.00000
    296       0.5379      1.00000
    297       1.5878      0.00000
    298       5.6830      0.00000
    299       5.7722      0.00000
    300       5.8922      0.00000
    301       5.9183      0.00000
    302       6.0548      0.00000
```

The mean potential at the atoms differs from the perfect cell's so that +0.044 eV is added to each, and the perfect cell's highest filled level, 0.519 eV, is taken away. The shares are from VASP's projections on the atoms.

| Spin | Band | Level (eV) | Filling | Atoms spanned | Largest shares |
|---|---|---|---|---|---|
| up | 297 | 0.08 | 1.00 | 20 | Sb80 16%, Sb77 6%, Sb82 6% |
| up | 298 | 5.18 | 0.00 | 24.1 | Sb70 12%, Sb73 8%, Ga64 7% |
| down | 296 | 0.06 | 1.00 | 16.3 | Sb80 16%, Sb77 10%, Sb82 8% |
| down | 297 | 1.11 | 0.00 | 4.5 | Sb72 42%, F27 12%, F13 11% |

VASP's potentials at the atoms were these, in eV.

```
       1 -81.8641       2 -81.3248       3 -81.5126       4 -81.4875       5 -82.3147
       6 -81.0201       7 -81.5993       8 -81.7068       9 -81.1127      10 -81.9190
      11 -81.2043      12 -81.7260      13 -81.8608      14 -81.7249      15 -81.7537
      16 -80.8359      17 -81.2144      18 -81.5586      19 -81.5899      20 -81.5447
      21 -81.7614      22 -81.2103      23 -81.1728      24 -81.4579      25 -81.5159
      26 -81.7739      27 -82.4203      28 -81.4645      29 -81.7331      30 -81.0625
      31 -81.9821      32 -81.4359      33 -81.6334      34 -80.9710      35 -81.6906
      36 -82.3137      37 -80.8356      38 -81.1359      39 -81.9625      40 -81.8124
      41 -81.5350      42 -81.8643      43 -81.2043      44 -81.0895      45 -81.6336
      46 -81.5438      47 -81.7233      48 -81.1054      49 -81.6556      50 -81.6969
      51 -81.0072      52 -81.9184      53 -81.2289      54 -81.6888      55 -80.9106
      56 -81.7376      57 -81.7296      58 -80.6339      59 -81.1937      60 -81.5913
      61 -81.7166      62 -81.6427      63 -81.7370      64 -72.2318      65 -72.4954
      66 -72.2696      67 -72.3300      68 -72.2233      69 -72.1523      70 -96.4610
      71 -96.4659      72 -97.4283      73 -96.2951      74 -96.3030      75 -96.1861
      76 -96.2357      77 -96.0272      78 -96.1690      79 -96.2781      80 -96.1162
      81 -96.1558      82 -96.0062      83 -96.1600      84 -96.3351
```

The point-charge model gives +0.188 eV for the images. Beyond 5.23 Å the 39 far atoms' potentials differ from the model's by +0.052 V, with a scatter of 0.082 V. So E_corr = 0.188 − (+1)(0.052) = +0.136 eV.

E_defect − E_perfect = −846.6994 − (−845.8696) = −0.830 eV.

With the second sampling of k the same atoms gave this.

```
   1 F= -.84665810E+03 E0= -.84665810E+03  d E =-.309616E-34  mag=     1.0000
```

There the difference is −846.6581 − (−845.8273) = −0.831 eV. The error bar is √(0.001² + 0.082² + 0.001²), which is rounded to 0.08 eV.

Against a free hole at the band's edge its energy is −0.830 + 0.136 + (+1)(−0.022) = −0.72 ± 0.08 eV, or −0.11 eV with the edge of r²SCAN+rVV10. A negative value means that it traps itself.

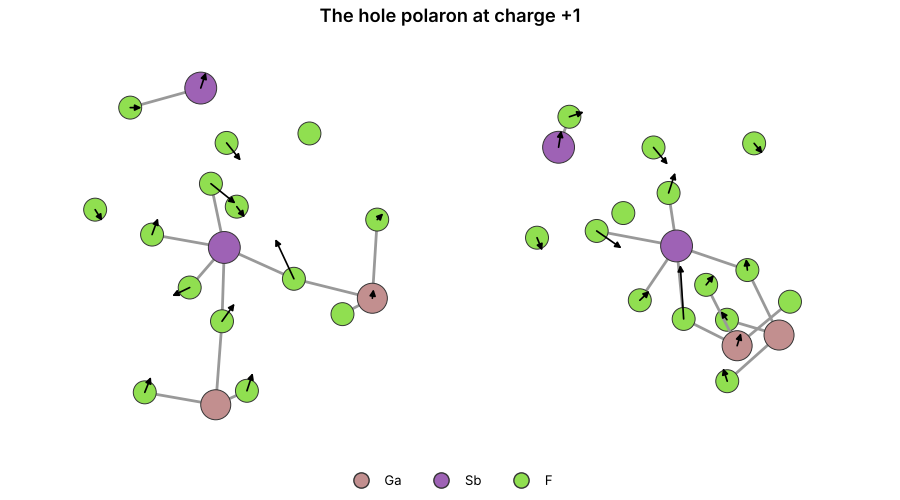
The relaxed atoms within 4.1 Å of the hole polaron at charge +1, in two views. An arrow starts at an atom's new place and shows the move that brought it there, 3 times enlarged, where that is over 0.1 Å.

#### An added electron

VASP printed this energy after each step of the relaxation, in eV, and then these last iterations.

```
   1 F= -.83978573E+03 E0= -.83978573E+03  d E =-.356389E-06  mag=     1.0000
   1 F= -.84012150E+03 E0= -.84012150E+03  d E =-.840122E+03  mag=     1.0000
   2 F= -.84017712E+03 E0= -.84017712E+03  d E =-.840177E+03  mag=     1.0000
   3 F= -.84020934E+03 E0= -.84020934E+03  d E =-.840209E+03  mag=     1.0000
   4 F= -.84023627E+03 E0= -.84023627E+03  d E =-.840236E+03  mag=     1.0000
   5 F= -.84032237E+03 E0= -.84032237E+03  d E =-.840322E+03  mag=     1.0000
   6 F= -.84038176E+03 E0= -.84038176E+03  d E =-.840382E+03  mag=     1.0000
   7 F= -.84041168E+03 E0= -.84041168E+03  d E =-.840412E+03  mag=     1.0000
   8 F= -.84045464E+03 E0= -.84045464E+03  d E =-.840455E+03  mag=     1.0000
   9 F= -.84046784E+03 E0= -.84046784E+03  d E =-.840468E+03  mag=     1.0000
  10 F= -.84047784E+03 E0= -.84047784E+03  d E =-.840478E+03  mag=     1.0000
  11 F= -.84048547E+03 E0= -.84048547E+03  d E =-.840485E+03  mag=     1.0000
  12 F= -.84049156E+03 E0= -.84049156E+03  d E =-.840492E+03  mag=     1.0000
  13 F= -.84049631E+03 E0= -.84049631E+03  d E =-.840496E+03  mag=     1.0000
  14 F= -.84050004E+03 E0= -.84050004E+03  d E =-.840500E+03  mag=     1.0000
  15 F= -.84050926E+03 E0= -.84050926E+03  d E =-.840509E+03  mag=     1.0000
  16 F= -.84051090E+03 E0= -.84051090E+03  d E =-.840511E+03  mag=     1.0000
  17 F= -.84051875E+03 E0= -.84051875E+03  d E =-.840519E+03  mag=     1.0000
  18 F= -.84052557E+03 E0= -.84052557E+03  d E =-.840526E+03  mag=     1.0000
  19 F= -.84053261E+03 E0= -.84053261E+03  d E =-.840533E+03  mag=     1.0000
  20 F= -.84053480E+03 E0= -.84053480E+03  d E =-.840535E+03  mag=     1.0000
  21 F= -.84053841E+03 E0= -.84053841E+03  d E =-.840538E+03  mag=     1.0000
  22 F= -.84054127E+03 E0= -.84054127E+03  d E =-.840541E+03  mag=     1.0000
  23 F= -.84054555E+03 E0= -.84054555E+03  d E =-.840546E+03  mag=     1.0000
   1 F= -.84054856E+03 E0= -.84054856E+03  d E =-.586766E-23  mag=     1.0000
   1 F= -.84049736E+03 E0= -.84049736E+03  d E =-.134140E-19  mag=     1.0000
   1 F= -.84055339E+03 E0= -.84055339E+03  d E =-.117457E-28  mag=     1.0000
   1 F= -.84056008E+03 E0= -.84056008E+03  d E =-.184740E-35  mag=     1.0000
   1 F= -.84056415E+03 E0= -.84056415E+03  d E =-.204084E-26  mag=     1.0000
   1 F= -.84058668E+03 E0= -.84058668E+03  d E =-.682808E-23  mag=     1.0000
   1 F= -.84065930E+03 E0= -.84065930E+03  d E =-.764102E-23  mag=     1.0000
   1 F= -.84062916E+03 E0= -.84062916E+03  d E =-.380306E-20  mag=     1.0000
   1 F= -.84070901E+03 E0= -.84070901E+03  d E =-.279840E-28  mag=     1.0000
   1 F= -.84072907E+03 E0= -.84072907E+03  d E =-.201520E-13  mag=     1.0000
   1 F= -.84074893E+03 E0= -.84074893E+03  d E =-.820974E-33  mag=     1.0000
   1 F= -.84076479E+03 E0= -.84076479E+03  d E =-.106163E-37  mag=     1.0000
   1 F= -.84077944E+03 E0= -.84077944E+03  d E =-.816987E-24  mag=     1.0000
   1 F= -.84078566E+03 E0= -.84078566E+03  d E =-.507849E-13  mag=     1.0000
   1 F= -.84079239E+03 E0= -.84079239E+03  d E =-.923484E-12  mag=     1.0000

       N       E                     dE             d eps       ncg     rms          rms(c)
DAV:   1    -0.840792388163E+03   -0.84079E+03   -0.94391E-05   810   0.201E-02    0.454E-03
DAV:   2    -0.840792386200E+03    0.19628E-05   -0.64432E-06   780   0.779E-03    0.462E-03
DAV:   3    -0.840792387188E+03   -0.98802E-06   -0.18828E-06   720   0.392E-03    0.503E-03
DAV:   4    -0.840792386820E+03    0.36765E-06   -0.11279E-06   720   0.489E-03
   1 F= -.84079239E+03 E0= -.84079239E+03  d E =-.923484E-12  mag=     1.0000

  free  energy   TOTEN  =      -840.79238682 eV
  energy  without entropy=     -840.79238682  energy(sigma->0) =     -840.79238682
```

It started from the perfect crystal's positions, with the bonds round one or two ions bent to hold the extra charge, slightly shaken. In 39 steps F fell by 1.01 eV, E0 ended at −840.7924 eV, and the largest force ended at 0.113 eV/Å. The cell's moment is 1.00 μB. The relaxation and the second sampling of k took 43 min of wall time on 60 CPU cores.

Its atoms are F 1 to 63, Ga 64 to 69 and Sb 70 to 84. These are the relaxed atoms nearest to the carrier, which is placed at the centre of the change in the moments, and any others that moved far or hold much spin, with the moments that VASP found in their spheres.

| Atom | From the carrier (Å) | Offset x, y, z (Å) | Moved (Å) | Moment (μB) |
|---|---|---|---|---|
| Sb70 | 0.02 | −0.02 −0.01 0.00 | 0.20 | 0.37 |
| F9 | 1.96 | 1.70 −0.81 0.53 | 0.12 | 0.03 |
| F8 | 2.15 | 0.43 1.00 1.86 | 0.19 | 0.01 |
| F14 | 2.20 | 0.58 −0.93 −1.91 | 0.11 | 0.01 |
| F39 | 2.66 | −0.47 −1.48 2.16 | 0.15 | 0.02 |
| F55 | 2.77 | −1.65 0.65 −2.12 | 0.10 | 0.00 |
| F58 | 2.87 | −1.82 2.04 0.87 | 0.20 | 0.00 |
| F5 | 3.13 | 0.52 2.86 −1.16 | 1.43 | 0.02 |
| F51 | 3.23 | −3.11 −0.75 0.44 | 0.03 | 0.00 |
| F32 | 3.26 | −0.28 −3.20 −0.56 | 0.25 | 0.00 |
| F13 | 3.61 | 2.97 1.07 −1.76 | 0.50 | 0.01 |
| Ga64 | 3.66 | 1.79 2.15 2.35 | 0.07 | 0.00 |
| F16 | 3.67 | 2.85 2.15 0.85 | 0.10 | 0.00 |
| Sb72 | 3.67 | 1.49 1.88 −2.78 | 0.37 | 0.02 |
| Sb83 | 4.33 | −0.61 4.29 0.08 | 0.40 | 0.00 |
| F1 | 4.95 | 2.52 3.50 −2.43 | 0.56 | 0.00 |
| F35 | 5.43 | 4.96 −0.81 −2.05 | 0.30 | 0.00 |
| F59 | 5.87 | −1.01 5.56 1.60 | 0.68 | 0.00 |

VASP's levels round the last filled one were these, in eV.

```
 spin component 1
 k-point     1 :       0.2300   -0.2300   -0.2500
  band No.  band energies     occupation
    293       0.2826      1.00000
    294       0.3464      1.00000
    295       0.4159      1.00000
    296       0.5381      1.00000
    297       0.7789      1.00000
    298       3.7267      1.00000
    299       5.6417      0.00000
    300       5.8296      0.00000
    301       5.9567      0.00000
    302       6.0054      0.00000
    303       6.0973      0.00000
    304       6.1573      0.00000
 spin component 2
 k-point     1 :       0.2300   -0.2300   -0.2500
  band No.  band energies     occupation
    292       0.2732      1.00000
    293       0.2940      1.00000
    294       0.3735      1.00000
    295       0.4590      1.00000
    296       0.5708      1.00000
    297       0.7956      1.00000
    298       5.2388      0.00000
    299       5.6951      0.00000
    300       5.8385      0.00000
    301       5.9645      0.00000
    302       6.0307      0.00000
    303       6.1064      0.00000
```

The mean potential at the atoms differs from the perfect cell's so that −0.022 eV is added to each, and the perfect cell's highest filled level, 0.519 eV, is taken away. The shares are from VASP's projections on the atoms.

| Spin | Band | Level (eV) | Filling | Atoms spanned | Largest shares |
|---|---|---|---|---|---|
| up | 297 | 0.24 | 1.00 | 11.7 | Sb83 19%, F59 13%, Sb81 10% |
| up | 298 | 3.19 | 1.00 | 2.3 | Sb70 65%, F9 7%, F5 5% |
| up | 299 | 5.10 | 0.00 | 33.8 | Ga64 6%, Ga68 6%, Ga66 6% |
| down | 297 | 0.25 | 1.00 | 12.1 | Sb83 19%, F59 13%, Sb81 9% |
| down | 298 | 4.70 | 0.00 | 3.9 | Sb70 48%, Sb72 13%, F5 4% |

VASP's potentials at the atoms were these, in eV.

```
       1 -81.3948       2 -81.1619       3 -81.4701       4 -81.3645       5 -81.3542
       6 -81.1122       7 -81.5811       8 -81.4830       9 -80.6289      10 -81.8881
      11 -81.3536      12 -81.7347      13 -81.0275      14 -81.5953      15 -81.9477
      16 -80.8433      17 -81.3106      18 -81.5342      19 -81.8267      20 -81.7395
      21 -81.9570      22 -81.3446      23 -81.2078      24 -81.3955      25 -81.2845
      26 -81.8866      27 -81.5033      28 -81.6520      29 -81.7724      30 -80.9579
      31 -82.0589      32 -81.3646      33 -81.7843      34 -81.0972      35 -81.7712
      36 -81.3654      37 -80.8731      38 -81.3085      39 -81.2327      40 -81.7516
      41 -81.6508      42 -81.8479      43 -81.2964      44 -81.0929      45 -81.5794
      46 -81.4030      47 -81.9181      48 -81.0534      49 -81.3781      50 -81.7750
      51 -80.9744      52 -82.0076      53 -81.3941      54 -81.6637      55 -81.1119
      56 -81.7245      57 -81.9141      58 -80.6970      59 -81.0772      60 -81.6434
      61 -81.7567      62 -81.5087      63 -81.9292      64 -72.3035      65 -72.3955
      66 -72.3297      67 -72.2512      68 -72.3349      69 -72.3467      70 -95.0435
      71 -96.1316      72 -96.0991      73 -96.3520      74 -96.3370      75 -96.2207
      76 -96.3064      77 -96.2105      78 -96.3557      79 -96.2389      80 -96.2389
      81 -96.2144      82 -96.2115      83 -96.2401      84 -96.2707
```

The point-charge model gives +0.188 eV for the images. Beyond 5.23 Å the 41 far atoms' potentials differ from the model's by −0.052 V, with a scatter of 0.138 V. So E_corr = 0.188 − (−1)(−0.052) = +0.136 eV.

E_defect − E_perfect = −840.7924 − (−845.8696) = 5.077 eV.

With the second sampling of k the same atoms gave this.

```
   1 F= -.84074942E+03 E0= -.84074942E+03  d E =-.565960E-17  mag=     1.0000
```

There the difference is −840.7494 − (−845.8273) = 5.078 eV. The error bar is √(0.001² + 0.138² + 0.028²), which is rounded to 0.14 eV.

Against a free electron at the band's edge its energy is 5.077 + 0.136 + (−1)(5.892) = −0.68 ± 0.14 eV, or −0.33 eV with the edge of r²SCAN+rVV10. A negative value means that it traps itself.

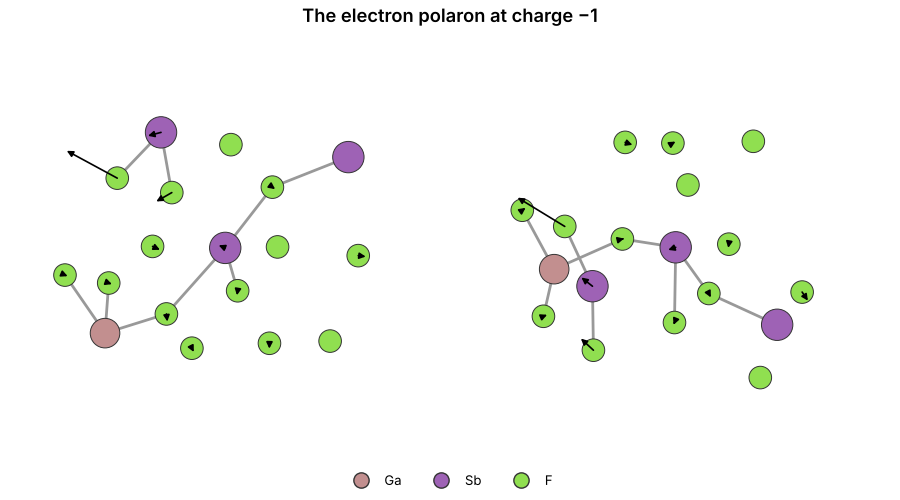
The relaxed atoms within 4.2 Å of the electron polaron at charge −1, in two views. An arrow starts at an atom's new place and shows the move that brought it there, at true scale, where that is over 0.1 Å.

### All the formation energies

| Defect | Charge | F-rich (eV) | F-poor (eV) | Error bar (eV) |
|---|---|---|---|---|
| Ga vacancy | +1 | 0.38 | 2.74 | 0.35 |
| Ga vacancy | 0 | 4.21 | 6.57 | 0.01 |
| Ga vacancy | −1 | 5.66 | 8.02 | 0.29 |
| Ga vacancy | −2 | 9.09 | 11.45 | 0.47 |
| Ga vacancy | −3 | 11.05 | 13.41 | 0.76 |
| Ga interstitial | +3 | −4.62 | −6.98 | 0.72 |
| Ga interstitial | +2 | −1.19 | −3.54 | 0.26 |
| Ga interstitial | +1 | 1.43 | −0.93 | 0.07 |
| Ga-on-Sb antisite | +2 | −1.46 | −1.46 | 0.68 |
| Ga-on-Sb antisite | 0 | 1.24 | 1.24 | 0.01 |
| Ga-on-Sb antisite | −2 | 9.81 | 9.81 | 0.35 |
| Sb vacancy | +1 | 1.15 | 3.51 | 0.35 |
| Sb vacancy | 0 | 3.90 | 6.26 | 0.01 |
| Sb vacancy | −1 | 4.82 | 7.17 | 0.31 |
| Sb vacancy | −2 | 8.30 | 10.66 | 0.46 |
| Sb vacancy | −3 | 10.15 | 12.51 | 0.80 |
| Sb interstitial | +3 | −5.13 | −7.49 | 0.65 |
| Sb interstitial | +2 | −1.63 | −3.99 | 0.40 |
| Sb interstitial | +1 | 1.27 | −1.09 | 0.19 |
| Sb-on-Ga antisite | +2 | −3.69 | −3.69 | 0.43 |
| Sb-on-Ga antisite | 0 | 0.48 | 0.48 | 0.01 |
| Sb-on-Ga antisite | −1 | 5.51 | 5.51 | 0.15 |
| Sb-on-Ga antisite | −2 | 9.82 | 9.82 | 0.61 |
| F vacancy | +1 | −2.10 | −2.89 | 0.15 |
| F vacancy | 0 | 2.12 | 1.34 | 0.01 |
| F vacancy | −1 | 5.83 | 5.05 | 0.13 |
| F interstitial | +1 | −0.20 | 0.59 | 0.13 |
| F interstitial | 0 | 1.95 | 2.74 | 0.01 |
| F interstitial | −1 | 3.21 | 4.00 | 0.08 |

These are for a Fermi level at the valence band's top, and each grows by its charge times the Fermi level.

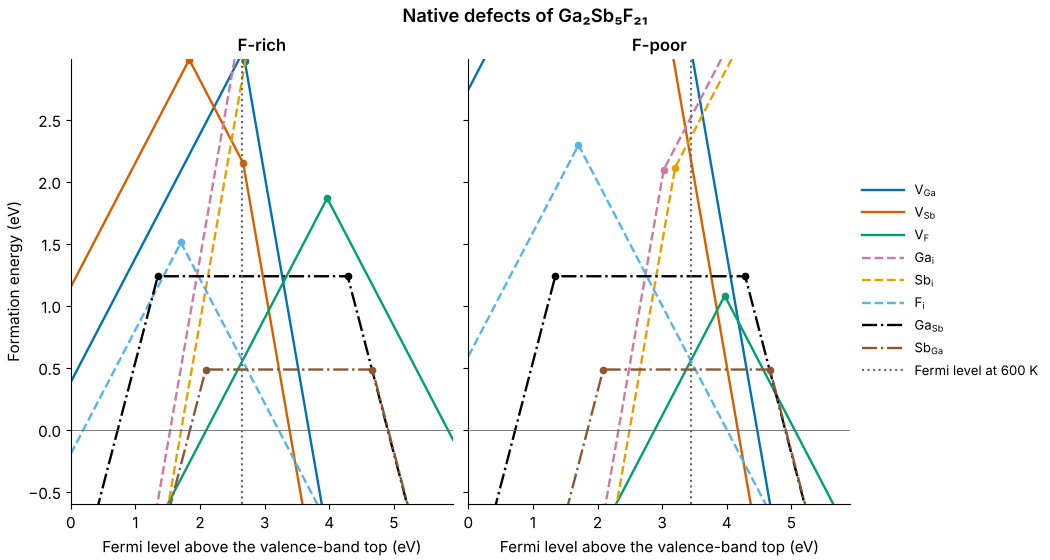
Each defect's formation energy against the Fermi level, in the lowest of the charge states that gave an energy, under F-rich and F-poor conditions. A line's slope is the charge, and a dot is a transition level. Vacancies (V) are solid, interstitials (i) dashed and antisites dash-dotted. The dotted line is the Fermi level at which the undoped crystal is neutral at 600 K. Lines above 3.0 eV or below −0.6 eV are cut off.

| Defect | Transition levels (eV above the valence band's top) |
|---|---|
| Ga vacancy | (+1/−1) at 2.64 ± 0.23; (−1/−3) at 2.69 ± 0.40 (at −1 a hole is on a host Sb 4.0 Å away) |
| Ga interstitial | (+3/+1) at 3.02 ± 0.36 |
| Ga-on-Sb antisite | (+2/0) at 1.35 ± 0.34; (0/−2) at 4.29 ± 0.17 (at +2 a hole is on a host Sb 3.8 Å away) |
| Sb vacancy | (+1/−1) at 1.83 ± 0.23; (−1/−3) at 2.67 ± 0.43 (at −1 a hole is on a host Sb 4.4 Å away) |
| Sb interstitial | (+3/+1) at 3.20 ± 0.34 |
| Sb-on-Ga antisite | (+2/0) at 2.09 ± 0.22; (0/−2) at 4.67 ± 0.30 |
| F vacancy | (+1/−1) at 3.97 ± 0.10 |
| F interstitial | (+1/−1) at 1.70 ± 0.08 |

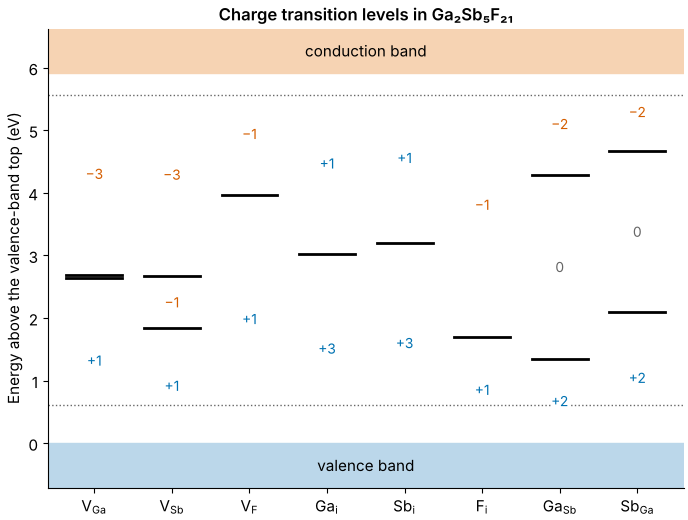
Each defect's transition levels in the gap, as black bars, with the charge that it takes for a Fermi level between them. Only some charges were tried, so a level can be missing, most of all for a dear defect. A defect without a bar keeps one of those charges across the gap, and a range too narrow for a label has none. The band edges are HSE06's, and the dotted lines are those of r²SCAN+rVV10.

### Disorder that keeps the composition

A set of defects that changes neither the composition nor the charge has an energy that depends on no chemical potential or band edge. Its members are far apart, and take the cheapest of their calculated charges that cancel, one for each kind. Where a charge gave no energy, that can force unlikely ones, and the sum is only an upper bound. In its error bar their changes with k add with their signs.

| Set | Defects | Their E_f against the pure elements (eV) | Sum (eV) | For each defect (eV) |
|---|---|---|---|---|
| F Frenkel pair | F vacancy at +1, F interstitial at −1 | (0.41) + (0.70) | 1.11 ± 0.18 | 0.56 |
| Ga–Sb exchange | Ga-on-Sb antisite at 0, Sb-on-Ga antisite at 0 | (−0.33) + (2.05) | 1.72 ± 0.01 | 0.86 |
| Schottky set | 21 × F vacancy at +1, 2 × Ga vacancy at −3, 5 × Sb vacancy at −3 | 21 × (0.41) + 2 × (14.95) + 5 × (12.48), with 28 atoms returned to the crystal at −2.577 each | 28.72 ± 5.36 | 1.03 |
| Sb Frenkel pair | Sb vacancy at −3, Sb interstitial at +3 | (12.48) + (−7.46) | 5.02 ± 1.04 | 2.51 |
| Ga Frenkel pair | Ga vacancy at −3, Ga interstitial at +3 | (14.95) + (−8.52) | 6.43 ± 1.05 | 3.22 |

### A larger supercell

The error bars leave out the supercell's size, so the leading defects were relaxed again in 140 atoms, a cell with edges of 13.33, 13.41 and 13.63 Å. Only the directions in which it grew are tested. Each started from the smaller cell's displacements, with the k-point (0.188, −0.230, −0.167).

The perfect supercell's runs took 9 min of wall time on 60 CPU cores. VASP's last iterations for it, and its energy in eV, were these.

```
       N       E                     dE             d eps       ncg     rms          rms(c)
DAV:   1    -0.140980153763E+04   -0.14098E+04   -0.25369E+00  1065   0.342E+00    0.104E+00
DAV:   2    -0.140977645548E+04    0.25082E-01   -0.12163E-01  1110   0.834E-01    0.658E-01
DAV:   3    -0.140975857099E+04    0.17884E-01   -0.31843E-02  1050   0.524E-01    0.163E-01
DAV:   4    -0.140975888492E+04   -0.31393E-03   -0.17394E-02  1125   0.380E-01    0.104E-01
DAV:   5    -0.140975893022E+04   -0.45298E-04   -0.18766E-03   990   0.127E-01
   1 F= -.14097589E+04 E0= -.14097589E+04  d E =-.501611E-39

  free  energy   TOTEN  =     -1409.75893022 eV
  energy  without entropy=    -1409.75893022  energy(sigma->0) =    -1409.75893022
```

It printed this electrostatic potential at each atom, as an electron's energy in eV. Its atoms are F 1 to 105, Ga 106 to 115 and Sb 116 to 140.

```
       1 -81.3298       2 -81.2350       3 -81.5552       4 -81.4608       5 -81.8315
       6 -81.0865       7 -81.6160       8 -81.6969       9 -80.9944      10 -81.9799
      11 -81.2833      12 -81.6987      13 -81.0681      14 -81.7152      15 -81.8278
      16 -80.8475      17 -81.1872      18 -81.6335      19 -81.6844      20 -81.6267
      21 -81.8007      22 -81.3302      23 -81.2354      24 -81.5550      25 -81.4605
      26 -81.8313      27 -81.0869      28 -81.6161      29 -81.6971      30 -80.9947
      31 -81.9797      32 -81.2827      33 -81.6987      34 -81.0688      35 -81.7153
      36 -81.8271      37 -80.8476      38 -81.1870      39 -81.6327      40 -81.6844
      41 -81.6265      42 -81.8008      43 -81.3300      44 -81.2349      45 -81.5555
      46 -81.4608      47 -81.8307      48 -81.0872      49 -81.6161      50 -81.6970
      51 -80.9938      52 -81.9800      53 -81.2831      54 -81.6992      55 -81.0682
      56 -81.7150      57 -81.8280      58 -80.8473      59 -81.1866      60 -81.6326
      61 -81.6846      62 -81.6266      63 -81.8014      64 -81.3305      65 -81.2348
      66 -81.5550      67 -81.4604      68 -81.8311      69 -81.0866      70 -81.6161
      71 -81.6972      72 -80.9946      73 -81.9796      74 -81.2829      75 -81.6989
      76 -81.0687      77 -81.7153      78 -81.8274      79 -80.8479      80 -81.1870
      81 -81.6326      82 -81.6841      83 -81.6262      84 -81.8012      85 -81.3301
      86 -81.2346      87 -81.5553      88 -81.4610      89 -81.8315      90 -81.0867
      91 -81.6161      92 -81.6970      93 -80.9943      94 -81.9801      95 -81.2833
      96 -81.6991      97 -81.0682      98 -81.7152      99 -81.8278     100 -80.8475
     101 -81.1870     102 -81.6334     103 -81.6846     104 -81.6269     105 -81.8013
     106 -72.2910     107 -72.2493     108 -72.2899     109 -72.2483     110 -72.2904
     111 -72.2491     112 -72.2900     113 -72.2487     114 -72.2905     115 -72.2491
     116 -96.1763     117 -96.2982     118 -96.1491     119 -96.2456     120 -96.3249
     121 -96.1768     122 -96.2989     123 -96.1502     124 -96.2457     125 -96.3241
     126 -96.1768     127 -96.2983     128 -96.1498     129 -96.2449     130 -96.3244
     131 -96.1768     132 -96.2987     133 -96.1505     134 -96.2460     135 -96.3248
     136 -96.1767     137 -96.2982     138 -96.1496     139 -96.2457     140 -96.3247
```

#### The Sb-on-Ga antisite at 0

VASP's energies, step by step, were these.

```
   1 F= -.14198961E+04 E0= -.14198961E+04  d E =-.213673E-33
   1 F= -.14212182E+04 E0= -.14212182E+04  d E =-.142122E+04
   2 F= -.14217411E+04 E0= -.14217411E+04  d E =-.142174E+04
   3 F= -.14220039E+04 E0= -.14220039E+04  d E =-.142200E+04
   4 F= -.14220614E+04 E0= -.14220614E+04  d E =-.142206E+04
   5 F= -.14221028E+04 E0= -.14221028E+04  d E =-.142210E+04
   6 F= -.14221195E+04 E0= -.14221195E+04  d E =-.142212E+04
   7 F= -.14221332E+04 E0= -.14221332E+04  d E =-.142213E+04
   8 F= -.14221411E+04 E0= -.14221411E+04  d E =-.142214E+04
   9 F= -.14221453E+04 E0= -.14221453E+04  d E =-.142215E+04
  10 F= -.14221480E+04 E0= -.14221480E+04  d E =-.142215E+04
  11 F= -.14221497E+04 E0= -.14221497E+04  d E =-.142215E+04
  12 F= -.14221500E+04 E0= -.14221500E+04  d E =-.142215E+04
   1 F= -.14221513E+04 E0= -.14221513E+04  d E =-.565803E-24

  free  energy   TOTEN  =     -1422.15128852 eV
  energy  without entropy=    -1422.15128852  energy(sigma->0) =    -1422.15128852
```

The difference from the perfect cell is −1422.1513 − (−1409.7589) = −12.392 eV. So the formation energy changes by (−12.392) − (−12.460) = +0.07 eV. The relaxation took 20 min of wall time on 60 CPU cores.

#### The F interstitial at −1

VASP's energies, step by step, were these.

```
   1 F= -.14106911E+04 E0= -.14106911E+04  d E =-.472900E-17
   1 F= -.14116843E+04 E0= -.14116843E+04  d E =-.141168E+04
   2 F= -.14118537E+04 E0= -.14118537E+04  d E =-.141185E+04
   3 F= -.14119790E+04 E0= -.14119790E+04  d E =-.141198E+04
   4 F= -.14120055E+04 E0= -.14120055E+04  d E =-.141201E+04
   5 F= -.14120316E+04 E0= -.14120316E+04  d E =-.141203E+04
   6 F= -.14120400E+04 E0= -.14120400E+04  d E =-.141204E+04
   7 F= -.14120459E+04 E0= -.14120459E+04  d E =-.141205E+04
   8 F= -.14120495E+04 E0= -.14120495E+04  d E =-.141205E+04
   9 F= -.14120515E+04 E0= -.14120515E+04  d E =-.141205E+04
   1 F= -.14120526E+04 E0= -.14120526E+04  d E =-.256500E-32

  free  energy   TOTEN  =     -1412.05256074 eV
  energy  without entropy=    -1412.05256074  energy(sigma->0) =    -1412.05256074
```

Its potentials at the atoms were these. Its atoms are F 1 to 106, Ga 107 to 116 and Sb 117 to 141.

```
       1 -81.2220       2 -81.0593       3 -81.4374       4 -81.4479       5 -81.6925
       6 -80.9406       7 -81.6548       8 -81.4454       9 -80.8780      10 -81.9458
      11 -81.3068      12 -81.6755      13 -81.0589      14 -81.5724      15 -81.7633
      16 -80.7967      17 -81.1910      18 -81.6672      19 -81.6575      20 -81.6519
      21 -81.8558      22 -81.0228      23 -81.1989      24 -81.6291      25 -81.4711
      26 -81.7039      27 -81.0854      28 -81.5055      29 -81.7341      30 -80.8730
      31 -81.8059      32 -80.9943      33 -81.6358      34 -80.9936      35 -81.6518
      36 -81.8212      37 -80.8123      38 -81.1552      39 -81.5817      40 -81.7378
      41 -81.6351      42 -81.8296      43 -81.1607      44 -81.1419      45 -81.5992
      46 -81.4698      47 -81.7663      48 -81.1111      49 -81.2477      50 -81.5583
      51 -80.9910      52 -81.9869      53 -81.2384      54 -81.6754      55 -81.0738
      56 -81.7291      57 -81.8100      58 -80.4537      59 -80.8737      60 -81.6840
      61 -81.6389      62 -81.5976      63 -81.7513      64 -81.3230      65 -81.2628
      66 -81.5549      67 -81.5851      68 -81.8074      69 -81.0814      70 -81.6754
      71 -81.6795      72 -81.0780      73 -81.5844      74 -80.9119      75 -81.6757
      76 -81.0880      77 -81.7053      78 -81.6618      79 -80.7606      80 -81.2153
      81 -81.6220      82 -81.6788      83 -81.6526      84 -81.7675      85 -81.3088
      86 -81.2345      87 -81.4046      88 -81.3910      89 -81.8960      90 -81.0805
      91 -81.6051      92 -81.6566      93 -81.0092      94 -81.9560      95 -81.2495
      96 -81.7038      97 -81.1073      98 -81.6645      99 -81.8050     100 -80.9127
     101 -81.2458     102 -81.5433     103 -81.7119     104 -81.6223     105 -81.7621
     106 -81.4002     107 -72.2380     108 -72.2546     109 -72.2509     110 -72.2519
     111 -72.1782     112 -72.2902     113 -72.2264     114 -72.2249     115 -72.2909
     116 -72.2549     117 -96.0610     118 -96.3177     119 -96.0523     120 -96.2301
     121 -96.3562     122 -96.1397     123 -96.2687     124 -96.0477     125 -96.1176
     126 -96.3478     127 -96.1555     128 -96.2250     129 -96.1035     130 -96.1422
     131 -96.2146     132 -96.2363     133 -96.2556     134 -96.1596     135 -96.2425
     136 -96.3291     137 -96.2160     138 -96.3359     139 -96.1623     140 -96.2667
     141 -96.3187
```

The difference from the perfect cell is −1412.0526 − (−1409.7589) = −2.294 eV, and E_corr = 0.157 − (−1)(−0.067) = +0.091 eV. So the formation energy changes by (−2.203) − (−2.177) = −0.03 eV. The relaxation took 16 min of wall time on 60 CPU cores.

#### The F vacancy at +1

VASP's energies, step by step, were these.

```
   1 F= -.14057728E+04 E0= -.14057728E+04  d E =-.124085E-13
   1 F= -.14057766E+04 E0= -.14057766E+04  d E =-.140578E+04
   2 F= -.14064246E+04 E0= -.14064246E+04  d E =-.140642E+04
   3 F= -.14064677E+04 E0= -.14064677E+04  d E =-.140647E+04
   4 F= -.14065448E+04 E0= -.14065448E+04  d E =-.140654E+04
   5 F= -.14065604E+04 E0= -.14065604E+04  d E =-.140656E+04
   6 F= -.14065770E+04 E0= -.14065770E+04  d E =-.140658E+04
   7 F= -.14065849E+04 E0= -.14065849E+04  d E =-.140658E+04
   8 F= -.14065893E+04 E0= -.14065893E+04  d E =-.140659E+04
   9 F= -.14065919E+04 E0= -.14065919E+04  d E =-.140659E+04
  10 F= -.14065940E+04 E0= -.14065940E+04  d E =-.140659E+04
  11 F= -.14065960E+04 E0= -.14065960E+04  d E =-.140660E+04
   1 F= -.14065974E+04 E0= -.14065974E+04  d E =-.338693E-37

  free  energy   TOTEN  =     -1406.59740053 eV
  energy  without entropy=    -1406.59740053  energy(sigma->0) =    -1406.59740053
```

Its potentials at the atoms were these. Its atoms are F 1 to 104, Ga 105 to 114 and Sb 115 to 139.

```
       1 -81.2966       2 -81.2861       3 -81.4907       4 -81.4278       5 -81.8249
       6 -80.9923       7 -81.5072       8 -81.7135       9 -81.0250      10 -81.8967
      11 -81.2212      12 -81.7484      13 -81.0597      14 -81.7519      15 -81.8479
      16 -80.8083      17 -81.1551      18 -81.6276      19 -81.6339      20 -81.5965
      21 -81.8101      22 -81.3140      23 -81.1644      24 -81.4956      25 -81.4017
      26 -81.8329      27 -81.1940      28 -81.6587      29 -81.7458      30 -80.9764
      31 -81.9675      32 -81.3898      33 -81.7112      34 -81.0758      35 -81.6799
      36 -82.0138      37 -80.8595      38 -81.2382      39 -81.5051      40 -81.7068
      41 -81.6811      42 -81.8518      43 -81.3293      44 -81.2120      45 -81.4366
      46 -81.4469      47 -81.7962      48 -81.5685      49 -81.7722      50 -81.7277
      51 -80.9793      52 -81.9439      53 -81.1335      54 -81.6594      55 -80.9982
      56 -81.7241      57 -81.9409      58 -80.7753      59 -81.3526      60 -81.2840
      61 -81.8169      62 -81.6982      63 -81.8487      64 -81.4256      65 -81.1686
      66 -81.6419      67 -81.3760      68 -81.8843      69 -81.1548      70 -81.7648
      71 -81.6977      72 -81.3198      73 -82.1053      74 -81.2725      75 -81.6754
      76 -81.9490      77 -81.7592      78 -81.8522      79 -81.9366      80 -81.4182
      81 -81.6175      82 -81.8205      83 -81.5897      84 -81.9440      85 -81.2998
      86 -81.2194      87 -81.5256      88 -81.5413      89 -82.0470      90 -81.0845
      91 -81.5295      92 -81.7297      93 -81.9885      94 -81.6645      95 -81.6611
      96 -81.0425      97 -81.6145      98 -81.8786      99 -80.9897     100 -81.1275
     101 -81.5992     102 -81.7602     103 -81.5648     104 -81.6719     105 -72.2425
     106 -72.3641     107 -72.2758     108 -72.2760     109 -72.2588     110 -72.2834
     111 -72.5563     112 -72.3016     113 -72.3541     114 -72.2301     115 -96.2038
     116 -96.1729     117 -96.1416     118 -96.1420     119 -96.2872     120 -96.1558
     121 -96.2501     122 -96.1286     123 -96.2778     124 -96.2961     125 -96.1516
     126 -96.2634     127 -96.1006     128 -96.3159     129 -96.3898     130 -96.3245
     131 -96.2155     132 -96.4911     133 -96.4390     134 -96.3623     135 -96.7658
     136 -96.2472     137 -96.1850     138 -96.1606     139 -96.2595
```

The difference from the perfect cell is −1406.5974 − (−1409.7589) = 3.162 eV, and E_corr = 0.157 − (+1)(0.064) = +0.094 eV. So the formation energy changes by (3.255) − (3.287) = −0.03 eV. The relaxation took 13 min of wall time on 60 CPU cores.

The tables and diagrams keep the smaller cell's energies, so that all the defects are treated alike.

### Equilibrium

A charge state's concentration is its sites per cm³ times exp(−E_f/kT), held below the number of sites, which a defect's charges share, and the Fermi level is where all charges cancel. Different defects don't compete for a site. Only the chosen site and its equivalents are counted. The entropy of vibrations and of spins is left out, as are clusters of defects. Free carriers follow Boltzmann's statistics in one parabolic valley, whose mass comes from the curvatures along x, y and z at the band's very edge. Those are taken from the calculation that relaxed the crystal. In a band this undercounts the states, and so the carriers, if there are several valleys, other bands near the edge, or a heavy direction between the axes. For holes the inverse masses along x, y and z are 0.472, 0.189 and 0.031, so the mass is (1² × 2.12 × 5.29 × 32.26)^(1/3) = 7.12, where the first factor is the edge's degeneracy. For electrons the inverse masses along x, y and z are 0.835, 0.724 and 1.029, so the mass is (1² × 1.20 × 1.38 × 0.97)^(1/3) = 1.17, where the first factor is the edge's degeneracy. A band then offers 2(2πmkT/h²)^(3/2) states, which at 600 K is 1.3×10²¹ cm⁻³ for holes and 9.0×10¹⁹ cm⁻³ for electrons. Self-trapped carriers count towards the neutrality too, with one site on each ion of the kind that holds them. The temperatures are chosen to show the trend, and aren't a recipe for growth. In molecular dynamics with a machine-learned potential this polymorph melts at or below 780 K, and it may decompose sooner, so any figure for that temperature or above is for a crystal that wouldn't exist.

#### F-rich

|  | 450 K | 600 K | 750 K | 900 K | E_f at 600 K (eV) |
|---|---|---|---|---|---|
| Fermi level (eV) | 2.66 | 2.66 | 2.66 | 2.66 |  |
| Sb-on-Ga antisite at 0 (cm⁻³) | 9.6×10¹⁵ | 2.2×10¹⁷ | 1.4×10¹⁸ | 4.9×10¹⁸ | 0.48 |
| F interstitial at −1 (cm⁻³) | 1.5×10¹⁵ | 5.4×10¹⁶ | 4.6×10¹⁷ | 1.9×10¹⁸ | 0.56 |
| F vacancy at +1 (cm⁻³) | 1.5×10¹⁵ | 5.4×10¹⁶ | 4.6×10¹⁷ | 1.9×10¹⁸ | 0.56 |
| Ga-on-Sb antisite at 0 (cm⁻³) | 3.6×10⁷ | 1.0×10¹¹ | 1.2×10¹³ | 3.0×10¹⁴ | 1.24 |
| Sb-on-Ga antisite at +2 (cm⁻³) | 1.7×10³ | 6.0×10⁷ | 3.2×10¹⁰ | 2.1×10¹² | 1.62 |
| F interstitial at 0 (cm⁻³) | under 1 | 9.5×10⁴ | 1.8×10⁸ | 2.8×10¹⁰ | 1.95 |
| F vacancy at 0 (cm⁻³) | under 1 | 3.5×10³ | 1.3×10⁷ | 3.2×10⁹ | 2.12 |
| Sb vacancy at −1 (cm⁻³) | under 1 | 1.8×10³ | 7.8×10⁶ | 2.0×10⁹ | 2.16 |
| Sb vacancy at −3 (cm⁻³) | under 1 | 1.2×10³ | 5.6×10⁶ | 1.5×10⁹ | 2.18 |
| F interstitial at +1 (cm⁻³) | under 1 | 5.3×10⁰ | 7.3×10⁴ | 4.1×10⁷ | 2.46 |
| Free holes (cm⁻³) | under 1 | under 1 | 2.6×10³ | 3.3×10⁶ |  |
| Free electrons (cm⁻³) | under 1 | under 1 | under 1 | 9.6×10¹ |  |
| Fermi level after cooling to 300 K (eV) | 2.47 | 2.37 | 2.32 | 2.28 |  |
| Free holes after cooling (cm⁻³) | under 1 | under 1 | under 1 | under 1 |  |
| Free electrons after cooling (cm⁻³) | under 1 | under 1 | under 1 | under 1 |  |
| Self-trapped holes (cm⁻³) | 2.2×10⁰ | 6.1×10⁵ | 1.1×10⁹ | 1.7×10¹¹ |  |
| Self-trapped holes after cooling (cm⁻³) | under 1 | under 1 | under 1 | under 1 |  |
| Self-trapped electrons (cm⁻³) | under 1 | 2.8×10⁰ | 5.9×10⁴ | 4.6×10⁷ |  |
| Self-trapped electrons after cooling (cm⁻³) | under 1 | under 1 | under 1 | under 1 |  |

For example, the Sb-on-Ga antisite at 0 has 2.5×10²¹ sites per cm³, and at 600 K it costs 0.484 eV, where kT is 0.0517 eV. That gives 2.2×10¹⁷ cm⁻³.

The neutrality was solved again 300 times, with each formation and trapping energy drawn independently from its error bar. The middle 68% of those put the Fermi level at 600 K at 2.57 to 2.74 eV and the Sb-on-Ga antisite at 0 at 1.8×10¹⁷ to 2.6×10¹⁷ cm⁻³, and after cooling gave under 1 free holes and under 1 free electrons per cm³.

#### F-poor

|  | 450 K | 600 K | 750 K | 900 K | E_f at 600 K (eV) |
|---|---|---|---|---|---|
| Fermi level (eV) | 3.44 | 3.44 | 3.44 | 3.44 |  |
| Sb-on-Ga antisite at 0 (cm⁻³) | 9.6×10¹⁵ | 2.2×10¹⁷ | 1.4×10¹⁸ | 4.9×10¹⁸ | 0.48 |
| F vacancy at +1 (cm⁻³) | 1.5×10¹⁵ | 5.4×10¹⁶ | 4.6×10¹⁷ | 1.9×10¹⁸ | 0.56 |
| F interstitial at −1 (cm⁻³) | 1.5×10¹⁵ | 5.4×10¹⁶ | 4.6×10¹⁷ | 1.9×10¹⁸ | 0.56 |
| Ga-on-Sb antisite at 0 (cm⁻³) | 3.6×10⁷ | 1.0×10¹¹ | 1.2×10¹³ | 3.0×10¹⁴ | 1.24 |
| F vacancy at 0 (cm⁻³) | 2.5×10⁶ | 1.4×10¹⁰ | 2.5×10¹² | 8.0×10¹³ | 1.34 |
| F vacancy at −1 (cm⁻³) | 2.8×10³ | 8.5×10⁷ | 4.2×10¹⁰ | 2.6×10¹² | 1.60 |
| Sb-on-Ga antisite at −1 (cm⁻³) | under 1 | 1.2×10⁴ | 3.5×10⁷ | 7.0×10⁹ | 2.06 |
| Sb vacancy at −3 (cm⁻³) | under 1 | 1.2×10³ | 5.6×10⁶ | 1.5×10⁹ | 2.18 |
| Sb interstitial at +1 (cm⁻³) | under 1 | 4.1×10¹ | 3.7×10⁵ | 1.6×10⁸ | 2.36 |
| Ga interstitial at +1 (cm⁻³) | under 1 | 1.8×10⁰ | 3.1×10⁴ | 2.0×10⁷ | 2.52 |
| F interstitial at 0 (cm⁻³) | under 1 | under 1 | 9.6×10² | 1.1×10⁶ | 2.74 |
| Free holes (cm⁻³) | under 1 | under 1 | under 1 | 1.3×10² |  |
| Free electrons (cm⁻³) | under 1 | under 1 | 3.1×10³ | 2.4×10⁶ |  |
| Fermi level after cooling to 300 K (eV) | 3.69 | 3.76 | 3.80 | 3.83 |  |
| Free holes after cooling (cm⁻³) | under 1 | under 1 | under 1 | under 1 |  |
| Free electrons after cooling (cm⁻³) | under 1 | under 1 | under 1 | under 1 |  |
| Self-trapped holes (cm⁻³) | under 1 | under 1 | 5.8×10³ | 6.6×10⁶ |  |
| Self-trapped holes after cooling (cm⁻³) | under 1 | under 1 | under 1 | under 1 |  |
| Self-trapped electrons (cm⁻³) | 1.1×10² | 1.1×10⁷ | 1.1×10¹⁰ | 1.2×10¹² |  |
| Self-trapped electrons after cooling (cm⁻³) | under 1 | under 1 | under 1 | under 1 |  |

For example, the Sb-on-Ga antisite at 0 has 2.5×10²¹ sites per cm³, and at 600 K it costs 0.484 eV, where kT is 0.0517 eV. That gives 2.2×10¹⁷ cm⁻³.

The neutrality was solved again 300 times, with each formation and trapping energy drawn independently from its error bar. The middle 68% of those put the Fermi level at 600 K at 3.35 to 3.53 eV and the Sb-on-Ga antisite at 0 at 1.8×10¹⁷ to 2.6×10¹⁷ cm⁻³, and after cooling gave under 1 free holes and under 1 free electrons per cm³.

In cooling, each kind of defect keeps the number that it had when hot, and only its charge changes.

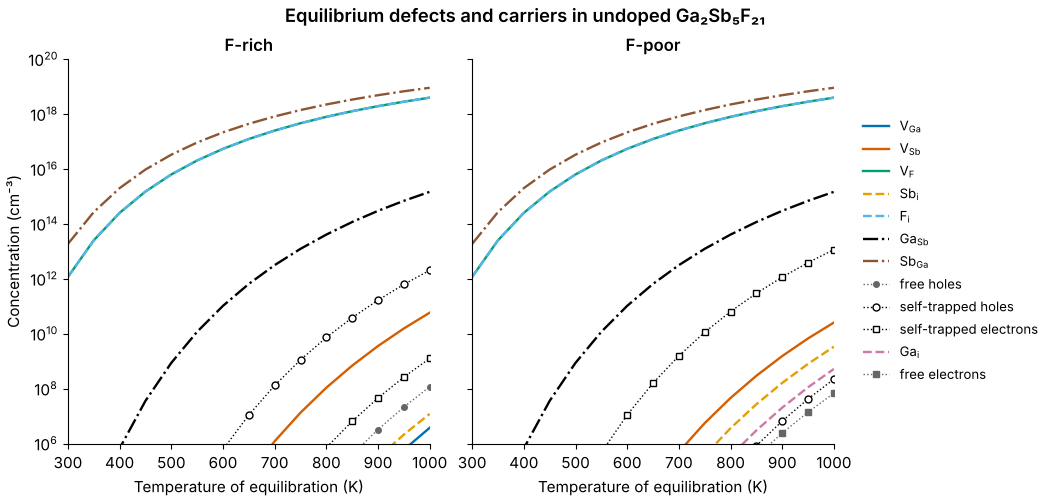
The concentrations of defects, summed over their charge states, and of carriers, if the crystal reaches equilibrium at each temperature. The formation energies and chemical potentials are those at 0 K. Two defects that compensate each other have nearly the same curve, so one can hide the other. What stays below the axis is left out.

#### With the masses of the whole bands

The calculation of the carriers' transport fitted the whole of its own r²SCAN bands, and gave density-of-states masses at 300 K of 6.83 for holes and 1.33 for electrons. Such masses change with the temperature, but held at those values they make 2(2πmkT/h²)^(3/2) at 600 K 1.3×10²¹ and 1.1×10²⁰ cm⁻³. Solving the neutrality again with them shows how much the masses matter.

| Condition | Fermi level at 600 K (eV) | Free holes (cm⁻³) | Free electrons (cm⁻³) | Holes after cooling (cm⁻³) | Electrons after cooling (cm⁻³) |
|---|---|---|---|---|---|
| F-rich | 2.66 | under 1 | under 1 | under 1 | under 1 |
| F-poor | 3.44 | under 1 | under 1 | under 1 | under 1 |

Everything else here keeps the masses at the edges.

### Limits on doping

Doping moves the Fermi level towards a band, which makes the defects of opposite sign cheaper, and it stops where one of them costs nothing. Each limit is taken at the point of the chemical potentials' region that favours it most, which a linear programme finds, and which can lie between corners. For p-type doping that is Δμ = −3.90 eV for Ga, −2.33 eV for Sb and −2.51 eV for F. For n-type doping that is Δμ = −1.54 eV for Ga, 0.03 eV for Sb and −3.30 eV for F. Even under the best conditions for p-type doping, the F vacancy at +1 costs nothing once the Fermi level falls to 2.10 eV, which is 2.10 eV short of the valence band. Even under the best conditions for n-type doping, the F interstitial at −1 costs nothing once the Fermi level rises to 4.00 eV, which is 1.92 eV short of the conduction band. This says nothing of whether a suitable dopant exists.

### Limits

The supercell has 84 atoms. In 140 atoms the energy changed by +0.07 eV for the Sb-on-Ga antisite at 0, −0.03 eV for the F interstitial at −1 and −0.03 eV for the F vacancy at +1. Each kind was calculated on one site, from one start for each charge, except for the few that were started again, where the lowest corrected formation energy counts. Clusters and impurities are left out, so the commonest defect is only that among defects of single atoms. In 2 of the states that count the energy had nearly stopped falling, but a force of over 0.1 eV/Å was left. The error bars cover the k-points, the charge correction and the unfinished relaxation, and leave out the cell's size, the functional and any lower minimum that no start found. The two functionals put the valence and conduction edges 0.61 and 0.34 eV apart. A level's distance from an edge depends on the functional by at least that much, and by more for any that gives a wider gap than HSE06. A level outside the semilocal gap is in the gap only by that shift, and may really be shallow. Charges beyond those listed weren't tried. Semilocal DFT tends to bind holes too weakly.

## Dopants and hydrogen in polymorph S2 of Ga₂Sb₅F₂₁

### The set-up

A dopant is useful if it takes a site as an ion of another charge, and leaves its spare electron or hole in a band. For each of the crystal's ions, the ion of one charge more or less that is nearest to it in tabulated radius, from a list of common dopants, was tried where one was near enough. Hydrogen, which gets into most crystals, was put between the sites.

The supercell of 84 atoms, the settings of VASP's r²SCAN+rVV10, the formation energy and the crystal's chemical potentials are those of the native point defects. There the perfect cell's energy was −845.8696 eV, and HSE06's band edges gave E_v = −0.022 eV and a gap of 5.91 eV.

### The dopants' chemical potentials

Each dopant is as rich as it can be without forming its pure element, or one of a few of its binaries with the crystal's elements. Unlike the crystal's own competing phases, these keep their calculated energies. Its other compounds weren't calculated, and any that form first would raise its formation energy, so these values favour dissolving it. The transition levels don't depend on that. A substitute was tried ionised and neutral, and with one more carrier if the neutral one kept its first, since two carriers together can be cheaper than one.

VASP's last line for each pure dopant is this, with the cell that it's for.

```
Ti3     1 F= -.38146896E+02 E0= -.38141711E+02  d E =-.103708E-01
Zn2     1 F= -.17124987E+02 E0= -.17124525E+02  d E =-.922904E-03
Zr2     1 F= -.45071006E+02 E0= -.45065775E+02  d E =-.104626E-01
O2      1 F= -.11352063E+02 E0= -.11352063E+02  d E =-.307837E-23  mag=     2.0000
Mg2     1 F= -.80578699E+01 E0= -.80561266E+01  d E =-.348668E-02
H2      1 F= -.68199768E+01 E0= -.68199768E+01  d E =-.303716E-40
```

So for each atom they have −12.7139 eV for Ti, −8.5623 eV for Zn, −22.5329 eV for Zr, −5.6760 eV for O, −4.0281 eV for Mg and −3.4100 eV for H.

For the binaries it printed these.

```
F8Ti2       1 F= -.83957070E+02 E0= -.83957070E+02  d E =-.260260E-13
Ti1F3       1 F= -.35606036E+02 E0= -.35599141E+02  d E =-.137911E-01  mag=     1.0000
Zn2F4       1 F= -.44007214E+02 E0= -.44007214E+02  d E =-.699094E-46
Zr4F16      1 F= -.21690929E+03 E0= -.21690929E+03  d E =-.135928E-27
Ga4O6       1 F= -.99992751E+02 E0= -.99992751E+02  d E =-.271816E-30
Sb8O12      1 F= -.30294354E+03 E0= -.30294354E+03  d E =-.785006E-23
Sb4O8       1 F= -.16741259E+03 E0= -.16741259E+03  d E =-.608256E-11
Sb4O10      1 F= -.18090775E+03 E0= -.18090775E+03  d E =-.134227E-32
Mg2F4       1 F= -.42684270E+02 E0= -.42684270E+02  d E =-.179297E-44
F2H2        1 F= -.19069991E+02 E0= -.19069991E+02  d E =-.144227E-22
```

A binary D_m X_n with a formation energy ΔH from the pure elements allows at most Δμ(D) = (ΔH − n Δμ(X))/m.

| Binary | ΔH (eV for its formula) | Most Δμ of the dopant, F-rich (eV) | Most Δμ of the dopant, F-poor (eV) |
|---|---|---|---|
| TiF₄ | −17.84 | −7.80 | −4.65 |
| TiF₃ | −14.32 | −6.78 | −4.43 |
| ZnF₂ | −7.73 | −2.71 | −1.13 |
| ZrF₄ | −20.27 | −10.23 | −7.08 |
| Ga₂O₃ | −10.90 | −1.04 | −2.61 |
| Sb₂O₃ | −7.62 | −0.99 | −2.56 |
| SbO₂ | −4.96 | −1.31 | −2.49 |
| Sb₂O₅ | −10.99 | −1.27 | −2.21 |
| MgF₂ | −11.60 | −6.58 | −5.01 |
| HF | −3.27 | −0.76 | 0.03 |

The lowest limit counts, and the pure element's is 0.

| Dopant | Δμ, F-rich (eV) | Δμ, F-poor (eV) |
|---|---|---|
| Ti | −7.80, by TiF₄ | −4.65, by TiF₄ |
| Zn | −2.71, by ZnF₂ | −1.13, by ZnF₂ |
| Zr | −10.23, by ZrF₄ | −7.08, by ZrF₄ |
| O | −1.31, by SbO₂ | −2.61, by Ga₂O₃ |
| Mg | −6.58, by MgF₂ | −5.01, by MgF₂ |
| H | −0.76, by HF | 0.00, by H |

### Choosing each dopant's site

Each was first relaxed on every distinct site, neutral, in the potential PET-MAD, which returned these energies in eV. A star marks a relaxation that hadn't ended. An element's distinct sites are numbered, and so are the voids between the atoms, the widest first.

| Dopant | Sites |
|---|---|
| Ti-on-Ga substitute | Ga1 −447.119; Ga2 −447.048 |
| Zn-on-Sb substitute | Sb1 −435.788; Sb2 −435.679; Sb3 −435.739; Sb4 −435.537; Sb5 −435.759 |
| Zr-on-Sb substitute | Sb1 −449.710; Sb2 −448.775*; Sb3 −449.087*; Sb4 −449.428; Sb5 −449.338 |
| O-on-F substitute | F1 −440.497; F2 −440.369; F3 −440.495; F4 −440.529; F5 −440.838; F6 −440.083; F7 −440.701; F8 −440.424; F9 −439.909; F10 −440.636; F11 −440.636; F12 −440.728; F13 −439.990; F14 −440.747; F15 −440.585; F16 −440.517; F17 −440.297; F18 −440.663; F19 −440.220; F20 −440.463; F21 −440.174 |
| Mg-on-Ga substitute | Ga1 −440.070; Ga2 −440.012 |
| H interstitial | void 1 −441.456; void 2 −441.644; void 3 −441.606; void 4 −441.217; void 5 −442.937*; void 6 −441.479; void 7 −441.182; void 8 −441.592 |

Together these 43 relaxations took 2 min of wall time on 60 CPU cores.

### The dopants, one by one

Each cell's orbitals, correction and error bar are found as for the native defects.

#### The Ti-on-Ga substitute, on site Ga1

##### Charge +1

VASP printed this energy after each step of the relaxation, in eV, and then these last iterations.

```
   1 F= -.85334044E+03 E0= -.85334044E+03  d E =-.685251E-14
   1 F= -.85339227E+03 E0= -.85339227E+03  d E =-.853392E+03
   2 F= -.85389140E+03 E0= -.85389140E+03  d E =-.853891E+03
   3 F= -.85391385E+03 E0= -.85391385E+03  d E =-.853914E+03
   4 F= -.85395767E+03 E0= -.85395767E+03  d E =-.853958E+03
   5 F= -.85396315E+03 E0= -.85396315E+03  d E =-.853963E+03
   6 F= -.85396945E+03 E0= -.85396945E+03  d E =-.853969E+03
   7 F= -.85397147E+03 E0= -.85397147E+03  d E =-.853971E+03
   8 F= -.85397278E+03 E0= -.85397278E+03  d E =-.853973E+03
   1 F= -.85397329E+03 E0= -.85397329E+03  d E =-.104841E-12

       N       E                     dE             d eps       ncg     rms          rms(c)
...
DAV:   2    -0.854009099219E+03    0.48807E-01   -0.26378E-01   636   0.150E+00    0.103E+00
DAV:   3    -0.853980751263E+03    0.28348E-01   -0.33121E-02   632   0.794E-01    0.474E-01
DAV:   4    -0.853972797456E+03    0.79538E-02   -0.47194E-02   680   0.797E-01    0.145E-01
DAV:   5    -0.853973699314E+03   -0.90186E-03   -0.12750E-02   808   0.300E-01    0.166E-01
DAV:   6    -0.853973380772E+03    0.31854E-03   -0.22871E-03   632   0.158E-01    0.809E-02
DAV:   7    -0.853973285193E+03    0.95579E-04   -0.43730E-04   372   0.817E-02
   1 F= -.85397329E+03 E0= -.85397329E+03  d E =-.104841E-12

  free  energy   TOTEN  =      -853.97328519 eV
  energy  without entropy=     -853.97328519  energy(sigma->0) =     -853.97328519
```

At this charge every ion could keep its nominal one. It started from the perfect crystal's positions, slightly shaken. In 10 steps F fell by 0.63 eV, E0 ended at −853.9733 eV, and the largest force ended at 0.027 eV/Å. Its electrons are even in number, and this run had no unpaired spins. The relaxation and the second sampling of k took 11 min of wall time on 16 CPU cores.

Its atoms are F 1 to 63, Ti 64, Ga 65 to 69 and Sb 70 to 84. These are the relaxed atoms nearest to the defect, and any others that moved far.

| Atom | From the defect (Å) | Offset x, y, z (Å) | Moved (Å) |
|---|---|---|---|
| Ti64 (the defect's) | 0.00 | 0.00 0.00 0.00 | 0.04 |
| F16 | 1.81 | 1.05 −0.05 −1.48 | 0.13 |
| F3 | 1.85 | 0.84 −1.46 0.76 | 0.08 |
| F8 | 1.86 | −1.37 −1.12 −0.56 | 0.08 |
| F21 | 1.90 | 1.19 1.22 0.84 | 0.02 |
| F10 | 1.94 | −0.98 1.42 −0.90 | 0.04 |
| F19 | 1.95 | −1.12 0.28 1.57 | 0.06 |
| F5 | 3.38 | −1.08 −0.72 −3.12 | 0.06 |
| F15 | 3.47 | 1.38 0.04 3.18 | 0.02 |
| F9 | 3.49 | −0.18 −2.95 −1.85 | 0.06 |
| F29 | 3.59 | 3.35 −1.14 −0.65 | 0.05 |
| F17 | 3.62 | 1.64 2.95 −1.31 | 0.09 |
| F20 | 3.65 | −1.54 2.95 1.50 | 0.02 |
| Ga65 | 3.65 | 2.40 1.43 2.36 | 0.04 |

VASP's levels round the last filled one were these, in eV.

```
 k-point     1 :       0.2300   -0.2300   -0.2500
  band No.  band energies     occupation
    290       0.2430      2.00000
    291       0.2593      2.00000
    292       0.3473      2.00000
    293       0.4411      2.00000
    294       0.5100      2.00000
    295       0.5565      2.00000
    296       3.4171      0.00000
    297       3.5289      0.00000
    298       3.5423      0.00000
    299       5.3818      0.00000
    300       5.6057      0.00000
    301       5.8406      0.00000
```

The mean potential at the atoms differs from the perfect cell's so that +0.026 eV is added to each, and the perfect cell's highest filled level, 0.519 eV, is taken away. The shares are from VASP's projections on the atoms.

| Band | Level (eV) | Filling | Atoms spanned | Largest shares |
|---|---|---|---|---|
| 295 | 0.06 | 1.00 | 21 | Sb80 15%, Sb72 7%, Sb77 6% |
| 296 | 2.92 | 0.00 | 1.3 | Ti64 88%, F3 3% |
| 297 | 3.04 | 0.00 | 1.3 | Ti64 88%, F16 4%, F3 3% |
| 298 | 3.05 | 0.00 | 1.3 | Ti64 87%, F16 5%, F8 3% |
| 299 | 4.89 | 0.00 | 2.5 | Ti64 62%, Sb76 6%, Sb83 5% |

VASP's potentials at the atoms were these, in eV.

```
       1 -81.2698       2 -81.1326       3 -82.1673       4 -81.3877       5 -81.7695
       6 -80.9859       7 -81.7334       8 -82.2313       9 -80.9410      10 -82.2412
      11 -81.2688      12 -81.7093      13 -81.0244      14 -81.9275      15 -81.7388
      16 -82.0377      17 -81.2019      18 -81.5696      19 -82.1667      20 -81.5474
      21 -82.3683      22 -81.2480      23 -81.2799      24 -81.5082      25 -81.4385
      26 -81.7662      27 -81.0751      28 -81.5127      29 -81.6031      30 -80.9930
      31 -81.8840      32 -81.6563      33 -81.6307      34 -80.9625      35 -81.7529
      36 -81.8504      37 -80.7509      38 -81.2158      39 -81.4940      40 -81.6775
      41 -81.5614      42 -81.7389      43 -81.3302      44 -81.1420      45 -81.5166
      46 -81.4155      47 -81.7824      48 -81.0393      49 -81.7790      50 -81.6211
      51 -80.9312      52 -81.9215      53 -81.2409      54 -81.9095      55 -81.0990
      56 -81.6571      57 -81.7699      58 -80.7100      59 -81.1693      60 -81.6630
      61 -81.6404      62 -82.0769      63 -81.7412      64 -62.0746      65 -72.2682
      66 -72.2110      67 -72.2367      68 -72.1923      69 -72.2310      70 -96.2279
      71 -96.1691      72 -96.0818      73 -96.3242      74 -96.2969      75 -96.1117
      76 -96.4235      77 -96.0371      78 -96.1996      79 -96.2908      80 -96.0940
      81 -96.1890      82 -96.1227      83 -96.2672      84 -96.3412
```

The point-charge model gives +0.188 eV for the images. Beyond 5.23 Å the 41 far atoms' potentials differ from the model's by +0.059 V, with a scatter of 0.120 V. So E_corr = 0.188 − (+1)(0.059) = +0.130 eV.

E_defect − E_perfect = −853.9733 − (−845.8696) = −8.104 eV.

With the second sampling of k the same atoms gave this.

```
   1 F= -.85392996E+03 E0= -.85392996E+03  d E =-.866212E-32
```

There the difference is −853.9300 − (−845.8273) = −8.103 eV. The error bar is √(0.001² + 0.120² + 0.000²), which is rounded to 0.12 eV.

Against the pure elements, with E_F = 0, E_f = −8.104 + (0.130) + (−11.032) − (−12.714) + (+1)(−0.022) = −6.31 ± 0.12 eV. It becomes −6.31 + (−3.90) − (−7.80) = −2.42 eV when F-rich and −6.31 + (−1.54) − (−4.65) = −3.20 eV when F-poor.

##### Charge 0

VASP printed this energy after each step of the relaxation, in eV, and then these last iterations.

```
   1 F= -.85009033E+03 E0= -.85009033E+03  d E =-.695676E-11  mag=     1.0000
   1 F= -.85028531E+03 E0= -.85028531E+03  d E =-.850285E+03  mag=     1.0000
   2 F= -.85045641E+03 E0= -.85045641E+03  d E =-.850456E+03  mag=     1.0000
   3 F= -.85047288E+03 E0= -.85047288E+03  d E =-.850473E+03  mag=     1.0000
   4 F= -.85048198E+03 E0= -.85048198E+03  d E =-.850482E+03  mag=     1.0000
   5 F= -.85048401E+03 E0= -.85048401E+03  d E =-.850484E+03  mag=     1.0000
   6 F= -.85048608E+03 E0= -.85048608E+03  d E =-.850486E+03  mag=     1.0000
   7 F= -.85048680E+03 E0= -.85048680E+03  d E =-.850487E+03  mag=     1.0000
   8 F= -.85048803E+03 E0= -.85048803E+03  d E =-.850488E+03  mag=     1.0000
   9 F= -.85048813E+03 E0= -.85048813E+03  d E =-.850488E+03  mag=     1.0000
   1 F= -.85048882E+03 E0= -.85048882E+03  d E =-.110938E-44  mag=     1.0000

       N       E                     dE             d eps       ncg     rms          rms(c)
DAV:   1    -0.850488821560E+03   -0.85049E+03   -0.11198E-04   840   0.191E-02    0.207E-02
DAV:   2    -0.850488820744E+03    0.81591E-06   -0.69295E-06   720   0.803E-03    0.207E-02
DAV:   3    -0.850488820709E+03    0.34597E-07   -0.17518E-06   720   0.381E-03    0.207E-02
DAV:   4    -0.850488819604E+03    0.11050E-05   -0.96142E-07   720   0.279E-03
   1 F= -.85048882E+03 E0= -.85048882E+03  d E =-.110938E-44  mag=     1.0000

  free  energy   TOTEN  =      -850.48881960 eV
  energy  without entropy=     -850.48881960  energy(sigma->0) =     -850.48881960
```

It has 1 electron more than the nominal charges would give. It started from PET-MAD's structure, with the bonds round one or two ions bent to hold the extra charge, slightly shaken. In 11 steps F fell by 0.40 eV, E0 ended at −850.4888 eV, and the largest force ended at 0.039 eV/Å. The cell's moment is 1.00 μB. The relaxation and the second sampling of k took 15 min of wall time on 60 CPU cores.

Its atoms are F 1 to 63, Ti 64, Ga 65 to 69 and Sb 70 to 84. These are the relaxed atoms nearest to the defect, and any others that moved far or hold much spin, with the moments that VASP found in their spheres.

| Atom | From the defect (Å) | Offset x, y, z (Å) | Moved (Å) | Moment (μB) |
|---|---|---|---|---|
| Ti64 (the defect's) | 0.00 | 0.00 0.00 0.00 | 0.03 | 0.92 |
| F16 | 1.87 | 1.16 0.04 −1.47 | 0.05 | −0.01 |
| F8 | 1.97 | −1.46 −1.18 −0.58 | 0.11 | 0.00 |
| F21 | 2.00 | 1.23 1.30 0.89 | 0.08 | 0.01 |
| F19 | 2.00 | −1.18 0.24 1.60 | 0.05 | −0.01 |
| F3 | 2.01 | 0.89 −1.60 0.83 | 0.10 | 0.01 |
| F10 | 2.04 | −1.04 1.50 −0.91 | 0.08 | 0.01 |
| F5 | 3.37 | −1.09 −0.71 −3.10 | 0.04 | 0.00 |
| F15 | 3.48 | 1.33 0.06 3.22 | 0.01 | 0.00 |
| F9 | 3.48 | −0.18 −2.96 −1.83 | 0.03 | 0.00 |
| F29 | 3.59 | 3.35 −1.15 −0.60 | 0.02 | 0.00 |
| F17 | 3.63 | 1.62 2.99 −1.28 | 0.07 | 0.00 |
| Ga65 | 3.64 | 2.36 1.45 2.37 | 0.03 | 0.00 |
| F20 | 3.67 | −1.58 2.95 1.53 | 0.03 | 0.00 |

VASP's levels round the last filled one were these, in eV.

```
 spin component 1
 k-point     1 :       0.2300   -0.2300   -0.2500
  band No.  band energies     occupation
    291       0.2700      1.00000
    292       0.3438      1.00000
    293       0.4283      1.00000
    294       0.4806      1.00000
    295       0.5345      1.00000
    296       3.7901      1.00000
    297       4.8532      0.00000
    298       4.9204      0.00000
    299       5.7846      0.00000
    300       5.8554      0.00000
    301       5.9123      0.00000
    302       5.9683      0.00000
 spin component 2
 k-point     1 :       0.2300   -0.2300   -0.2500
  band No.  band energies     occupation
    290       0.2390      1.00000
    291       0.2742      1.00000
    292       0.3451      1.00000
    293       0.4287      1.00000
    294       0.4812      1.00000
    295       0.5354      1.00000
    296       5.4914      0.00000
    297       5.5637      0.00000
    298       5.8042      0.00000
    299       5.8648      0.00000
    300       5.9168      0.00000
    301       5.9700      0.00000
```

The mean potential at the atoms differs from the perfect cell's so that −0.008 eV is added to each, and the perfect cell's highest filled level, 0.519 eV, is taken away. The shares are from VASP's projections on the atoms.

| Spin | Band | Level (eV) | Filling | Atoms spanned | Largest shares |
|---|---|---|---|---|---|
| up | 296 | 3.26 | 1.00 | 1.2 | Ti64 92% |
| up | 297 | 4.33 | 0.00 | 1.2 | Ti64 91%, F16 3% |
| up | 298 | 4.39 | 0.00 | 1.2 | Ti64 90%, F16 3% |
| down | 295 | 0.01 | 1.00 | 23.9 | Sb70 10%, Sb80 10%, Sb77 7% |
| down | 296 | 4.96 | 0.00 | 1.3 | Ti64 87% |
| down | 297 | 5.04 | 0.00 | 1.2 | Ti64 90%, F16 3% |

E_defect − E_perfect = −850.4888 − (−845.8696) = −4.619 eV.

With the second sampling of k the same atoms gave this.

```
   1 F= -.85044539E+03 E0= -.85044539E+03  d E =-.176343E-13  mag=     1.0000
```

There the difference is −850.4454 − (−845.8273) = −4.618 eV. The error bar is √(0.001² + 0.001²), which is rounded to 0.01 eV.

Against the pure elements, with E_F = 0, E_f = −4.619 + (−11.032) − (−12.714) = −2.94 ± 0.01 eV. It becomes −2.94 + (−3.90) − (−7.80) = 0.96 eV when F-rich and −2.94 + (−1.54) − (−4.65) = 0.18 eV when F-poor.

##### Charge −1, with two parallel spins

VASP printed this energy after each step of the relaxation, in eV, and then these last iterations.

```
   1 F= -.84496992E+03 E0= -.84496991E+03  d E =-.343304E-04  mag=     2.0000
   1 F= -.84517792E+03 E0= -.84517792E+03  d E =-.845178E+03  mag=     2.0000
   2 F= -.84525653E+03 E0= -.84525653E+03  d E =-.845257E+03  mag=     2.0000
   3 F= -.84529128E+03 E0= -.84529128E+03  d E =-.845291E+03  mag=     2.0000
   4 F= -.84531475E+03 E0= -.84531475E+03  d E =-.845315E+03  mag=     2.0000
   5 F= -.84532648E+03 E0= -.84532648E+03  d E =-.845326E+03  mag=     2.0000
   6 F= -.84532863E+03 E0= -.84532863E+03  d E =-.845329E+03  mag=     2.0000
   7 F= -.84533154E+03 E0= -.84533154E+03  d E =-.845332E+03  mag=     2.0000
   8 F= -.84533236E+03 E0= -.84533236E+03  d E =-.845332E+03  mag=     2.0000
   9 F= -.84533325E+03 E0= -.84533325E+03  d E =-.845333E+03  mag=     2.0000
  10 F= -.84533439E+03 E0= -.84533439E+03  d E =-.845334E+03  mag=     2.0000
  11 F= -.84533403E+03 E0= -.84533403E+03  d E =-.845334E+03  mag=     2.0000
  12 F= -.84533426E+03 E0= -.84533426E+03  d E =-.845334E+03  mag=     2.0000
  13 F= -.84533470E+03 E0= -.84533470E+03  d E =-.845335E+03  mag=     2.0000
  14 F= -.84533410E+03 E0= -.84533410E+03  d E =-.845334E+03  mag=     2.0000
   1 F= -.84533566E+03 E0= -.84533566E+03  d E =-.248638E-18  mag=     2.0000

       N       E                     dE             d eps       ncg     rms          rms(c)
DAV:   1    -0.845335683534E+03   -0.84534E+03   -0.57723E-04   870   0.366E-02    0.635E-02
DAV:   2    -0.845335671803E+03    0.11731E-04   -0.48212E-05   765   0.177E-02    0.457E-02
DAV:   3    -0.845335664322E+03    0.74810E-05   -0.66908E-05   750   0.150E-02    0.308E-02
DAV:   4    -0.845335664957E+03   -0.63494E-06   -0.73009E-06   705   0.699E-03
   1 F= -.84533566E+03 E0= -.84533566E+03  d E =-.248638E-18  mag=     2.0000

  free  energy   TOTEN  =      -845.33566496 eV
  energy  without entropy=     -845.33566496  energy(sigma->0) =     -845.33566496
```

It has 2 electrons more than the nominal charges would give. It started from the neutral state's atoms. In 16 steps F fell by 0.37 eV, E0 ended at −845.3357 eV, and the largest force ended at 0.045 eV/Å. The cell's moment was held at 2.00 μB. The relaxation and the second sampling of k took 66 min of wall time on 60 CPU cores.

Its atoms are F 1 to 63, Ti 64, Ga 65 to 69 and Sb 70 to 84. These are the relaxed atoms nearest to the defect, and any others that moved far or hold much spin, with the moments that VASP found in their spheres.

| Atom | From the defect (Å) | Offset x, y, z (Å) | Moved (Å) | Moment (μB) |
|---|---|---|---|---|
| Ti64 (the defect's) | 0.00 | 0.00 0.00 0.00 | 0.06 | 1.62 |
| F21 | 2.05 | 1.23 1.38 0.88 | 0.22 | 0.00 |
| F8 | 2.06 | −1.52 −1.24 −0.63 | 0.12 | 0.00 |
| F16 | 2.08 | 1.30 0.17 −1.61 | 0.33 | 0.00 |
| F10 | 2.10 | −1.07 1.51 −0.99 | 0.16 | 0.00 |
| F19 | 2.11 | −1.23 0.19 1.71 | 0.16 | 0.00 |
| F3 | 2.12 | 0.92 −1.74 0.78 | 0.22 | 0.00 |
| F15 | 3.43 | 1.26 0.04 3.18 | 0.05 | 0.00 |
| F5 | 3.43 | −1.13 −0.76 −3.15 | 0.01 | 0.00 |
| F9 | 3.55 | −0.22 −3.01 −1.87 | 0.02 | 0.00 |
| F29 | 3.57 | 3.31 −1.20 −0.56 | 0.07 | 0.00 |
| F17 | 3.60 | 1.58 2.95 −1.33 | 0.10 | 0.00 |
| Ga65 | 3.61 | 2.30 1.45 2.37 | 0.08 | 0.01 |
| F20 | 3.68 | −1.65 2.91 1.53 | 0.05 | 0.00 |

VASP's levels round the last filled one were these, in eV.

```
 spin component 1
 k-point     1 :       0.2300   -0.2300   -0.2500
  band No.  band energies     occupation
    292       0.3765      1.00000
    293       0.4264      1.00000
    294       0.4866      1.00000
    295       0.6530      1.00000
    296       5.4269      1.00000
    297       5.5285      1.00000
    298       5.7840      0.00000
    299       5.8357      0.00000
    300       5.8840      0.00000
    301       5.9534      0.00000
    302       6.1255      0.00000
    303       6.1992      0.00000
 spin component 2
 k-point     1 :       0.2300   -0.2300   -0.2500
  band No.  band energies     occupation
    290       0.2958      1.00000
    291       0.3073      1.00000
    292       0.3830      1.00000
    293       0.4322      1.00000
    294       0.4930      1.00000
    295       0.6731      1.00000
    296       5.7840      0.00000
    297       5.8424      0.00000
    298       5.8971      0.00000
    299       5.9744      0.00000
    300       6.1346      0.00000
    301       6.2044      0.00000
```

The mean potential at the atoms differs from the perfect cell's so that −0.027 eV is added to each, and the perfect cell's highest filled level, 0.519 eV, is taken away. The shares are from VASP's projections on the atoms.

| Spin | Band | Level (eV) | Filling | Atoms spanned | Largest shares |
|---|---|---|---|---|---|
| up | 295 | 0.11 | 1.00 | 7.9 | Sb73 27%, F32 16%, F16 11% |
| up | 296 | 4.88 | 1.00 | 1.2 | Ti64 91% |
| up | 297 | 4.98 | 1.00 | 1.3 | Ti64 88% |
| up | 298 | 5.24 | 0.00 | 26.5 | Sb78 10%, Ga68 9%, Ti64 7% |
| down | 295 | 0.13 | 1.00 | 7.5 | Sb73 28%, F32 17%, F16 11% |
| down | 296 | 5.24 | 0.00 | 27.7 | Ga68 9%, Sb78 8%, Ga66 7% |

VASP's potentials at the atoms were these, in eV.

```
       1 -81.3624       2 -81.2861       3 -81.2745       4 -81.5328       5 -81.8045
       6 -81.0198       7 -81.5542       8 -81.3098       9 -80.9960      10 -81.5973
      11 -81.2548      12 -81.7806      13 -81.1780      14 -81.6414      15 -81.8641
      16 -80.6256      17 -80.9679      18 -81.6749      19 -81.0879      20 -81.6780
      21 -81.2121      22 -81.3473      23 -81.2314      24 -81.5427      25 -81.4469
      26 -81.9069      27 -81.1670      28 -81.6611      29 -81.7991      30 -81.1071
      31 -81.9035      32 -80.7202      33 -81.7174      34 -81.1292      35 -81.7704
      36 -81.7722      37 -80.8658      38 -81.2342      39 -81.7829      40 -81.6971
      41 -81.7035      42 -81.8563      43 -81.3368      44 -81.3137      45 -81.6741
      46 -81.5577      47 -81.8446      48 -81.1791      49 -81.6460      50 -81.6940
      51 -81.0759      52 -81.9957      53 -81.3301      54 -81.5949      55 -81.0555
      56 -81.7845      57 -81.8975      58 -80.7438      59 -81.0854      60 -81.5750
      61 -81.7241      62 -81.3881      63 -81.7539      64 -56.0248      65 -72.1840
      66 -72.3374      67 -72.2544      68 -72.3203      69 -72.1334      70 -96.0918
      71 -96.4087      72 -96.2260      73 -95.9419      74 -96.3620      75 -96.2906
      76 -96.1449      77 -96.1927      78 -96.2982      79 -96.3261      80 -96.2448
      81 -96.3738      82 -96.1833      83 -96.0468      84 -96.3971
```

The point-charge model gives +0.188 eV for the images. Beyond 5.23 Å the 41 far atoms' potentials differ from the model's by −0.048 V, with a scatter of 0.112 V. So E_corr = 0.188 − (−1)(−0.048) = +0.140 eV.

E_defect − E_perfect = −845.3357 − (−845.8696) = 0.534 eV.

With the second sampling of k the same atoms gave this.

```
   1 F= -.84529912E+03 E0= -.84529912E+03  d E =-.151484E-17  mag=     2.0000
```

There the difference is −845.2991 − (−845.8273) = 0.528 eV. The error bar is √(0.006² + 0.112² + 0.001²), which is rounded to 0.11 eV.

Against the pure elements, with E_F = 0, E_f = 0.534 + (0.140) + (−11.032) − (−12.714) + (−1)(−0.022) = 2.38 ± 0.11 eV. It becomes 2.38 + (−3.90) − (−7.80) = 6.28 eV when F-rich and 2.38 + (−1.54) − (−4.65) = 5.49 eV when F-poor.

##### Charge −1, another start

VASP printed this energy after each step of the relaxation, in eV, and then these last iterations.

```
   1 F= -.84416078E+03 E0= -.84415089E+03  d E =-.197868E-01
   1 F= -.84421225E+03 E0= -.84420296E+03  d E =-.844212E+03
   2 F= -.84422730E+03 E0= -.84421834E+03  d E =-.844227E+03
   3 F= -.84423636E+03 E0= -.84422759E+03  d E =-.844236E+03
   4 F= -.84424781E+03 E0= -.84423945E+03  d E =-.844248E+03
   5 F= -.84426325E+03 E0= -.84425611E+03  d E =-.844263E+03
   6 F= -.84428434E+03 E0= -.84427855E+03  d E =-.844284E+03
   7 F= -.84425132E+03 E0= -.84424945E+03  d E =-.844251E+03
   8 F= -.84432076E+03 E0= -.84431629E+03  d E =-.844321E+03
   9 F= -.84434258E+03 E0= -.84434136E+03  d E =-.844343E+03
  10 F= -.84439067E+03 E0= -.84438921E+03  d E =-.844391E+03
  11 F= -.84447725E+03 E0= -.84447649E+03  d E =-.844477E+03
  12 F= -.84453350E+03 E0= -.84453350E+03  d E =-.844533E+03
  13 F= -.84455465E+03 E0= -.84455465E+03  d E =-.844555E+03
  14 F= -.84457307E+03 E0= -.84457307E+03  d E =-.844573E+03
  15 F= -.84458498E+03 E0= -.84458498E+03  d E =-.844585E+03
  16 F= -.84459169E+03 E0= -.84459169E+03  d E =-.844592E+03
  17 F= -.84459700E+03 E0= -.84459700E+03  d E =-.844597E+03
  18 F= -.84460052E+03 E0= -.84460052E+03  d E =-.844601E+03
  19 F= -.84437048E+03 E0= -.84437047E+03  d E =-.844370E+03
  20 F= -.84460035E+03 E0= -.84460035E+03  d E =-.844600E+03
  21 F= -.84459563E+03 E0= -.84459563E+03  d E =-.844596E+03
  22 F= -.84460161E+03 E0= -.84460161E+03  d E =-.844602E+03
  23 F= -.84459586E+03 E0= -.84459586E+03  d E =-.844596E+03
  24 F= -.84460330E+03 E0= -.84460330E+03  d E =-.844603E+03
   1 F= -.84460365E+03 E0= -.84460365E+03  d E =-.308410E-06

       N       E                     dE             d eps       ncg     rms          rms(c)
DAV:   1    -0.844603630472E+03   -0.84460E+03   -0.13917E-04   352   0.133E-01    0.345E-02
DAV:   2    -0.844603695740E+03   -0.65269E-04   -0.17705E-04   384   0.432E-02    0.132E-01
DAV:   3    -0.844603662251E+03    0.33489E-04   -0.35574E-05   344   0.289E-02    0.131E-02
DAV:   4    -0.844603646303E+03    0.15948E-04   -0.14683E-05   336   0.112E-02
   1 F= -.84460365E+03 E0= -.84460365E+03  d E =-.308410E-06

  free  energy   TOTEN  =      -844.60364630 eV
  energy  without entropy=     -844.60364600  energy(sigma->0) =     -844.60364615
```

It has 2 electrons more than the nominal charges would give. It started from the neutral state's atoms. In 26 steps F fell by 0.44 eV, E0 ended at −844.6037 eV, and the largest force ended at 0.026 eV/Å. Its electrons are even in number, and this run had no unpaired spins. The relaxation and the second sampling of k took 81 min of wall time on 16 CPU cores.

Its atoms are F 1 to 63, Ti 64, Ga 65 to 69 and Sb 70 to 84. These are the relaxed atoms nearest to the defect, and any others that moved far.

| Atom | From the defect (Å) | Offset x, y, z (Å) | Moved (Å) |
|---|---|---|---|
| Ti64 (the defect's) | 0.00 | 0.00 0.00 0.00 | 0.06 |
| F10 | 1.89 | −1.07 1.36 −0.77 | 0.17 |
| F8 | 1.91 | −1.34 −1.24 −0.56 | 0.10 |
| F16 | 1.91 | 1.16 0.05 −1.52 | 0.07 |
| F21 | 1.93 | 1.26 1.18 0.86 | 0.07 |
| F3 | 2.03 | 0.90 −1.63 0.80 | 0.08 |
| F19 | 2.04 | −1.09 0.16 1.72 | 0.19 |
| F5 | 3.41 | −1.05 −0.77 −3.15 | 0.02 |
| F15 | 3.51 | 1.46 −0.03 3.19 | 0.09 |
| F17 | 3.56 | 1.58 2.91 −1.30 | 0.12 |
| F9 | 3.56 | −0.18 −3.02 −1.88 | 0.05 |
| F20 | 3.61 | −1.45 2.87 1.64 | 0.19 |
| Ga65 | 3.65 | 2.42 1.37 2.36 | 0.07 |
| Ga69 | 3.65 | −2.36 1.38 2.41 | 0.10 |
| Sb83 | 3.99 | −2.31 2.20 −2.40 | 0.39 |
| F59 | 4.27 | −2.61 3.31 −0.63 | 0.83 |
| F11 | 4.84 | −1.08 3.88 −2.68 | 0.67 |

VASP's levels round the last filled one were these, in eV.

```
 k-point     1 :       0.2300   -0.2300   -0.2500
  band No.  band energies     occupation
    291       0.3397      2.00000
    292       0.4221      2.00000
    293       0.4634      2.00000
    294       0.5453      2.00000
    295       0.6255      2.00000
    296       4.7300      2.00000
    297       4.8639      0.00000
    298       4.9183      0.00000
    299       5.0916      0.00000
    300       5.7681      0.00000
    301       5.8281      0.00000
    302       5.8659      0.00000
```

The mean potential at the atoms differs from the perfect cell's so that −0.026 eV is added to each, and the perfect cell's highest filled level, 0.519 eV, is taken away. The shares are from VASP's projections on the atoms.

| Band | Level (eV) | Filling | Atoms spanned | Largest shares |
|---|---|---|---|---|
| 296 | 4.19 | 1.00 | 2.7 | Ti64 53%, Sb83 29%, F59 3% |
| 297 | 4.32 | 0.00 | 1.2 | Ti64 90% |
| 298 | 4.37 | 0.00 | 1.3 | Ti64 89% |
| 299 | 4.55 | 0.00 | 1.9 | Ti64 71%, Sb83 13%, F10 5% |

VASP's potentials at the atoms were these, in eV.

```
       1 -81.2687       2 -81.2857       3 -81.5548       4 -81.5243       5 -81.7720
       6 -81.0407       7 -81.7640       8 -81.9211       9 -80.9400      10 -81.6186
      11 -81.1878      12 -81.8365      13 -81.1200      14 -81.8157      15 -81.5943
      16 -81.1298      17 -81.2273      18 -81.6336      19 -81.5734      20 -81.7246
      21 -82.0544      22 -81.2875      23 -81.2807      24 -81.0915      25 -81.3409
      26 -81.8933      27 -81.1544      28 -81.6286      29 -81.6469      30 -81.1674
      31 -81.9269      32 -81.2558      33 -81.6796      34 -81.0735      35 -81.7706
      36 -81.7872      37 -80.8583      38 -81.2231      39 -81.6323      40 -81.7010
      41 -81.6446      42 -81.7761      43 -81.1824      44 -80.8999      45 -81.6456
      46 -81.6239      47 -81.5984      48 -81.1400      49 -81.4874      50 -81.3565
      51 -81.0079      52 -81.9857      53 -81.3287      54 -81.8018      55 -81.1089
      56 -81.6790      57 -81.8852      58 -80.5047      59 -80.7963      60 -81.6745
      61 -81.6596      62 -81.6218      63 -81.8018      64 -59.7299      65 -72.3026
      66 -72.2463      67 -72.2879      68 -72.2149      69 -72.2801      70 -96.2318
      71 -96.3461      72 -96.1727      73 -96.2433      74 -96.4202      75 -96.3073
      76 -96.3206      77 -96.1454      78 -96.2989      79 -96.3438      80 -96.1324
      81 -96.1369      82 -96.0527      83 -95.0934      84 -96.3956
```

The point-charge model gives +0.188 eV for the images. Beyond 5.23 Å the 41 far atoms' potentials differ from the model's by −0.079 V, with a scatter of 0.136 V. So E_corr = 0.188 − (−1)(−0.079) = +0.109 eV.

E_defect − E_perfect = −844.6037 − (−845.8696) = 1.266 eV.

With the second sampling of k the same atoms gave this.

```
   1 F= -.84456156E+03 E0= -.84456156E+03  d E =-.328732E-06
```

There the difference is −844.5616 − (−845.8273) = 1.266 eV. The error bar is √(0.000² + 0.136² + 0.000²), which is rounded to 0.14 eV.

Against the pure elements, with E_F = 0, E_f = 1.266 + (0.109) + (−11.032) − (−12.714) + (−1)(−0.022) = 3.08 ± 0.14 eV. It becomes 3.08 + (−3.90) − (−7.80) = 6.98 eV when F-rich and 3.08 + (−1.54) − (−4.65) = 6.19 eV when F-poor. The first start shown for this charge has a formation energy lower by 0.701 eV, and that one counts.

##### Its transition levels

Its lowest states cross where E_F = (−2.94 − (−6.31))/1 = 3.38 eV, from +1 to 0 and E_F = (2.38 − (−2.94))/1 = 5.32 eV, from 0 to −1.

#### The Zn-on-Sb substitute, on site Sb1

##### Charge +1, started with one Sb oxidised by two

VASP printed this energy after each step of the relaxation, in eV, and then these last iterations.

```
   1 F= -.82795811E+03 E0= -.82795811E+03  d E =-.648963E-17
   1 F= -.82893533E+03 E0= -.82893533E+03  d E =-.828935E+03
   2 F= -.82907442E+03 E0= -.82907442E+03  d E =-.829074E+03
   3 F= -.82922146E+03 E0= -.82922146E+03  d E =-.829221E+03
   4 F= -.82925435E+03 E0= -.82925435E+03  d E =-.829254E+03
   5 F= -.82929015E+03 E0= -.82929015E+03  d E =-.829290E+03
   6 F= -.82931186E+03 E0= -.82931186E+03  d E =-.829312E+03
   7 F= -.82932821E+03 E0= -.82932821E+03  d E =-.829328E+03
   8 F= -.82934705E+03 E0= -.82934705E+03  d E =-.829347E+03
   9 F= -.82938463E+03 E0= -.82938463E+03  d E =-.829385E+03
  10 F= -.82939886E+03 E0= -.82939886E+03  d E =-.829399E+03
  11 F= -.82944234E+03 E0= -.82944234E+03  d E =-.829442E+03
  12 F= -.82946940E+03 E0= -.82946940E+03  d E =-.829469E+03
  13 F= -.82950333E+03 E0= -.82950333E+03  d E =-.829503E+03
  14 F= -.82952840E+03 E0= -.82952840E+03  d E =-.829528E+03
  15 F= -.82955270E+03 E0= -.82955270E+03  d E =-.829553E+03
  16 F= -.82956780E+03 E0= -.82956780E+03  d E =-.829568E+03
  17 F= -.82958071E+03 E0= -.82958071E+03  d E =-.829581E+03
  18 F= -.82959344E+03 E0= -.82959344E+03  d E =-.829593E+03
  19 F= -.82960009E+03 E0= -.82960009E+03  d E =-.829600E+03
  20 F= -.82960618E+03 E0= -.82960618E+03  d E =-.829606E+03
  21 F= -.82961433E+03 E0= -.82961433E+03  d E =-.829614E+03
  22 F= -.82961968E+03 E0= -.82961968E+03  d E =-.829620E+03
  23 F= -.82962394E+03 E0= -.82962394E+03  d E =-.829624E+03
  24 F= -.82963417E+03 E0= -.82963417E+03  d E =-.829634E+03
  25 F= -.82963938E+03 E0= -.82963938E+03  d E =-.829639E+03
  26 F= -.82964282E+03 E0= -.82964282E+03  d E =-.829643E+03
  27 F= -.82964986E+03 E0= -.82964986E+03  d E =-.829650E+03
  28 F= -.82965222E+03 E0= -.82965222E+03  d E =-.829652E+03
  29 F= -.82965502E+03 E0= -.82965502E+03  d E =-.829655E+03
  30 F= -.82965585E+03 E0= -.82965585E+03  d E =-.829656E+03
   1 F= -.82965776E+03 E0= -.82965776E+03  d E =-.621324E-26

       N       E                     dE             d eps       ncg     rms          rms(c)
...
DAV:   2    -0.829702805599E+03    0.59300E-01   -0.34984E-01   664   0.163E+00    0.108E+00
DAV:   3    -0.829658305370E+03    0.44500E-01   -0.66648E-02   648   0.128E+00    0.354E-01
DAV:   4    -0.829658126900E+03    0.17847E-03   -0.63122E-02   880   0.112E+00    0.248E-01
DAV:   5    -0.829658333764E+03   -0.20686E-03   -0.99375E-03   800   0.459E-01    0.195E-01
DAV:   6    -0.829657803399E+03    0.53036E-03   -0.56873E-03   672   0.258E-01    0.789E-02
DAV:   7    -0.829657757204E+03    0.46195E-04   -0.70379E-04   520   0.112E-01
   1 F= -.82965776E+03 E0= -.82965776E+03  d E =-.621324E-26

  free  energy   TOTEN  =      -829.65775720 eV
  energy  without entropy=     -829.65775720  energy(sigma->0) =     -829.65775720
```

It has 2 holes more than the nominal charges would give. It started from the atoms of charge 0, with that cation's neighbours drawn in. In 32 steps F fell by 1.70 eV, E0 ended at −829.6578 eV, and the largest force ended at 0.028 eV/Å. Its electrons are even in number, and this run had no unpaired spins. The relaxation and the second sampling of k took 35 min of wall time on 16 CPU cores.

Its atoms are F 1 to 63, Zn 64, Ga 65 to 70 and Sb 71 to 84. These are the relaxed atoms nearest to the defect, and any others that moved far.

| Atom | From the defect (Å) | Offset x, y, z (Å) | Moved (Å) |
|---|---|---|---|
| Zn64 (the defect's) | 0.00 | 0.00 0.00 0.00 | 0.84 |
| F14 | 1.89 | 0.06 −0.92 −1.65 | 0.50 |
| F8 | 1.90 | −0.09 1.14 1.51 | 0.18 |
| F5 | 2.02 | 0.08 1.69 −1.10 | 0.17 |
| F39 | 2.05 | −1.13 −1.20 1.23 | 0.74 |
| F9 | 2.22 | 2.20 0.00 0.30 | 1.42 |
| F38 | 3.21 | 1.56 −2.72 0.67 | 0.59 |
| F55 | 3.35 | −2.17 0.68 −2.46 | 0.36 |
| F32 | 3.44 | −0.90 −3.24 −0.72 | 0.43 |
| F13 | 3.45 | 2.36 0.98 −2.32 | 0.17 |
| Ga65 | 3.47 | 1.06 2.41 2.25 | 0.11 |
| F16 | 3.51 | 2.26 2.55 0.84 | 0.24 |
| Sb72 | 3.63 | 0.77 1.70 −3.11 | 0.10 |
| F51 | 3.65 | −3.60 −0.48 0.35 | 0.24 |
| F58 | 3.78 | −2.57 2.67 0.72 | 0.32 |
| Sb71 | 3.85 | −2.48 −1.21 2.68 | 0.65 |
| F2 | 4.03 | −1.01 −0.74 3.83 | 0.75 |
| Sb75 | 4.11 | 4.10 −0.21 0.25 | 0.40 |
| Sb76 | 4.22 | 1.96 −1.20 3.54 | 0.31 |
| F35 | 4.32 | 3.93 −1.09 −1.42 | 0.93 |
| F60 | 4.41 | 3.83 −1.61 1.47 | 0.66 |
| F26 | 4.70 | 4.43 1.37 −0.76 | 0.43 |
| F29 | 4.79 | 4.35 0.95 1.77 | 0.32 |
| F43 | 4.97 | −2.97 3.19 −2.38 | 0.36 |

VASP's levels round the last filled one were these, in eV.

```
 k-point     1 :       0.2300   -0.2300   -0.2500
  band No.  band energies     occupation
    295       0.0364      2.00000
    296       0.0800      2.00000
    297       0.1191      2.00000
    298       0.1897      2.00000
    299       0.2377      2.00000
    300       0.3076      2.00000
    301       4.1116      0.00000
    302       5.4779      0.00000
    303       5.5514      0.00000
    304       5.6364      0.00000
    305       5.7863      0.00000
    306       5.8315      0.00000
```

The mean potential at the atoms differs from the perfect cell's so that +0.277 eV is added to each, and the perfect cell's highest filled level, 0.519 eV, is taken away. The shares are from VASP's projections on the atoms.

| Band | Level (eV) | Filling | Atoms spanned | Largest shares |
|---|---|---|---|---|
| 300 | 0.07 | 1.00 | 19.4 | Sb80 14%, Sb82 10%, F56 7% |
| 301 | 3.87 | 0.00 | 5.6 | Sb75 38%, F60 9%, F9 8% |

VASP's potentials at the atoms were these, in eV.

```
       1 -82.0782       2 -81.2307       3 -81.6035       4 -81.5963       5 -81.5574
       6 -81.2298       7 -81.9089       8 -81.6870       9 -82.7506      10 -82.1531
      11 -81.8053      12 -82.4136      13 -81.1326      14 -81.9723      15 -81.9463
      16 -81.0929      17 -81.4473      18 -81.6041      19 -81.9032      20 -81.8790
      21 -81.9779      22 -81.5152      23 -81.2359      24 -81.7925      25 -81.4141
      26 -82.7181      27 -81.2943      28 -82.0911      29 -82.9986      30 -82.1404
      31 -82.1740      32 -81.2960      33 -81.5166      34 -81.1551      35 -82.8428
      36 -81.6887      37 -80.8011      38 -81.3546      39 -82.1556      40 -82.1349
      41 -81.6040      42 -81.9759      43 -81.3291      44 -81.4522      45 -81.6699
      46 -81.4540      47 -82.0831      48 -81.1754      49 -81.7751      50 -81.9047
      51 -81.3494      52 -81.9885      53 -81.5381      54 -81.8070      55 -80.9822
      56 -81.6960      57 -82.4664      58 -81.9953      59 -81.3328      60 -82.3085
      61 -81.9285      62 -81.6120      63 -82.0231      64 -41.5641      65 -72.3572
      66 -72.4857      67 -72.5927      68 -72.2664      69 -72.5611      70 -72.4733
      71 -96.6042      72 -96.3340      73 -96.3250      74 -96.7053      75 -98.1348
      76 -96.3808      77 -96.4264      78 -96.3919      79 -96.5249      80 -96.3903
      81 -96.3966      82 -96.1561      83 -96.5388      84 -96.6098
```

Sb75, 4.1 Å away, lies 1.8 V from the far atoms' median. So the alignment leaves out F30.

The point-charge model gives +0.188 eV for the images. Beyond 5.23 Å the 42 remaining far atoms' potentials differ from the model's by +0.238 V, with a scatter of 0.179 V. So E_corr = 0.188 − (+1)(0.238) = −0.050 eV.

E_defect − E_perfect = −829.6578 − (−845.8696) = 16.212 eV.

With the second sampling of k the same atoms gave this.

```
   1 F= -.82961527E+03 E0= -.82961527E+03  d E =-.940959E-38
```

There the difference is −829.6153 − (−845.8273) = 16.212 eV. The error bar is √(0.000² + 0.179² + 0.002²), which is rounded to 0.18 eV.

Against the pure elements, with E_F = 0, E_f = 16.212 + (−0.050) + (−25.543) − (−8.562) + (+1)(−0.022) = −0.84 ± 0.18 eV. It becomes −0.84 + (−2.33) − (−2.71) = −0.46 eV when F-rich and −0.84 + (0.03) − (−1.13) = 0.32 eV when F-poor.

##### Charge 0

VASP printed this energy after each step of the relaxation, in eV, and then these last iterations.

```
   1 F= -.82532118E+03 E0= -.82532058E+03  d E =-.119010E-02  mag=     1.0000
   1 F= -.82630588E+03 E0= -.82630588E+03  d E =-.826306E+03  mag=     1.0000
   2 F= -.82651480E+03 E0= -.82651480E+03  d E =-.826515E+03  mag=     1.0000
   3 F= -.82672820E+03 E0= -.82672820E+03  d E =-.826728E+03  mag=     1.0000
   4 F= -.82680963E+03 E0= -.82680963E+03  d E =-.826810E+03  mag=     1.0000
   5 F= -.82687627E+03 E0= -.82687627E+03  d E =-.826876E+03  mag=     1.0000
   6 F= -.82691577E+03 E0= -.82691577E+03  d E =-.826916E+03  mag=     1.0000
   7 F= -.82693746E+03 E0= -.82693746E+03  d E =-.826937E+03  mag=     1.0000
   8 F= -.82695039E+03 E0= -.82695039E+03  d E =-.826950E+03  mag=     1.0000
   9 F= -.82695775E+03 E0= -.82695775E+03  d E =-.826958E+03  mag=     1.0000
  10 F= -.82696213E+03 E0= -.82696213E+03  d E =-.826962E+03  mag=     1.0000
  11 F= -.82696519E+03 E0= -.82696519E+03  d E =-.826965E+03  mag=     1.0000
  12 F= -.82696632E+03 E0= -.82696632E+03  d E =-.826966E+03  mag=     1.0000
  13 F= -.82696669E+03 E0= -.82696669E+03  d E =-.826967E+03  mag=     1.0000
  14 F= -.82696715E+03 E0= -.82696715E+03  d E =-.826967E+03  mag=     1.0000
   1 F= -.82696784E+03 E0= -.82696784E+03  d E =-.113791E-35  mag=     1.0000

       N       E                     dE             d eps       ncg     rms          rms(c)
DAV:   1    -0.826967843819E+03   -0.82697E+03   -0.93881E-05   750   0.257E-02    0.478E-03
DAV:   2    -0.826967842234E+03    0.15853E-05   -0.14186E-05   720   0.120E-02    0.545E-03
DAV:   3    -0.826967842808E+03   -0.57427E-06   -0.52840E-06   720   0.655E-03    0.643E-03
DAV:   4    -0.826967842985E+03   -0.17693E-06   -0.23882E-06   720   0.499E-03
   1 F= -.82696784E+03 E0= -.82696784E+03  d E =-.113791E-35  mag=     1.0000

  free  energy   TOTEN  =      -826.96784298 eV
  energy  without entropy=     -826.96784298  energy(sigma->0) =     -826.96784298
```

It has 1 hole more than the nominal charges would give. It started from PET-MAD's structure, with the bonds round one or two ions bent to hold the extra charge, slightly shaken. In 16 steps F fell by 1.65 eV, E0 ended at −826.9678 eV, and the largest force ended at 0.030 eV/Å. The cell's moment is 1.00 μB. The relaxation and the second sampling of k took 17 min of wall time on 60 CPU cores.

Its atoms are F 1 to 63, Zn 64, Ga 65 to 70 and Sb 71 to 84. These are the relaxed atoms nearest to the defect, and any others that moved far or hold much spin, with the moments that VASP found in their spheres.

| Atom | From the defect (Å) | Offset x, y, z (Å) | Moved (Å) | Moment (μB) |
|---|---|---|---|---|
| Zn64 (the defect's) | 0.00 | 0.00 0.00 0.00 | 0.72 | 0.01 |
| F14 | 1.93 | −0.10 −0.87 −1.72 | 0.40 | 0.00 |
| F8 | 1.93 | −0.04 1.13 1.56 | 0.12 | 0.00 |
| F5 | 2.01 | 0.10 1.69 −1.08 | 0.11 | 0.00 |
| F9 | 2.01 | 1.94 −0.38 0.34 | 0.92 | 0.16 |
| F39 | 2.08 | −1.08 −1.22 1.29 | 0.62 | 0.00 |
| F55 | 3.33 | −2.14 0.83 −2.41 | 0.17 | 0.00 |
| F13 | 3.35 | 2.42 0.90 −2.15 | 0.16 | 0.01 |
| F16 | 3.42 | 2.36 2.37 0.72 | 0.06 | 0.00 |
| Ga65 | 3.43 | 1.22 2.33 2.20 | 0.06 | 0.00 |
| F32 | 3.46 | −0.88 −3.24 −0.82 | 0.42 | 0.00 |
| F38 | 3.51 | 1.39 −3.11 0.88 | 0.14 | 0.00 |
| F58 | 3.59 | −2.39 2.59 0.67 | 0.22 | 0.00 |
| Sb72 | 3.60 | 0.90 1.71 −3.03 | 0.13 | 0.00 |
| Sb71 | 3.88 | −2.43 −1.28 2.74 | 0.51 | 0.00 |
| Sb75 | 4.07 | 4.07 −0.22 −0.01 | 0.21 | 0.34 |
| F2 | 4.15 | −1.00 −0.82 3.94 | 0.55 | 0.00 |

VASP's levels round the last filled one were these, in eV.

```
 spin component 1
 k-point     1 :       0.2300   -0.2300   -0.2500
  band No.  band energies     occupation
    296       0.0924      1.00000
    297       0.1400      1.00000
    298       0.2027      1.00000
    299       0.3058      1.00000
    300       0.3292      1.00000
    301       1.0731      1.00000
    302       5.4987      0.00000
    303       5.5668      0.00000
    304       5.6415      0.00000
    305       5.7003      0.00000
    306       5.8125      0.00000
    307       5.8834      0.00000
 spin component 2
 k-point     1 :       0.2300   -0.2300   -0.2500
  band No.  band energies     occupation
    295      -0.0231      1.00000
    296       0.1034      1.00000
    297       0.1491      1.00000
    298       0.2098      1.00000
    299       0.3098      1.00000
    300       0.3347      1.00000
    301       1.9052      0.00000
    302       5.5284      0.00000
    303       5.5856      0.00000
    304       5.6525      0.00000
    305       5.7177      0.00000
    306       5.8298      0.00000
```

The mean potential at the atoms differs from the perfect cell's so that +0.222 eV is added to each, and the perfect cell's highest filled level, 0.519 eV, is taken away. The shares are from VASP's projections on the atoms.

| Spin | Band | Level (eV) | Filling | Atoms spanned | Largest shares |
|---|---|---|---|---|---|
| up | 301 | 0.78 | 1.00 | 5.9 | Sb75 35%, F9 15%, F35 8% |
| up | 302 | 5.20 | 0.00 | 29.5 | Sb78 11%, Sb71 6%, Ga67 6% |
| down | 300 | 0.04 | 1.00 | 20 | Sb72 14%, Sb83 9%, Sb80 6% |
| down | 301 | 1.61 | 0.00 | 5.3 | Sb75 38%, F9 15%, F30 9% |

E_defect − E_perfect = −826.9678 − (−845.8696) = 18.902 eV.

With the second sampling of k the same atoms gave this.

```
   1 F= -.82692656E+03 E0= -.82692656E+03  d E =-.428221E-16  mag=     1.0000
```

There the difference is −826.9266 − (−845.8273) = 18.901 eV. The error bar is √(0.001² + 0.001²), which is rounded to 0.01 eV.

Against the pure elements, with E_F = 0, E_f = 18.902 + (−25.543) − (−8.562) = 1.92 ± 0.01 eV. It becomes 1.92 + (−2.33) − (−2.71) = 2.30 eV when F-rich and 1.92 + (0.03) − (−1.13) = 3.08 eV when F-poor.

##### Charge −1

VASP printed this energy after each step of the relaxation, in eV, and then these last iterations.

```
   1 F= -.82440704E+03 E0= -.82440704E+03  d E =-.568500E-21
   1 F= -.82514151E+03 E0= -.82514151E+03  d E =-.825142E+03
   2 F= -.82544329E+03 E0= -.82544329E+03  d E =-.825443E+03
   3 F= -.82564204E+03 E0= -.82564204E+03  d E =-.825642E+03
   4 F= -.82577090E+03 E0= -.82577090E+03  d E =-.825771E+03
   5 F= -.82586149E+03 E0= -.82586149E+03  d E =-.825861E+03
   6 F= -.82590530E+03 E0= -.82590530E+03  d E =-.825905E+03
   7 F= -.82593132E+03 E0= -.82593132E+03  d E =-.825931E+03
   8 F= -.82594042E+03 E0= -.82594042E+03  d E =-.825940E+03
   9 F= -.82594728E+03 E0= -.82594728E+03  d E =-.825947E+03
  10 F= -.82595084E+03 E0= -.82595084E+03  d E =-.825951E+03
  11 F= -.82595209E+03 E0= -.82595209E+03  d E =-.825952E+03
  12 F= -.82595307E+03 E0= -.82595307E+03  d E =-.825953E+03
   1 F= -.82595390E+03 E0= -.82595390E+03  d E =-.668157E-32
   1 F= -.82579061E+03 E0= -.82579061E+03  d E =-.423217E-23
   1 F= -.82595319E+03 E0= -.82595319E+03  d E =-.240688E-31

       N       E                     dE             d eps       ncg     rms          rms(c)
...
DAV:   9    -0.825958227476E+03    0.15105E-02   -0.79878E-02   848   0.105E+00    0.578E-01
DAV:  10    -0.825955090493E+03    0.31370E-02   -0.23395E-02   872   0.469E-01    0.287E-01
DAV:  11    -0.825953449132E+03    0.16414E-02   -0.12232E-02   904   0.625E-01    0.157E-01
DAV:  12    -0.825953698508E+03   -0.24938E-03   -0.69961E-03   968   0.354E-01    0.217E-01
DAV:  13    -0.825953114408E+03    0.58410E-03   -0.59831E-03   912   0.370E-01    0.105E-01
DAV:  14    -0.825953193628E+03   -0.79220E-04   -0.14447E-03   656   0.131E-01
   1 F= -.82595319E+03 E0= -.82595319E+03  d E =-.240688E-31

  free  energy   TOTEN  =      -825.95319363 eV
  energy  without entropy=     -825.95319363  energy(sigma->0) =     -825.95319363
```

At this charge every ion could keep its nominal one. It started from the perfect crystal's positions, slightly shaken. In 16 steps F fell by 1.55 eV, E0 ended at −825.9532 eV, and the largest force ended at 0.045 eV/Å. Its electrons are even in number, and this run had no unpaired spins. The relaxation and the second sampling of k took 25 min of wall time on 16 CPU cores.

Its atoms are F 1 to 63, Zn 64, Ga 65 to 70 and Sb 71 to 84. These are the relaxed atoms nearest to the defect, and any others that moved far.

| Atom | From the defect (Å) | Offset x, y, z (Å) | Moved (Å) |
|---|---|---|---|
| Zn64 (the defect's) | 0.00 | 0.00 0.00 0.00 | 0.72 |
| F9 | 1.92 | 1.67 −0.54 0.79 | 0.86 |
| F14 | 1.96 | −0.03 −0.83 −1.78 | 0.48 |
| F8 | 1.97 | −0.15 1.30 1.47 | 0.11 |
| F5 | 2.03 | 0.16 1.66 −1.16 | 0.03 |
| F39 | 2.06 | −1.16 −1.16 1.25 | 0.51 |
| F16 | 3.36 | 2.34 2.35 0.58 | 0.10 |
| Ga65 | 3.38 | 1.22 2.38 2.07 | 0.08 |
| F55 | 3.41 | −2.11 0.81 −2.55 | 0.22 |
| F32 | 3.43 | −0.91 −3.16 −0.97 | 0.40 |
| F13 | 3.52 | 2.49 0.97 −2.30 | 0.13 |
| F38 | 3.53 | 1.44 −3.16 0.60 | 0.20 |
| F58 | 3.60 | −2.37 2.66 0.56 | 0.22 |
| F51 | 3.62 | −3.57 −0.54 0.22 | 0.10 |
| Sb71 | 3.87 | −2.48 −1.20 2.73 | 0.38 |
| F2 | 4.07 | −1.01 −0.73 3.88 | 0.46 |
| F25 | 4.38 | 1.06 −1.01 −4.13 | 0.31 |

VASP's levels round the last filled one were these, in eV.

```
 k-point     1 :       0.2300   -0.2300   -0.2500
  band No.  band energies     occupation
    296       0.0648      2.00000
    297       0.1279      2.00000
    298       0.1953      2.00000
    299       0.2332      2.00000
    300       0.2912      2.00000
    301       0.5036      2.00000
    302       5.5230      0.00000
    303       5.5707      0.00000
    304       5.6743      0.00000
    305       5.7416      0.00000
    306       5.8649      0.00000
    307       5.9299      0.00000
```

The mean potential at the atoms differs from the perfect cell's so that +0.174 eV is added to each, and the perfect cell's highest filled level, 0.519 eV, is taken away. The shares are from VASP's projections on the atoms.

| Band | Level (eV) | Filling | Atoms spanned | Largest shares |
|---|---|---|---|---|
| 301 | 0.16 | 1.00 | 9.9 | Sb75 19%, F9 18%, Sb76 14% |
| 302 | 5.18 | 0.00 | 26.4 | Ga67 11%, Sb75 9%, Sb73 6% |

VASP's potentials at the atoms were these, in eV.

```
       1 -81.6288       2 -81.3787       3 -81.6949       4 -81.5530       5 -81.4208
       6 -81.1871       7 -81.8957       8 -81.3211       9 -80.6889      10 -82.2077
      11 -81.2606      12 -81.9834      13 -81.3460      14 -81.7462      15 -81.9988
      16 -81.0529      17 -81.4682      18 -81.9069      19 -81.8392      20 -81.9872
      21 -82.0110      22 -81.5139      23 -80.9752      24 -81.9146      25 -81.5176
      26 -82.0200      27 -81.1452      28 -82.0033      29 -82.0160      30 -81.3309
      31 -82.2328      32 -81.4850      33 -81.9773      34 -81.3257      35 -81.9094
      36 -81.5346      37 -81.1156      38 -81.4238      39 -82.1035      40 -81.9891
      41 -81.7327      42 -81.9227      43 -81.4223      44 -81.6310      45 -81.8296
      46 -81.6025      47 -82.0602      48 -81.1907      49 -81.6784      50 -81.8630
      51 -81.3336      52 -82.1140      53 -81.5530      54 -81.6891      55 -81.0860
      56 -82.0152      57 -82.1107      58 -81.1426      59 -81.3365      60 -81.7882
      61 -81.9268      62 -81.3555      63 -82.0110      64 -41.0277      65 -72.3772
      66 -72.4459      67 -72.5951      68 -72.3590      69 -72.5525      70 -72.4784
      71 -96.6578      72 -96.3038      73 -96.4889      74 -96.5687      75 -96.4938
      76 -96.3149      77 -96.3965      78 -96.4914      79 -96.5515      80 -96.4624
      81 -96.6656      82 -96.2905      83 -96.3799      84 -96.4816
```

The point-charge model gives +0.188 eV for the images. Beyond 5.23 Å the 40 far atoms' potentials differ from the model's by +0.112 V, with a scatter of 0.154 V. So E_corr = 0.188 − (−1)(0.112) = +0.301 eV.

E_defect − E_perfect = −825.9532 − (−845.8696) = 19.916 eV.

With the second sampling of k the same atoms gave this.

```
   1 F= -.82591338E+03 E0= -.82591338E+03  d E =-.293975E-35
```

There the difference is −825.9134 − (−845.8273) = 19.914 eV. The error bar is √(0.002² + 0.154² + 0.002²), which is rounded to 0.16 eV.

Against the pure elements, with E_F = 0, E_f = 19.916 + (0.301) + (−25.543) − (−8.562) + (−1)(−0.022) = 3.26 ± 0.16 eV. It becomes 3.26 + (−2.33) − (−2.71) = 3.64 eV when F-rich and 3.26 + (0.03) − (−1.13) = 4.42 eV when F-poor.

##### Its transition levels

Its lowest states cross where E_F = (3.26 − (−0.84))/2 = 2.05 eV, from +1 to −1.

#### The Zr-on-Sb substitute, on site Sb1

##### Charge +1

VASP printed this energy after each step of the relaxation, in eV, and then these last iterations.

```
   1 F= -.85046177E+03 E0= -.85046177E+03  d E =-.215964E-12
   1 F= -.85139980E+03 E0= -.85139980E+03  d E =-.851400E+03
   2 F= -.85163853E+03 E0= -.85163853E+03  d E =-.851639E+03
   3 F= -.85187712E+03 E0= -.85187712E+03  d E =-.851877E+03
   4 F= -.85198916E+03 E0= -.85198916E+03  d E =-.851989E+03
   5 F= -.85208313E+03 E0= -.85208313E+03  d E =-.852083E+03
   6 F= -.85214402E+03 E0= -.85214402E+03  d E =-.852144E+03
   7 F= -.85218103E+03 E0= -.85218103E+03  d E =-.852181E+03
   8 F= -.85220192E+03 E0= -.85220192E+03  d E =-.852202E+03
   9 F= -.85221467E+03 E0= -.85221467E+03  d E =-.852215E+03
  10 F= -.85222078E+03 E0= -.85222078E+03  d E =-.852221E+03
  11 F= -.85222367E+03 E0= -.85222367E+03  d E =-.852224E+03
  12 F= -.85222574E+03 E0= -.85222574E+03  d E =-.852226E+03
  13 F= -.85222718E+03 E0= -.85222718E+03  d E =-.852227E+03
   1 F= -.85222843E+03 E0= -.85222843E+03  d E =-.211933E-24

       N       E                     dE             d eps       ncg     rms          rms(c)
...
DAV:   6    -0.852229528436E+03   -0.22575E-03   -0.18883E-02   680   0.418E-01    0.211E-01
DAV:   7    -0.852229104607E+03    0.42383E-03   -0.19762E-03   736   0.202E-01    0.175E-01
DAV:   8    -0.852228670397E+03    0.43421E-03   -0.10318E-02   680   0.440E-01    0.125E-01
DAV:   9    -0.852228841513E+03   -0.17112E-03   -0.26377E-03   736   0.141E-01    0.155E-01
DAV:  10    -0.852228491214E+03    0.35030E-03   -0.10609E-03   568   0.112E-01    0.676E-02
DAV:  11    -0.852228429061E+03    0.62153E-04   -0.10483E-03   624   0.113E-01
   1 F= -.85222843E+03 E0= -.85222843E+03  d E =-.211933E-24

  free  energy   TOTEN  =      -852.22842906 eV
  energy  without entropy=     -852.22842906  energy(sigma->0) =     -852.22842906
```

At this charge every ion could keep its nominal one. It started from the perfect crystal's positions, slightly shaken. In 15 steps F fell by 1.77 eV, E0 ended at −852.2284 eV, and the largest force ended at 0.057 eV/Å. Its electrons are even in number, and this run had no unpaired spins. The relaxation and the second sampling of k took 16 min of wall time on 16 CPU cores.

Its atoms are F 1 to 63, Ga 64 to 69, Zr 70 and Sb 71 to 84. These are the relaxed atoms nearest to the defect, and any others that moved far.

| Atom | From the defect (Å) | Offset x, y, z (Å) | Moved (Å) |
|---|---|---|---|
| Zr70 (the defect's) | 0.00 | 0.00 0.00 0.00 | 0.40 |
| F9 | 1.92 | 1.71 −0.83 0.28 | 0.50 |
| F5 | 2.07 | 1.01 1.57 −0.89 | 0.24 |
| F14 | 2.15 | 0.53 −0.77 −1.94 | 0.51 |
| F8 | 2.16 | 0.97 1.10 1.59 | 0.08 |
| F39 | 2.16 | −0.44 −1.05 1.84 | 0.54 |
| F58 | 2.27 | −1.26 1.70 0.84 | 0.64 |
| F55 | 2.35 | −1.25 0.87 −1.78 | 0.38 |
| F51 | 2.40 | −2.32 −0.62 0.11 | 0.38 |
| F32 | 2.60 | −0.24 −2.57 −0.30 | 0.55 |
| F45 | 3.81 | −1.68 0.76 3.34 | 0.33 |
| Ga64 | 3.93 | 2.29 2.23 2.28 | 0.08 |
| Sb72 | 3.96 | 2.04 1.69 −2.95 | 0.09 |
| Ga68 | 3.97 | −2.40 2.18 2.30 | 0.14 |
| F52 | 4.93 | −3.18 3.57 1.21 | 0.33 |

VASP's levels round the last filled one were these, in eV.

```
 k-point     1 :       0.2300   -0.2300   -0.2500
  band No.  band energies     occupation
    295       0.1527      2.00000
    296       0.2205      2.00000
    297       0.2477      2.00000
    298       0.2730      2.00000
    299       0.4200      2.00000
    300       0.4824      2.00000
    301       5.5051      0.00000
    302       5.6555      0.00000
    303       5.7489      0.00000
    304       5.8423      0.00000
    305       5.8771      0.00000
    306       5.9731      0.00000
```

The mean potential at the atoms differs from the perfect cell's so that +0.037 eV is added to each, and the perfect cell's highest filled level, 0.519 eV, is taken away. The shares are from VASP's projections on the atoms.

| Band | Level (eV) | Filling | Atoms spanned | Largest shares |
|---|---|---|---|---|
| 300 | 0.00 | 1.00 | 17 | Sb72 13%, Sb75 10%, Sb77 9% |
| 301 | 5.02 | 0.00 | 8.7 | Zr70 30%, Sb80 8%, Sb73 7% |

VASP's potentials at the atoms were these, in eV.

```
       1 -81.2285       2 -81.3477       3 -81.4361       4 -81.4169       5 -81.5106
       6 -81.3121       7 -81.4152       8 -81.2862       9 -80.5728      10 -81.9616
      11 -81.7160      12 -81.6734      13 -81.0179      14 -81.5735      15 -82.0336
      16 -80.8677      17 -81.2730      18 -81.5080      19 -81.6395      20 -81.5804
      21 -81.7096      22 -81.2813      23 -81.1732      24 -81.4309      25 -81.3726
      26 -81.8137      27 -81.0955      28 -81.5743      29 -81.7335      30 -80.9512
      31 -81.9555      32 -81.2484      33 -81.8608      34 -81.0346      35 -81.7652
      36 -81.7262      37 -80.7920      38 -81.2860      39 -82.0678      40 -81.6556
      41 -81.5804      42 -81.7726      43 -81.5158      44 -81.2605      45 -81.7331
      46 -81.6777      47 -82.0713      48 -81.0845      49 -81.7536      50 -81.8790
      51 -81.6811      52 -82.0685      53 -81.3430      54 -81.5730      55 -81.4840
      56 -81.8740      57 -81.8143      58 -81.4513      59 -81.3413      60 -81.5552
      61 -81.7385      62 -81.5184      63 -81.9162      64 -72.1911      65 -72.2457
      66 -72.2465      67 -72.2041      68 -72.4930      69 -72.3049      70 -88.1089
      71 -96.4369      72 -96.0648      73 -96.2753      74 -96.2437      75 -96.1773
      76 -96.1848      77 -96.0961      78 -96.3129      79 -96.2875      80 -96.5752
      81 -96.2421      82 -96.4482      83 -96.4433      84 -96.4284
```

The point-charge model gives +0.188 eV for the images. Beyond 5.23 Å the 40 far atoms' potentials differ from the model's by +0.071 V, with a scatter of 0.110 V. So E_corr = 0.188 − (+1)(0.071) = +0.118 eV.

E_defect − E_perfect = −852.2284 − (−845.8696) = −6.359 eV.

With the second sampling of k the same atoms gave this.

```
   1 F= -.85218366E+03 E0= -.85218366E+03  d E =-.129794E-38
```

There the difference is −852.1837 − (−845.8273) = −6.356 eV. The error bar is √(0.003² + 0.110² + 0.001²), which is rounded to 0.11 eV.

Against the pure elements, with E_F = 0, E_f = −6.359 + (0.118) + (−25.543) − (−22.533) + (+1)(−0.022) = −9.27 ± 0.11 eV. It becomes −9.27 + (−2.33) − (−10.23) = −1.38 eV when F-rich and −9.27 + (0.03) − (−7.08) = −2.16 eV when F-poor.

##### Charge 0

VASP printed this energy after each step of the relaxation, in eV, and then these last iterations.

```
   1 F= -.84625239E+03 E0= -.84625239E+03  d E =-.130173E-10  mag=     1.0000
   1 F= -.84670588E+03 E0= -.84670588E+03  d E =-.846706E+03  mag=     1.0000
   2 F= -.84682430E+03 E0= -.84682430E+03  d E =-.846824E+03  mag=     1.0000
   3 F= -.84698097E+03 E0= -.84698097E+03  d E =-.846981E+03  mag=     1.0000
   4 F= -.84716867E+03 E0= -.84716867E+03  d E =-.847169E+03  mag=     1.0000
   5 F= -.84732176E+03 E0= -.84732176E+03  d E =-.847322E+03  mag=     1.0000
   6 F= -.84745436E+03 E0= -.84745436E+03  d E =-.847454E+03  mag=     1.0000
   7 F= -.84749264E+03 E0= -.84749264E+03  d E =-.847493E+03  mag=     1.0000
   8 F= -.84754772E+03 E0= -.84754772E+03  d E =-.847548E+03  mag=     1.0000
   9 F= -.84758448E+03 E0= -.84758448E+03  d E =-.847584E+03  mag=     1.0000
  10 F= -.84761468E+03 E0= -.84761468E+03  d E =-.847615E+03  mag=     1.0000
  11 F= -.84763626E+03 E0= -.84763626E+03  d E =-.847636E+03  mag=     1.0000
  12 F= -.84764900E+03 E0= -.84764900E+03  d E =-.847649E+03  mag=     1.0000
  13 F= -.84765881E+03 E0= -.84765881E+03  d E =-.847659E+03  mag=     1.0000
  14 F= -.84766248E+03 E0= -.84766248E+03  d E =-.847662E+03  mag=     1.0000
  15 F= -.84766516E+03 E0= -.84766516E+03  d E =-.847665E+03  mag=     1.0000
  16 F= -.84766750E+03 E0= -.84766750E+03  d E =-.847667E+03  mag=     1.0000
  17 F= -.84766710E+03 E0= -.84766710E+03  d E =-.847667E+03  mag=     1.0000
  18 F= -.84766827E+03 E0= -.84766827E+03  d E =-.847668E+03  mag=     1.0000
   1 F= -.84766911E+03 E0= -.84766911E+03  d E =-.135700E-12  mag=     1.0000

       N       E                     dE             d eps       ncg     rms          rms(c)
DAV:   1    -0.847669111278E+03   -0.84767E+03   -0.60537E-04   840   0.369E-02    0.124E-02
DAV:   2    -0.847669114408E+03   -0.31300E-05   -0.31481E-05   720   0.144E-02    0.120E-02
DAV:   3    -0.847669115754E+03   -0.13457E-05   -0.11542E-05   720   0.842E-03    0.112E-02
DAV:   4    -0.847669113375E+03    0.23794E-05   -0.76267E-06   720   0.113E-02
   1 F= -.84766911E+03 E0= -.84766911E+03  d E =-.135700E-12  mag=     1.0000

  free  energy   TOTEN  =      -847.66911337 eV
  energy  without entropy=     -847.66911337  energy(sigma->0) =     -847.66911337
```

It has 1 electron more than the nominal charges would give. It started from PET-MAD's structure, with the bonds round one or two ions bent to hold the extra charge, slightly shaken. In 20 steps F fell by 1.42 eV, E0 ended at −847.6691 eV, and the largest force ended at 0.023 eV/Å. The cell's moment is 1.00 μB. The relaxation and the second sampling of k took 13 min of wall time on 60 CPU cores.

Its atoms are F 1 to 63, Ga 64 to 69, Zr 70 and Sb 71 to 84. These are the relaxed atoms nearest to the defect, and any others that moved far or hold much spin, with the moments that VASP found in their spheres.

| Atom | From the defect (Å) | Offset x, y, z (Å) | Moved (Å) | Moment (μB) |
|---|---|---|---|---|
| Zr70 (the defect's) | 0.00 | 0.00 0.00 0.00 | 0.40 | 0.01 |
| F9 | 1.93 | 1.75 −0.77 0.30 | 0.42 | 0.00 |
| F32 | 2.02 | −0.61 −1.86 −0.52 | 1.35 | 0.03 |
| F5 | 2.09 | 0.96 1.60 −0.93 | 0.32 | 0.00 |
| F8 | 2.17 | 0.86 1.15 1.63 | 0.15 | 0.00 |
| F39 | 2.19 | −0.35 −1.04 1.89 | 0.53 | 0.00 |
| F55 | 2.24 | −1.29 0.62 −1.72 | 0.42 | 0.00 |
| F58 | 2.28 | −1.38 1.63 0.82 | 0.60 | 0.00 |
| F14 | 2.36 | 0.87 −0.67 −2.09 | 0.29 | 0.00 |
| F51 | 2.74 | −2.63 −0.65 0.42 | 0.14 | 0.00 |
| F45 | 3.81 | −1.81 0.63 3.29 | 0.32 | 0.00 |
| F17 | 3.88 | −1.88 −3.08 1.43 | 0.50 | 0.03 |
| Ga64 | 3.88 | 2.31 2.11 2.30 | 0.08 | 0.00 |
| Sb72 | 3.92 | 2.02 1.64 −2.93 | 0.10 | 0.00 |
| F16 | 3.96 | 3.38 1.89 0.84 | 0.32 | 0.01 |
| Sb73 | 4.22 | −1.06 −4.09 −0.05 | 0.41 | 0.36 |

VASP's levels round the last filled one were these, in eV.

```
 spin component 1
 k-point     1 :       0.2300   -0.2300   -0.2500
  band No.  band energies     occupation
    296       0.2014      1.00000
    297       0.2243      1.00000
    298       0.3483      1.00000
    299       0.4045      1.00000
    300       0.6473      1.00000
    301       3.6526      1.00000
    302       5.5541      0.00000
    303       5.6861      0.00000
    304       5.7957      0.00000
    305       5.8295      0.00000
    306       5.9436      0.00000
    307       6.0052      0.00000
 spin component 2
 k-point     1 :       0.2300   -0.2300   -0.2500
  band No.  band energies     occupation
    295       0.1648      1.00000
    296       0.2122      1.00000
    297       0.2424      1.00000
    298       0.3505      1.00000
    299       0.4071      1.00000
    300       0.6506      1.00000
    301       5.1697      0.00000
    302       5.5819      0.00000
    303       5.7429      0.00000
    304       5.8052      0.00000
    305       5.9060      0.00000
    306       5.9866      0.00000
```

The mean potential at the atoms differs from the perfect cell's so that +0.010 eV is added to each, and the perfect cell's highest filled level, 0.519 eV, is taken away. The shares are from VASP's projections on the atoms.

| Spin | Band | Level (eV) | Filling | Atoms spanned | Largest shares |
|---|---|---|---|---|---|
| up | 300 | 0.14 | 1.00 | 10.8 | Sb72 21%, Sb75 14%, F13 10% |
| up | 301 | 3.14 | 1.00 | 2.1 | Sb73 67%, F17 7%, F32 6% |
| up | 302 | 5.05 | 0.00 | 21.1 | Sb83 14%, Ga68 8%, Sb78 7% |
| down | 300 | 0.14 | 1.00 | 10.9 | Sb72 21%, Sb75 14%, F13 10% |
| down | 301 | 4.66 | 0.00 | 4.1 | Sb73 47%, Sb79 11%, Zr70 6% |
| down | 302 | 5.07 | 0.00 | 16.4 | Sb83 18%, Ga68 10%, Zr70 6% |

E_defect − E_perfect = −847.6691 − (−845.8696) = −1.800 eV.

With the second sampling of k the same atoms gave this.

```
   1 F= -.84762766E+03 E0= -.84762766E+03  d E =-.690829E-22  mag=     1.0000
```

There the difference is −847.6277 − (−845.8273) = −1.800 eV. The error bar is √(0.001² + 0.001²), which is rounded to 0.01 eV.

Against the pure elements, with E_F = 0, E_f = −1.800 + (−25.543) − (−22.533) = −4.81 ± 0.01 eV. It becomes −4.81 + (−2.33) − (−10.23) = 3.09 eV when F-rich and −4.81 + (0.03) − (−7.08) = 2.30 eV when F-poor.

##### Charge −1

VASP printed this energy after each step of the relaxation, in eV, and then these last iterations.

```
   1 F= -.84239661E+03 E0= -.84239661E+03  d E =-.727804E-15
   1 F= -.84277445E+03 E0= -.84277445E+03  d E =-.842774E+03
   2 F= -.84300967E+03 E0= -.84300967E+03  d E =-.843010E+03
   3 F= -.84309014E+03 E0= -.84309014E+03  d E =-.843090E+03
   4 F= -.84315057E+03 E0= -.84315057E+03  d E =-.843151E+03
   5 F= -.84317559E+03 E0= -.84317559E+03  d E =-.843176E+03
   6 F= -.84319475E+03 E0= -.84319475E+03  d E =-.843195E+03
   7 F= -.84321078E+03 E0= -.84321078E+03  d E =-.843211E+03
   8 F= -.84322239E+03 E0= -.84322239E+03  d E =-.843222E+03
   9 F= -.84325012E+03 E0= -.84325012E+03  d E =-.843250E+03
  10 F= -.84325427E+03 E0= -.84325427E+03  d E =-.843254E+03
  11 F= -.84332543E+03 E0= -.84332543E+03  d E =-.843325E+03
  12 F= -.84340692E+03 E0= -.84340692E+03  d E =-.843407E+03
  13 F= -.84348672E+03 E0= -.84348672E+03  d E =-.843487E+03
  14 F= -.84355967E+03 E0= -.84355967E+03  d E =-.843560E+03
  15 F= -.84361514E+03 E0= -.84361514E+03  d E =-.843615E+03
  16 F= -.84364551E+03 E0= -.84364551E+03  d E =-.843646E+03
  17 F= -.84366115E+03 E0= -.84366115E+03  d E =-.843661E+03
  18 F= -.84367202E+03 E0= -.84367202E+03  d E =-.843672E+03
  19 F= -.84367747E+03 E0= -.84367747E+03  d E =-.843677E+03
  20 F= -.84368243E+03 E0= -.84368243E+03  d E =-.843682E+03
  21 F= -.84368559E+03 E0= -.84368559E+03  d E =-.843686E+03
   1 F= -.84368740E+03 E0= -.84368740E+03  d E =-.155731E-39

       N       E                     dE             d eps       ncg     rms          rms(c)
...
DAV:   2    -0.843781991941E+03    0.14973E+00   -0.67884E-01   672   0.226E+00    0.153E+00
DAV:   3    -0.843685474112E+03    0.96518E-01   -0.17477E-01   656   0.162E+00    0.383E-01
DAV:   4    -0.843688230856E+03   -0.27567E-02   -0.99638E-02   672   0.909E-01    0.297E-01
DAV:   5    -0.843687555414E+03    0.67544E-03   -0.13593E-02   848   0.414E-01    0.142E-01
DAV:   6    -0.843687539289E+03    0.16125E-04   -0.51774E-03   688   0.227E-01    0.108E-01
DAV:   7    -0.843687395559E+03    0.14373E-03   -0.46836E-04   424   0.108E-01
   1 F= -.84368740E+03 E0= -.84368740E+03  d E =-.155731E-39

  free  energy   TOTEN  =      -843.68739556 eV
  energy  without entropy=     -843.68739556  energy(sigma->0) =     -843.68739556
```

It has 2 electrons more than the nominal charges would give. It started from the neutral state's atoms. In 23 steps F fell by 1.29 eV, E0 ended at −843.6874 eV, and the largest force ended at 0.042 eV/Å. Its electrons are even in number, and this run had no unpaired spins. The relaxation and the second sampling of k took 25 min of wall time on 16 CPU cores.

Its atoms are F 1 to 63, Ga 64 to 69, Zr 70 and Sb 71 to 84. These are the relaxed atoms nearest to the defect, and any others that moved far.

| Atom | From the defect (Å) | Offset x, y, z (Å) | Moved (Å) |
|---|---|---|---|
| Zr70 (the defect's) | 0.00 | 0.00 0.00 0.00 | 0.50 |
| F9 | 1.94 | 1.75 −0.82 0.23 | 0.53 |
| F32 | 2.06 | −0.55 −1.92 −0.50 | 1.37 |
| F5 | 2.08 | 0.94 1.57 −0.99 | 0.45 |
| F58 | 2.16 | −1.34 1.47 0.84 | 0.66 |
| F39 | 2.16 | −0.28 −0.97 1.91 | 0.69 |
| F8 | 2.16 | 0.94 1.16 1.56 | 0.34 |
| F55 | 2.19 | −1.34 0.50 −1.66 | 0.39 |
| F14 | 2.46 | 0.79 −0.73 −2.21 | 0.53 |
| F51 | 2.82 | −2.67 −0.74 0.50 | 0.19 |
| F17 | 3.76 | −1.46 −3.10 1.55 | 0.83 |
| F45 | 3.82 | −1.84 0.58 3.29 | 0.29 |
| Sb72 | 3.91 | 2.07 1.55 −2.93 | 0.14 |
| Ga64 | 3.93 | 2.36 2.11 2.33 | 0.12 |
| Sb73 | 4.04 | −0.45 −4.02 0.08 | 0.96 |
| Sb79 | 4.21 | 0.82 −2.43 −3.34 | 0.47 |
| F28 | 4.31 | 2.30 −2.97 −2.13 | 0.40 |
| F38 | 4.52 | 2.63 −3.19 1.82 | 0.67 |
| F63 | 4.52 | −1.01 3.17 3.07 | 0.37 |
| F2 | 4.57 | −0.07 −1.03 4.45 | 0.30 |
| F53 | 4.73 | 3.99 −2.51 −0.34 | 1.04 |
| F52 | 4.82 | −2.96 3.55 1.37 | 0.49 |
| Sb78 | 4.84 | 2.70 −4.02 0.00 | 0.96 |
| F59 | 5.59 | −0.55 5.41 1.33 | 0.40 |

These pairs are much closer than any of their kind in the perfect crystal: Sb–Sb at 3.14 Å.

VASP's levels round the last filled one were these, in eV.

```
 k-point     1 :       0.2300   -0.2300   -0.2500
  band No.  band energies     occupation
    296       0.1892      2.00000
    297       0.3418      2.00000
    298       0.4044      2.00000
    299       0.4619      2.00000
    300       0.7309      2.00000
    301       3.0569      2.00000
    302       5.4000      0.00000
    303       5.6614      0.00000
    304       5.7236      0.00000
    305       5.7978      0.00000
    306       5.8607      0.00000
    307       5.9100      0.00000
```

The mean potential at the atoms differs from the perfect cell's so that −0.012 eV is added to each, and the perfect cell's highest filled level, 0.519 eV, is taken away. The shares are from VASP's projections on the atoms.

| Band | Level (eV) | Filling | Atoms spanned | Largest shares |
|---|---|---|---|---|
| 300 | 0.20 | 1.00 | 11.3 | Sb75 19%, Sb72 17%, F13 9% |
| 301 | 2.53 | 1.00 | 3.7 | Sb73 39%, Sb78 33%, F53 5% |
| 302 | 4.87 | 0.00 | 14.4 | Sb79 15%, Sb73 14%, Sb78 10% |

VASP's potentials at the atoms were these, in eV.

```
       1 -80.9509       2 -81.1502       3 -81.5226       4 -81.4827       5 -81.8948
       6 -81.5319       7 -81.1871       8 -81.3814       9 -80.7685      10 -82.0800
      11 -81.7909      12 -81.4960      13 -81.0193      14 -81.5107      15 -81.8871
      16 -80.3265      17 -81.2270      18 -81.6738      19 -81.6296      20 -81.7833
      21 -81.8258      22 -81.3558      23 -81.4990      24 -81.7263      25 -81.9278
      26 -81.7212      27 -81.0884      28 -81.7309      29 -81.5955      30 -80.7129
      31 -81.6979      32 -81.7583      33 -81.6552      34 -81.1493      35 -81.4969
      36 -81.7595      37 -80.4783      38 -81.1955      39 -82.1668      40 -81.6719
      41 -81.4692      42 -81.7363      43 -81.4789      44 -81.4555      45 -81.4392
      46 -81.5680      47 -82.0112      48 -81.0707      49 -81.8416      50 -81.7623
      51 -81.1786      52 -80.0255      53 -80.7634      54 -81.4290      55 -81.8690
      56 -81.5681      57 -81.7010      58 -81.4988      59 -81.6814      60 -81.5718
      61 -81.5921      62 -81.8006      63 -81.8133      64 -72.1612      65 -72.3113
      66 -72.1367      67 -72.2586      68 -72.0548      69 -72.4228      70 -87.9611
      71 -96.5009      72 -95.9778      73 -95.4268      74 -96.2281      75 -96.1065
      76 -96.3166      77 -96.2132      78 -95.3950      79 -96.5281      80 -96.3731
      81 -96.4229      82 -96.5921      83 -96.6718      84 -96.4713
```

The point-charge model gives +0.188 eV for the images. Beyond 5.23 Å the 39 far atoms' potentials differ from the model's by −0.040 V, with a scatter of 0.202 V. So E_corr = 0.188 − (−1)(−0.040) = +0.149 eV.

E_defect − E_perfect = −843.6874 − (−845.8696) = 2.182 eV.

With the second sampling of k the same atoms gave this.

```
   1 F= -.84364581E+03 E0= -.84364581E+03  d E =-.173332E-12
```

There the difference is −843.6458 − (−845.8273) = 2.182 eV. The error bar is √(0.001² + 0.202² + 0.003²), which is rounded to 0.20 eV.

Against the pure elements, with E_F = 0, E_f = 2.182 + (0.149) + (−25.543) − (−22.533) + (−1)(−0.022) = −0.66 ± 0.20 eV. It becomes −0.66 + (−2.33) − (−10.23) = 7.24 eV when F-rich and −0.66 + (0.03) − (−7.08) = 6.45 eV when F-poor.

##### Its transition levels

Its lowest states cross where E_F = (−0.66 − (−9.27))/2 = 4.31 eV, from +1 to −1.

#### The O-on-F substitute, on site F5

##### Charge +1, started with one Sb oxidised by two

VASP printed this energy after each step of the relaxation, in eV, and then these last iterations.

```
   1 F= -.84648972E+03 E0= -.84648972E+03  d E =-.350138E-12
   1 F= -.84759514E+03 E0= -.84759514E+03  d E =-.847595E+03
   2 F= -.84801143E+03 E0= -.84801143E+03  d E =-.848011E+03
   3 F= -.84829017E+03 E0= -.84829017E+03  d E =-.848290E+03
   4 F= -.84842009E+03 E0= -.84842009E+03  d E =-.848420E+03
   5 F= -.84850451E+03 E0= -.84850451E+03  d E =-.848505E+03
   6 F= -.84856546E+03 E0= -.84856546E+03  d E =-.848565E+03
   7 F= -.84862106E+03 E0= -.84862106E+03  d E =-.848621E+03
   8 F= -.84867300E+03 E0= -.84867300E+03  d E =-.848673E+03
   9 F= -.84874896E+03 E0= -.84874896E+03  d E =-.848749E+03
  10 F= -.84880976E+03 E0= -.84880976E+03  d E =-.848810E+03
  11 F= -.84889728E+03 E0= -.84889728E+03  d E =-.848897E+03
  12 F= -.84897962E+03 E0= -.84897962E+03  d E =-.848980E+03
  13 F= -.84908841E+03 E0= -.84908841E+03  d E =-.849088E+03
  14 F= -.84913622E+03 E0= -.84913622E+03  d E =-.849136E+03
  15 F= -.84913135E+03 E0= -.84913135E+03  d E =-.849131E+03
  16 F= -.84915003E+03 E0= -.84915003E+03  d E =-.849150E+03
  17 F= -.84916923E+03 E0= -.84916923E+03  d E =-.849169E+03
  18 F= -.84918432E+03 E0= -.84918432E+03  d E =-.849184E+03
  19 F= -.84918972E+03 E0= -.84918972E+03  d E =-.849190E+03
  20 F= -.84919310E+03 E0= -.84919310E+03  d E =-.849193E+03
  21 F= -.84919546E+03 E0= -.84919546E+03  d E =-.849195E+03
   1 F= -.84919693E+03 E0= -.84919693E+03  d E =-.165628E-28

       N       E                     dE             d eps       ncg     rms          rms(c)
...
DAV:   6    -0.849197340126E+03    0.63257E-03   -0.98783E-03   656   0.364E-01    0.123E-01
DAV:   7    -0.849197481916E+03   -0.14179E-03   -0.24997E-03   760   0.192E-01    0.140E-01
DAV:   8    -0.849197021962E+03    0.45995E-03   -0.15964E-03   648   0.208E-01    0.750E-02
DAV:   9    -0.849197311645E+03   -0.28968E-03   -0.43804E-03   720   0.216E-01    0.140E-01
DAV:  10    -0.849196986683E+03    0.32496E-03   -0.84673E-04   544   0.129E-01    0.776E-02
DAV:  11    -0.849196926018E+03    0.60665E-04   -0.66262E-04   496   0.820E-02
   1 F= -.84919693E+03 E0= -.84919693E+03  d E =-.165628E-28

  free  energy   TOTEN  =      -849.19692602 eV
  energy  without entropy=     -849.19692602  energy(sigma->0) =     -849.19692602
```

It has 2 holes more than the nominal charges would give. It started from the atoms of charge 0, with that cation's neighbours drawn in. In 23 steps F fell by 2.71 eV, E0 ended at −849.1969 eV, and the largest force ended at 0.039 eV/Å. Its electrons are even in number, and this run had no unpaired spins. The relaxation and the second sampling of k took 24 min of wall time on 16 CPU cores.

Its atoms are O 1, F 2 to 63, Ga 64 to 69 and Sb 70 to 84. These are the relaxed atoms nearest to the defect, and any others that moved far.

| Atom | From the defect (Å) | Offset x, y, z (Å) | Moved (Å) |
|---|---|---|---|
| O1 (the defect's) | 0.00 | 0.00 0.00 0.00 | 0.70 |
| Sb72 | 1.91 | 1.14 0.06 −1.54 | 0.44 |
| Sb70 | 2.00 | −0.87 −1.56 0.91 | 0.75 |
| F2 | 2.66 | 1.90 1.67 −0.85 | 0.35 |
| F55 | 2.69 | −2.10 −1.40 −0.94 | 0.30 |
| F8 | 2.71 | 0.53 −1.04 2.45 | 0.65 |
| F9 | 2.74 | 0.39 −2.70 −0.32 | 2.20 |
| F13 | 2.84 | 2.54 −0.97 −0.82 | 0.30 |
| F14 | 2.86 | 0.27 −1.21 −2.58 | 2.43 |
| F27 | 2.88 | 0.04 1.41 −2.51 | 0.21 |
| Sb83 | 2.91 | −0.91 2.48 1.22 | 0.38 |
| F58 | 2.99 | −2.08 0.17 2.14 | 0.20 |
| F10 | 3.08 | 0.43 1.68 2.55 | 0.15 |
| F43 | 3.16 | −2.79 1.19 −0.90 | 0.16 |
| F36 | 3.89 | 2.38 0.28 −3.07 | 0.39 |
| F25 | 4.61 | 1.66 −3.37 −2.67 | 0.40 |
| F59 | 4.71 | −1.51 3.54 2.70 | 0.46 |

VASP's levels round the last filled one were these, in eV.

```
 k-point     1 :       0.2300   -0.2300   -0.2500
  band No.  band energies     occupation
    291       0.2765      2.00000
    292       0.3243      2.00000
    293       0.3752      2.00000
    294       0.4229      2.00000
    295       0.4660      2.00000
    296       0.6005      2.00000
    297       4.5659      0.00000
    298       5.6239      0.00000
    299       5.7217      0.00000
    300       5.9370      0.00000
    301       5.9737      0.00000
    302       6.0692      0.00000
```

The mean potential at the atoms differs from the perfect cell's so that +0.067 eV is added to each, and the perfect cell's highest filled level, 0.519 eV, is taken away. The shares are from VASP's projections on the atoms.

| Band | Level (eV) | Filling | Atoms spanned | Largest shares |
|---|---|---|---|---|
| 296 | 0.15 | 1.00 | 16.1 | Sb70 18%, O1 8%, Sb80 7% |
| 297 | 4.11 | 0.00 | 6.3 | Sb72 35%, F14 10%, O1 8% |

VASP's potentials at the atoms were these, in eV.

```
       1 -76.6078       2 -82.1618       3 -81.0195       4 -81.3910       5 -81.4745
       6 -81.5238       7 -81.3103       8 -81.6821       9 -81.6920      10 -81.9262
      11 -81.4258      12 -81.6581      13 -81.8299      14 -81.6417      15 -81.9635
      16 -80.8734      17 -81.0665      18 -81.4679      19 -81.6143      20 -81.6474
      21 -81.7999      22 -81.2742      23 -81.1384      24 -81.4738      25 -81.3352
      26 -81.8760      27 -82.7410      28 -81.9348      29 -81.8123      30 -81.1120
      31 -81.9342      32 -81.0502      33 -81.7309      34 -81.0726      35 -81.7108
      36 -82.3781      37 -80.7710      38 -81.2572      39 -80.9965      40 -81.7932
      41 -81.4592      42 -81.9108      43 -81.2660      44 -81.1348      45 -81.4806
      46 -81.2768      47 -81.7063      48 -81.1046      49 -81.4835      50 -81.7361
      51 -80.9717      52 -81.9537      53 -81.3009      54 -81.5698      55 -81.7935
      56 -81.7446      57 -81.8530      58 -81.2810      59 -81.2719      60 -81.5524
      61 -81.7309      62 -81.5892      63 -81.9652      64 -72.2882      65 -72.5286
      66 -72.2408      67 -72.4077      68 -72.3756      69 -72.3682      70 -96.3563
      71 -95.9737      72 -97.4749      73 -96.0390      74 -96.2104      75 -96.2712
      76 -96.2043      77 -96.1233      78 -96.2217      79 -96.4567      80 -96.1122
      81 -96.1583      82 -96.3478      83 -96.2829      84 -96.1768
```

The point-charge model gives +0.188 eV for the images. Beyond 5.23 Å the 40 far atoms' potentials differ from the model's by +0.049 V, with a scatter of 0.136 V. So E_corr = 0.188 − (+1)(0.049) = +0.139 eV.

E_defect − E_perfect = −849.1969 − (−845.8696) = −3.327 eV.

With the second sampling of k the same atoms gave this.

```
   1 F= -.84915983E+03 E0= -.84915983E+03  d E =-.147851E-14
```

There the difference is −849.1598 − (−845.8273) = −3.332 eV. The error bar is √(0.005² + 0.136² + 0.001²), which is rounded to 0.14 eV.

Against the pure elements, with E_F = 0, E_f = −3.327 + (0.139) + (−2.857) − (−5.676) + (+1)(−0.022) = −0.39 ± 0.14 eV. It becomes −0.39 + (−2.51) − (−1.31) = −1.59 eV when F-rich and −0.39 + (−3.30) − (−2.61) = −1.08 eV when F-poor.

##### Charge 0

VASP printed this energy after each step of the relaxation, in eV, and then these last iterations.

```
   1 F= -.84514726E+03 E0= -.84514726E+03  d E =-.111065E-25  mag=     1.0000
   1 F= -.84544974E+03 E0= -.84544974E+03  d E =-.845450E+03  mag=     1.0000
   2 F= -.84568744E+03 E0= -.84568744E+03  d E =-.845687E+03  mag=     1.0000
   3 F= -.84572872E+03 E0= -.84572872E+03  d E =-.845729E+03  mag=     1.0000
   4 F= -.84589094E+03 E0= -.84589094E+03  d E =-.845891E+03  mag=     1.0000
   5 F= -.84588902E+03 E0= -.84588902E+03  d E =-.845889E+03  mag=     1.0000
   6 F= -.84593268E+03 E0= -.84593268E+03  d E =-.845933E+03  mag=     1.0000
   7 F= -.84593381E+03 E0= -.84593381E+03  d E =-.845934E+03  mag=     1.0000
   8 F= -.84594200E+03 E0= -.84594200E+03  d E =-.845942E+03  mag=     1.0000
   9 F= -.84594326E+03 E0= -.84594326E+03  d E =-.845943E+03  mag=     1.0000
  10 F= -.84594489E+03 E0= -.84594489E+03  d E =-.845945E+03  mag=     1.0000
   1 F= -.84594647E+03 E0= -.84594647E+03  d E =-.108778E-14  mag=     1.0000

       N       E                     dE             d eps       ncg     rms          rms(c)
DAV:   1    -0.845946475030E+03   -0.84595E+03   -0.13922E-04   840   0.396E-02    0.498E-03
DAV:   2    -0.845946474552E+03    0.47771E-06   -0.22523E-05   750   0.168E-02    0.560E-03
DAV:   3    -0.845946475646E+03   -0.10944E-05   -0.69108E-06   720   0.821E-03    0.681E-03
DAV:   4    -0.845946474815E+03    0.83091E-06   -0.26018E-06   720   0.794E-03
   1 F= -.84594647E+03 E0= -.84594647E+03  d E =-.108778E-14  mag=     1.0000

  free  energy   TOTEN  =      -845.94647482 eV
  energy  without entropy=     -845.94647482  energy(sigma->0) =     -845.94647482
```

It has 1 hole more than the nominal charges would give. It started from PET-MAD's structure, with the bonds round one or two ions bent to hold the extra charge, slightly shaken. In 12 steps F fell by 0.80 eV, E0 ended at −845.9465 eV, and the largest force ended at 0.040 eV/Å. The cell's moment is 1.00 μB. The relaxation and the second sampling of k took 16 min of wall time on 60 CPU cores.

Its atoms are O 1, F 2 to 63, Ga 64 to 69 and Sb 70 to 84. These are the relaxed atoms nearest to the defect, and any others that moved far or hold much spin, with the moments that VASP found in their spheres.

| Atom | From the defect (Å) | Offset x, y, z (Å) | Moved (Å) | Moment (μB) |
|---|---|---|---|---|
| O1 (the defect's) | 0.00 | 0.00 0.00 0.00 | 0.30 | 0.20 |
| Sb72 | 1.96 | 0.94 0.03 −1.71 | 0.24 | 0.30 |
| Sb70 | 2.03 | −0.72 −1.66 0.93 | 0.26 | 0.00 |
| F2 | 2.64 | 1.72 1.67 −1.10 | 0.22 | 0.01 |
| F14 | 2.64 | −0.09 −2.43 −1.04 | 0.19 | 0.02 |
| F8 | 2.70 | −0.17 −0.54 2.64 | 0.12 | 0.01 |
| F55 | 2.83 | −2.36 −1.08 −1.12 | 0.19 | 0.00 |
| Sb83 | 2.84 | −1.05 2.46 0.95 | 0.09 | 0.01 |
| F13 | 2.86 | 2.49 −0.92 −1.07 | 0.05 | 0.07 |
| F9 | 2.87 | 1.06 −2.33 1.31 | 0.24 | 0.00 |
| F16 | 3.03 | 2.32 0.58 1.86 | 0.05 | 0.00 |
| F27 | 3.09 | −0.26 1.58 −2.64 | 0.28 | 0.07 |
| F58 | 3.17 | −2.48 0.57 1.90 | 0.05 | 0.00 |
| F10 | 3.22 | 0.21 2.02 2.50 | 0.06 | 0.00 |

VASP's levels round the last filled one were these, in eV.

```
 spin component 1
 k-point     1 :       0.2300   -0.2300   -0.2500
  band No.  band energies     occupation
    292       0.3403      1.00000
    293       0.3588      1.00000
    294       0.4586      1.00000
    295       0.5169      1.00000
    296       0.7437      1.00000
    297       0.9500      1.00000
    298       5.7137      0.00000
    299       5.8111      0.00000
    300       5.9399      0.00000
    301       5.9656      0.00000
    302       6.0605      0.00000
    303       6.2094      0.00000
 spin component 2
 k-point     1 :       0.2300   -0.2300   -0.2500
  band No.  band energies     occupation
    291       0.2634      1.00000
    292       0.3587      1.00000
    293       0.3780      1.00000
    294       0.4810      1.00000
    295       0.5573      1.00000
    296       0.7997      1.00000
    297       2.1763      0.00000
    298       5.7299      0.00000
    299       5.8199      0.00000
    300       5.9537      0.00000
    301       5.9707      0.00000
    302       6.0772      0.00000
```

The mean potential at the atoms differs from the perfect cell's so that +0.015 eV is added to each, and the perfect cell's highest filled level, 0.519 eV, is taken away. The shares are from VASP's projections on the atoms.

| Spin | Band | Level (eV) | Filling | Atoms spanned | Largest shares |
|---|---|---|---|---|---|
| up | 296 | 0.24 | 1.00 | 9.3 | Sb70 26%, O1 14%, F9 9% |
| up | 297 | 0.45 | 1.00 | 5.9 | Sb72 33%, O1 19%, F27 9% |
| up | 298 | 5.21 | 0.00 | 31.4 | Ga66 8%, Ga68 7%, Ga65 7% |
| down | 296 | 0.30 | 1.00 | 8 | Sb70 28%, O1 17%, F9 9% |
| down | 297 | 1.67 | 0.00 | 4.6 | Sb72 39%, O1 21%, F36 9% |

E_defect − E_perfect = −845.9465 − (−845.8696) = −0.077 eV.

With the second sampling of k the same atoms gave this.

```
   1 F= -.84590658E+03 E0= -.84590658E+03  d E =-.538191E-24  mag=     1.0000
```

There the difference is −845.9066 − (−845.8273) = −0.079 eV. The error bar is √(0.002² + 0.001²), which is rounded to 0.01 eV.

Against the pure elements, with E_F = 0, E_f = −0.077 + (−2.857) − (−5.676) = 2.74 ± 0.01 eV. It becomes 2.74 + (−2.51) − (−1.31) = 1.55 eV when F-rich and 2.74 + (−3.30) − (−2.61) = 2.05 eV when F-poor.

##### Charge −1

VASP printed this energy after each step of the relaxation, in eV, and then these last iterations.

```
   1 F= -.84314254E+03 E0= -.84314254E+03  d E =-.138928E-13
   1 F= -.84404203E+03 E0= -.84404203E+03  d E =-.844042E+03
   2 F= -.84425929E+03 E0= -.84425929E+03  d E =-.844259E+03
   3 F= -.84431736E+03 E0= -.84431736E+03  d E =-.844317E+03
   4 F= -.84435237E+03 E0= -.84435237E+03  d E =-.844352E+03
   5 F= -.84436549E+03 E0= -.84436549E+03  d E =-.844365E+03
   6 F= -.84437350E+03 E0= -.84437350E+03  d E =-.844373E+03
   7 F= -.84437674E+03 E0= -.84437674E+03  d E =-.844377E+03
   8 F= -.84437850E+03 E0= -.84437850E+03  d E =-.844378E+03
   9 F= -.84437975E+03 E0= -.84437975E+03  d E =-.844380E+03
  10 F= -.84438023E+03 E0= -.84438023E+03  d E =-.844380E+03
   1 F= -.84438094E+03 E0= -.84438094E+03  d E =-.272407E-33
   1 F= -.84438036E+03 E0= -.84438036E+03  d E =-.787562E-32

       N       E                     dE             d eps       ncg     rms          rms(c)
...
DAV:   2    -0.844436671700E+03    0.79962E-01   -0.41188E-01   656   0.174E+00    0.122E+00
DAV:   3    -0.844378846676E+03    0.57825E-01   -0.98385E-02   640   0.133E+00    0.297E-01
DAV:   4    -0.844381097838E+03   -0.22512E-02   -0.65599E-02   672   0.777E-01    0.275E-01
DAV:   5    -0.844380523308E+03    0.57453E-03   -0.87092E-03   816   0.338E-01    0.156E-01
DAV:   6    -0.844380392093E+03    0.13121E-03   -0.40180E-03   688   0.226E-01    0.782E-02
DAV:   7    -0.844380364498E+03    0.27595E-04   -0.37037E-04   376   0.795E-02
   1 F= -.84438036E+03 E0= -.84438036E+03  d E =-.787562E-32

  free  energy   TOTEN  =      -844.38036450 eV
  energy  without entropy=     -844.38036450  energy(sigma->0) =     -844.38036450
```

At this charge every ion could keep its nominal one. It started from the perfect crystal's positions, slightly shaken. In 13 steps F fell by 1.24 eV, E0 ended at −844.3804 eV, and the largest force ended at 0.043 eV/Å. Its electrons are even in number, and this run had no unpaired spins. The relaxation and the second sampling of k took 15 min of wall time on 16 CPU cores.

Its atoms are O 1, F 2 to 63, Ga 64 to 69 and Sb 70 to 84. These are the relaxed atoms nearest to the defect, and any others that moved far.

| Atom | From the defect (Å) | Offset x, y, z (Å) | Moved (Å) |
|---|---|---|---|
| O1 (the defect's) | 0.00 | 0.00 0.00 0.00 | 0.21 |
| Sb70 | 1.97 | −0.74 −1.61 0.87 | 0.24 |
| Sb72 | 2.02 | 0.82 −0.06 −1.84 | 0.25 |
| F2 | 2.62 | 1.56 1.68 −1.26 | 0.16 |
| Sb83 | 2.70 | −1.04 2.39 0.72 | 0.04 |
| F8 | 2.71 | −0.22 −0.58 2.64 | 0.08 |
| F14 | 2.71 | −0.10 −2.48 −1.09 | 0.09 |
| F13 | 2.79 | 2.45 −0.84 −1.05 | 0.19 |
| F9 | 2.85 | 1.04 −2.32 1.28 | 0.16 |
| F55 | 2.90 | −2.38 −1.05 −1.29 | 0.16 |
| F16 | 2.95 | 2.31 0.55 1.76 | 0.08 |
| F10 | 3.04 | 0.18 1.97 2.31 | 0.04 |
| F58 | 3.05 | −2.47 0.56 1.70 | 0.02 |
| F27 | 3.42 | −0.43 1.89 −2.82 | 0.15 |

VASP's levels round the last filled one were these, in eV.

```
 k-point     1 :       0.2300   -0.2300   -0.2500
  band No.  band energies     occupation
    292       0.3194      2.00000
    293       0.3865      2.00000
    294       0.4393      2.00000
    295       0.7780      2.00000
    296       0.9962      2.00000
    297       1.1611      2.00000
    298       5.7152      0.00000
    299       5.7896      0.00000
    300       5.9139      0.00000
    301       5.9451      0.00000
    302       6.0572      0.00000
    303       6.1774      0.00000
```

The mean potential at the atoms differs from the perfect cell's so that −0.019 eV is added to each, and the perfect cell's highest filled level, 0.519 eV, is taken away. The shares are from VASP's projections on the atoms.

| Band | Level (eV) | Filling | Atoms spanned | Largest shares |
|---|---|---|---|---|
| 295 | 0.24 | 1.00 | 4.9 | O1 38%, Sb83 21%, F59 8% |
| 296 | 0.46 | 1.00 | 5.6 | Sb70 34%, O1 22%, F9 9% |
| 297 | 0.62 | 1.00 | 5.2 | Sb72 31%, O1 27%, F36 8% |
| 298 | 5.18 | 0.00 | 32 | Ga66 8%, Ga68 7%, Ga64 7% |

VASP's potentials at the atoms were these, in eV.

```
       1 -75.6144       2 -81.1236       3 -81.1411       4 -81.5652       5 -81.3861
       6 -81.1412       7 -81.6435       8 -81.6421       9 -80.6490      10 -82.0135
      11 -81.2444      12 -81.7351      13 -80.8634      14 -81.7471      15 -81.9050
      16 -80.8796      17 -81.2776      18 -81.6875      19 -81.7422      20 -81.7127
      21 -81.8769      22 -81.3678      23 -81.3122      24 -81.5979      25 -81.4649
      26 -81.8933      27 -80.9424      28 -81.6928      29 -81.7410      30 -81.0017
      31 -82.0209      32 -81.2695      33 -81.7249      34 -81.0984      35 -81.7633
      36 -80.6778      37 -80.8642      38 -81.3427      39 -81.2852      40 -81.6969
      41 -81.6813      42 -81.7780      43 -81.3245      44 -81.2441      45 -81.5686
      46 -81.4382      47 -81.9262      48 -81.0155      49 -81.5292      50 -81.7497
      51 -81.0090      52 -82.0677      53 -81.3850      54 -81.7053      55 -81.1093
      56 -81.7192      57 -81.9009      58 -81.0130      59 -80.9676      60 -81.6831
      61 -81.7156      62 -81.6344      63 -81.8720      64 -72.3518      65 -72.2992
      66 -72.3615      67 -72.0435      68 -72.3753      69 -72.3285      70 -95.5071
      71 -96.1866      72 -95.4828      73 -96.2960      74 -96.3314      75 -96.2381
      76 -96.3809      77 -96.2293      78 -96.3792      79 -96.3671      80 -96.2442
      81 -96.3688      82 -96.2051      83 -96.1703      84 -96.3380
```

The point-charge model gives +0.188 eV for the images. Beyond 5.23 Å the 40 far atoms' potentials differ from the model's by −0.029 V, with a scatter of 0.065 V. So E_corr = 0.188 − (−1)(−0.029) = +0.159 eV.

E_defect − E_perfect = −844.3804 − (−845.8696) = 1.489 eV.

With the second sampling of k the same atoms gave this.

```
   1 F= -.84433850E+03 E0= -.84433850E+03  d E =-.443885E-23
```

There the difference is −844.3385 − (−845.8273) = 1.489 eV. The error bar is √(0.000² + 0.065² + 0.002²), which is rounded to 0.07 eV.

Against the pure elements, with E_F = 0, E_f = 1.489 + (0.159) + (−2.857) − (−5.676) + (−1)(−0.022) = 4.49 ± 0.07 eV. It becomes 4.49 + (−2.51) − (−1.31) = 3.29 eV when F-rich and 4.49 + (−3.30) − (−2.61) = 3.80 eV when F-poor.

##### Its transition levels

Its lowest states cross where E_F = (4.49 − (−0.39))/2 = 2.44 eV, from +1 to −1.

#### The Mg-on-Ga substitute, on site Ga1

##### Charge +1, started with one Sb oxidised by two

VASP printed this energy after each step of the relaxation, in eV, and then these last iterations.

```
   1 F= -.84124247E+03 E0= -.84124247E+03  d E =-.187427E-13
   1 F= -.84194051E+03 E0= -.84194051E+03  d E =-.841941E+03
   2 F= -.84221522E+03 E0= -.84221522E+03  d E =-.842215E+03
   3 F= -.84239162E+03 E0= -.84239162E+03  d E =-.842392E+03
   4 F= -.84245467E+03 E0= -.84245467E+03  d E =-.842455E+03
   5 F= -.84250167E+03 E0= -.84250167E+03  d E =-.842502E+03
   6 F= -.84252918E+03 E0= -.84252918E+03  d E =-.842529E+03
   7 F= -.84254393E+03 E0= -.84254393E+03  d E =-.842544E+03
   8 F= -.84255188E+03 E0= -.84255188E+03  d E =-.842552E+03
   9 F= -.84255663E+03 E0= -.84255663E+03  d E =-.842557E+03
  10 F= -.84255994E+03 E0= -.84255994E+03  d E =-.842560E+03
  11 F= -.84254413E+03 E0= -.84254413E+03  d E =-.842544E+03
  12 F= -.84256476E+03 E0= -.84256476E+03  d E =-.842565E+03
  13 F= -.84256625E+03 E0= -.84256625E+03  d E =-.842566E+03
  14 F= -.84256766E+03 E0= -.84256766E+03  d E =-.842568E+03
   1 F= -.84256842E+03 E0= -.84256842E+03  d E =-.825527E-22

       N       E                     dE             d eps       ncg     rms          rms(c)
...
DAV:   2    -0.842625578979E+03    0.77674E-01   -0.40862E-01   632   0.171E+00    0.120E+00
DAV:   3    -0.842568586971E+03    0.56992E-01   -0.83707E-02   632   0.124E+00    0.322E-01
DAV:   4    -0.842569107963E+03   -0.52099E-03   -0.66527E-02   672   0.781E-01    0.245E-01
DAV:   5    -0.842568709356E+03    0.39861E-03   -0.77545E-03   760   0.284E-01    0.153E-01
DAV:   6    -0.842568468035E+03    0.24132E-03   -0.58469E-03   640   0.236E-01    0.106E-01
DAV:   7    -0.842568424873E+03    0.43161E-04   -0.81557E-04   520   0.108E-01
   1 F= -.84256842E+03 E0= -.84256842E+03  d E =-.825527E-22

  free  energy   TOTEN  =      -842.56842487 eV
  energy  without entropy=     -842.56842487  energy(sigma->0) =     -842.56842487
```

It has 2 holes more than the nominal charges would give. It started from the atoms of charge 0, with that cation's neighbours drawn in. In 16 steps F fell by 1.33 eV, E0 ended at −842.5684 eV, and the largest force ended at 0.045 eV/Å. Its electrons are even in number, and this run had no unpaired spins. The relaxation and the second sampling of k took 16 min of wall time on 16 CPU cores.

Its atoms are F 1 to 63, Mg 64, Ga 65 to 69 and Sb 70 to 84. These are the relaxed atoms nearest to the defect, and any others that moved far.

| Atom | From the defect (Å) | Offset x, y, z (Å) | Moved (Å) |
|---|---|---|---|
| Mg64 (the defect's) | 0.00 | 0.00 0.00 0.00 | 0.13 |
| F21 | 1.91 | 1.29 1.22 0.72 | 0.09 |
| F8 | 1.93 | −1.22 −1.23 −0.84 | 0.15 |
| F19 | 1.93 | −1.17 0.06 1.54 | 0.15 |
| F10 | 1.99 | −1.08 1.36 −0.96 | 0.15 |
| F3 | 1.99 | 1.01 −1.63 0.52 | 0.19 |
| F16 | 2.34 | 1.20 0.71 −1.88 | 0.82 |
| F15 | 3.36 | 1.32 0.07 3.09 | 0.13 |
| F20 | 3.45 | −1.45 2.82 1.36 | 0.08 |
| Ga69 | 3.48 | −2.33 1.34 2.20 | 0.05 |
| Ga65 | 3.52 | 2.40 1.36 2.18 | 0.05 |
| F5 | 3.55 | −0.92 −0.87 −3.31 | 0.14 |
| Sb83 | 3.76 | −2.14 1.67 −2.60 | 0.16 |
| F9 | 3.77 | −0.08 −3.16 −2.06 | 0.15 |
| F29 | 3.78 | 3.47 −1.04 −1.08 | 0.41 |
| F17 | 3.87 | 1.79 3.22 −1.21 | 0.33 |
| Sb73 | 3.99 | 2.53 1.97 −2.37 | 0.27 |
| Sb75 | 4.56 | 2.70 −2.89 −2.28 | 0.47 |
| F26 | 4.73 | 3.16 0.58 −3.48 | 1.51 |
| F2 | 4.74 | −2.23 −3.36 2.48 | 0.31 |
| F7 | 5.11 | 1.67 2.88 −3.88 | 0.69 |
| F4 | 5.33 | 0.30 −3.74 3.80 | 0.59 |
| F53 | 6.12 | 2.43 −4.94 −2.67 | 0.44 |

VASP's levels round the last filled one were these, in eV.

```
 k-point     1 :       0.2300   -0.2300   -0.2500
  band No.  band energies     occupation
    286       0.1764      2.00000
    287       0.2662      2.00000
    288       0.3497      2.00000
    289       0.4195      2.00000
    290       0.4785      2.00000
    291       0.5065      2.00000
    292       3.8909      0.00000
    293       5.2597      0.00000
    294       5.6237      0.00000
    295       5.7029      0.00000
    296       5.7923      0.00000
    297       5.9365      0.00000
```

The mean potential at the atoms differs from the perfect cell's so that +0.096 eV is added to each, and the perfect cell's highest filled level, 0.519 eV, is taken away. The shares are from VASP's projections on the atoms.

| Band | Level (eV) | Filling | Atoms spanned | Largest shares |
|---|---|---|---|---|
| 291 | 0.08 | 1.00 | 29.1 | Sb70 9%, Sb75 7%, Sb82 5% |
| 292 | 3.47 | 0.00 | 5.9 | Sb73 36%, F17 9%, Sb74 9% |
| 293 | 4.84 | 0.00 | 3.9 | Sb74 49%, F7 9%, Sb73 6% |

VASP's potentials at the atoms were these, in eV.

```
       1 -81.1941       2 -81.5951       3 -81.2263       4 -81.5756       5 -81.8308
       6 -81.0616       7 -82.9363       8 -81.2808       9 -81.0619      10 -81.4703
      11 -81.1190      12 -81.8542      13 -80.9431      14 -81.5015      15 -81.7931
      16 -82.4359      17 -82.1914      18 -81.6174      19 -81.0682      20 -81.6301
      21 -81.1864      22 -81.3558      23 -81.3667      24 -81.5672      25 -81.4195
      26 -82.4818      27 -80.9237      28 -81.3503      29 -81.2097      30 -81.1300
      31 -82.7180      32 -82.2756      33 -81.6738      34 -80.9910      35 -81.7725
      36 -81.7098      37 -81.6701      38 -81.3264      39 -81.6058      40 -81.6792
      41 -81.6209      42 -81.8265      43 -81.3453      44 -81.2001      45 -81.5325
      46 -81.6333      47 -81.8279      48 -81.2949      49 -81.4835      50 -81.6629
      51 -80.9927      52 -82.1282      53 -81.9043      54 -81.6775      55 -80.8870
      56 -81.7159      57 -82.2534      58 -80.9253      59 -80.9815      60 -82.3637
      61 -81.7173      62 -81.4375      63 -81.6844      64 -40.5254      65 -72.1241
      66 -72.4796      67 -72.2208      68 -72.2844      69 -72.1217      70 -96.0637
      71 -96.3970      72 -96.0260      73 -98.1264      74 -96.9348      75 -96.3713
      76 -96.4225      77 -96.2527      78 -96.5780      79 -96.1452      80 -96.1678
      81 -96.2502      82 -96.0757      83 -95.9172      84 -96.3902
```

Sb73, 4.0 Å away, lies 1.8 V from the far atoms' median. So the alignment leaves out F32.

The point-charge model gives +0.188 eV for the images. Beyond 5.23 Å the 40 remaining far atoms' potentials differ from the model's by +0.108 V, with a scatter of 0.223 V. So E_corr = 0.188 − (+1)(0.108) = +0.080 eV.

E_defect − E_perfect = −842.5684 − (−845.8696) = 3.301 eV.

With the second sampling of k the same atoms gave this.

```
   1 F= -.84252507E+03 E0= -.84252507E+03  d E =-.115675E-19
```

There the difference is −842.5251 − (−845.8273) = 3.302 eV. The error bar is √(0.001² + 0.223² + 0.001²), which is rounded to 0.23 eV.

Against the pure elements, with E_F = 0, E_f = 3.301 + (0.080) + (−11.032) − (−4.028) + (+1)(−0.022) = −3.65 ± 0.23 eV. It becomes −3.65 + (−3.90) − (−6.58) = −0.96 eV when F-rich and −3.65 + (−1.54) − (−5.01) = −0.18 eV when F-poor.

##### Charge 0

VASP printed this energy after each step of the relaxation, in eV, and then these last iterations.

```
   1 F= -.83868384E+03 E0= -.83868377E+03  d E =-.139769E-03  mag=     1.0000
   1 F= -.83942903E+03 E0= -.83942903E+03  d E =-.839429E+03  mag=     1.0000
   2 F= -.83958718E+03 E0= -.83958718E+03  d E =-.839587E+03  mag=     1.0000
   3 F= -.83970767E+03 E0= -.83970767E+03  d E =-.839708E+03  mag=     1.0000
   4 F= -.83973697E+03 E0= -.83973697E+03  d E =-.839737E+03  mag=     1.0000
   5 F= -.83976783E+03 E0= -.83976783E+03  d E =-.839768E+03  mag=     1.0000
   6 F= -.83962864E+03 E0= -.83962864E+03  d E =-.839629E+03  mag=     1.0000
   7 F= -.83981962E+03 E0= -.83981962E+03  d E =-.839820E+03  mag=     1.0000
   8 F= -.83980184E+03 E0= -.83980184E+03  d E =-.839802E+03  mag=     1.0000
   9 F= -.83986940E+03 E0= -.83986940E+03  d E =-.839869E+03  mag=     1.0000
  10 F= -.83988611E+03 E0= -.83988611E+03  d E =-.839886E+03  mag=     1.0000
  11 F= -.83991764E+03 E0= -.83991764E+03  d E =-.839918E+03  mag=     1.0000
  12 F= -.83993042E+03 E0= -.83993042E+03  d E =-.839930E+03  mag=     1.0000
  13 F= -.83994125E+03 E0= -.83994125E+03  d E =-.839941E+03  mag=     1.0000
  14 F= -.83995098E+03 E0= -.83995098E+03  d E =-.839951E+03  mag=     1.0000
  15 F= -.83997032E+03 E0= -.83997032E+03  d E =-.839970E+03  mag=     1.0000
  16 F= -.83998166E+03 E0= -.83998166E+03  d E =-.839982E+03  mag=     1.0000
  17 F= -.83999785E+03 E0= -.83999785E+03  d E =-.839998E+03  mag=     1.0000
  18 F= -.84000687E+03 E0= -.84000687E+03  d E =-.840007E+03  mag=     1.0000
  19 F= -.84000922E+03 E0= -.84000922E+03  d E =-.840009E+03  mag=     1.0000
  20 F= -.84000760E+03 E0= -.84000760E+03  d E =-.840008E+03  mag=     1.0000
  21 F= -.84001799E+03 E0= -.84001799E+03  d E =-.840018E+03  mag=     1.0000
  22 F= -.84002163E+03 E0= -.84002163E+03  d E =-.840022E+03  mag=     1.0000
  23 F= -.84002659E+03 E0= -.84002659E+03  d E =-.840027E+03  mag=     1.0000
  24 F= -.84003225E+03 E0= -.84003225E+03  d E =-.840032E+03  mag=     1.0000
  25 F= -.84003791E+03 E0= -.84003791E+03  d E =-.840038E+03  mag=     1.0000
  26 F= -.84004840E+03 E0= -.84004840E+03  d E =-.840048E+03  mag=     1.0000
  27 F= -.84005926E+03 E0= -.84005926E+03  d E =-.840059E+03  mag=     1.0000
  28 F= -.84006131E+03 E0= -.84006131E+03  d E =-.840061E+03  mag=     1.0000
  29 F= -.84008066E+03 E0= -.84008066E+03  d E =-.840081E+03  mag=     1.0000
  30 F= -.84009306E+03 E0= -.84009306E+03  d E =-.840093E+03  mag=     1.0000
  31 F= -.84010069E+03 E0= -.84010069E+03  d E =-.840101E+03  mag=     1.0000
  32 F= -.84010580E+03 E0= -.84010580E+03  d E =-.840106E+03  mag=     1.0000
  33 F= -.84010954E+03 E0= -.84010954E+03  d E =-.840110E+03  mag=     1.0000
   1 F= -.84011120E+03 E0= -.84011120E+03  d E =-.124501E-12  mag=     1.0000

       N       E                     dE             d eps       ncg     rms          rms(c)
DAV:   1    -0.840111203256E+03   -0.84011E+03   -0.90427E-05   810   0.231E-02    0.550E-03
DAV:   2    -0.840111204955E+03   -0.16990E-05   -0.84092E-06   735   0.850E-03    0.596E-03
DAV:   3    -0.840111205192E+03   -0.23653E-06   -0.30097E-06   720   0.497E-03    0.784E-03
DAV:   4    -0.840111204585E+03    0.60697E-06   -0.25167E-06   720   0.918E-03
   1 F= -.84011120E+03 E0= -.84011120E+03  d E =-.124501E-12  mag=     1.0000

  free  energy   TOTEN  =      -840.11120458 eV
  energy  without entropy=     -840.11120458  energy(sigma->0) =     -840.11120458
```

It has 1 hole more than the nominal charges would give. It started from PET-MAD's structure, with the bonds round one or two ions bent to hold the extra charge, slightly shaken. In 35 steps F fell by 1.43 eV, E0 ended at −840.1112 eV, and the largest force ended at 0.041 eV/Å. The cell's moment is 1.00 μB. The relaxation and the second sampling of k took 24 min of wall time on 60 CPU cores.

Its atoms are F 1 to 63, Mg 64, Ga 65 to 69 and Sb 70 to 84. These are the relaxed atoms nearest to the defect, and any others that moved far or hold much spin, with the moments that VASP found in their spheres.

| Atom | From the defect (Å) | Offset x, y, z (Å) | Moved (Å) | Moment (μB) |
|---|---|---|---|---|
| Mg64 (the defect's) | 0.00 | 0.00 0.00 0.00 | 0.06 | 0.00 |
| F21 | 1.93 | 1.21 1.25 0.84 | 0.09 | 0.00 |
| F19 | 1.95 | −1.21 0.14 1.53 | 0.08 | 0.00 |
| F8 | 1.96 | −1.32 −1.24 −0.75 | 0.12 | 0.00 |
| F3 | 2.00 | 0.91 −1.64 0.69 | 0.11 | 0.00 |
| F10 | 2.00 | −0.99 1.38 −1.06 | 0.14 | 0.00 |
| F16 | 2.06 | 1.28 0.16 −1.61 | 0.27 | 0.09 |
| F15 | 3.46 | 1.28 0.10 3.21 | 0.12 | 0.00 |
| F5 | 3.51 | −1.02 −0.81 −3.26 | 0.10 | 0.00 |
| F20 | 3.54 | −1.56 2.86 1.36 | 0.08 | 0.00 |
| Ga69 | 3.55 | −2.39 1.36 2.24 | 0.06 | 0.00 |
| Ga65 | 3.56 | 2.34 1.41 2.28 | 0.03 | 0.00 |
| F17 | 3.64 | 1.66 2.95 −1.35 | 0.08 | 0.12 |
| F9 | 3.73 | −0.19 −3.12 −2.03 | 0.15 | 0.00 |
| Sb73 | 3.80 | 2.41 1.59 −2.48 | 0.28 | 0.34 |
| Sb75 | 4.44 | 2.65 −2.82 −2.19 | 0.43 | 0.00 |
| F26 | 4.72 | 3.37 −0.03 −3.31 | 0.80 | 0.10 |
| F32 | 5.66 | 3.91 2.74 −3.04 | 0.56 | 0.10 |
| F53 | 6.04 | 2.33 −4.92 −2.62 | 0.44 | 0.00 |
| F22 | 6.74 | −3.95 1.27 5.31 | 0.34 | 0.00 |

VASP's levels round the last filled one were these, in eV.

```
 spin component 1
 k-point     1 :       0.2300   -0.2300   -0.2500
  band No.  band energies     occupation
    287       0.2376      1.00000
    288       0.2756      1.00000
    289       0.3709      1.00000
    290       0.4464      1.00000
    291       0.5207      1.00000
    292       1.2058      1.00000
    293       5.5901      0.00000
    294       5.7216      0.00000
    295       5.8108      0.00000
    296       5.9777      0.00000
    297       6.0354      0.00000
    298       6.0944      0.00000
 spin component 2
 k-point     1 :       0.2300   -0.2300   -0.2500
  band No.  band energies     occupation
    286       0.1614      1.00000
    287       0.2436      1.00000
    288       0.2838      1.00000
    289       0.3770      1.00000
    290       0.4515      1.00000
    291       0.5274      1.00000
    292       2.3828      0.00000
    293       5.6036      0.00000
    294       5.7429      0.00000
    295       5.8206      0.00000
    296       5.9911      0.00000
    297       6.0604      0.00000
```

The mean potential at the atoms differs from the perfect cell's so that +0.054 eV is added to each, and the perfect cell's highest filled level, 0.519 eV, is taken away. The shares are from VASP's projections on the atoms.

| Spin | Band | Level (eV) | Filling | Atoms spanned | Largest shares |
|---|---|---|---|---|---|
| up | 292 | 0.74 | 1.00 | 5.1 | Sb73 38%, F17 13%, F26 12% |
| up | 293 | 5.12 | 0.00 | 10.5 | Sb78 24%, Sb75 14%, Ga66 10% |
| down | 291 | 0.06 | 1.00 | 21.4 | Sb70 13%, Sb77 8%, Sb79 7% |
| down | 292 | 1.92 | 0.00 | 4.5 | Sb73 41%, F17 13%, F32 12% |

E_defect − E_perfect = −840.1112 − (−845.8696) = 5.758 eV.

With the second sampling of k the same atoms gave this.

```
   1 F= -.84006870E+03 E0= -.84006870E+03  d E =-.917730E-32  mag=     1.0000
```

There the difference is −840.0687 − (−845.8273) = 5.759 eV. The error bar is √(0.000² + 0.002²), which is rounded to 0.01 eV.

Against the pure elements, with E_F = 0, E_f = 5.758 + (−11.032) − (−4.028) = −1.25 ± 0.01 eV. It becomes −1.25 + (−3.90) − (−6.58) = 1.44 eV when F-rich and −1.25 + (−1.54) − (−5.01) = 2.22 eV when F-poor.

##### Charge −1

VASP printed this energy after each step of the relaxation, in eV, and then these last iterations.

```
   1 F= -.83815079E+03 E0= -.83815079E+03  d E =-.131765E-13
   1 F= -.83828239E+03 E0= -.83828239E+03  d E =-.838282E+03
   2 F= -.83886990E+03 E0= -.83886990E+03  d E =-.838870E+03
   3 F= -.83890955E+03 E0= -.83890955E+03  d E =-.838910E+03
   4 F= -.83895858E+03 E0= -.83895858E+03  d E =-.838959E+03
   5 F= -.83896636E+03 E0= -.83896636E+03  d E =-.838966E+03
   6 F= -.83897426E+03 E0= -.83897426E+03  d E =-.838974E+03
   7 F= -.83897706E+03 E0= -.83897706E+03  d E =-.838977E+03
   8 F= -.83897895E+03 E0= -.83897895E+03  d E =-.838979E+03
   9 F= -.83898014E+03 E0= -.83898014E+03  d E =-.838980E+03
  10 F= -.83898025E+03 E0= -.83898025E+03  d E =-.838980E+03
   1 F= -.83898052E+03 E0= -.83898052E+03  d E =-.699891E-25

       N       E                     dE             d eps       ncg     rms          rms(c)
DAV:   1    -0.839010466780E+03   -0.83901E+03   -0.15871E+00   664   0.379E+00    0.850E-01
DAV:   2    -0.838995938504E+03    0.14528E-01   -0.11470E-01   672   0.963E-01    0.552E-01
DAV:   3    -0.838983342153E+03    0.12596E-01   -0.15052E-02   640   0.606E-01    0.248E-01
DAV:   4    -0.838980685834E+03    0.26563E-02   -0.22550E-02   696   0.657E-01    0.124E-01
DAV:   5    -0.838980685756E+03    0.78078E-07   -0.59994E-03   768   0.270E-01    0.831E-02
DAV:   6    -0.838980524146E+03    0.16161E-03   -0.15111E-03   640   0.114E-01
   1 F= -.83898052E+03 E0= -.83898052E+03  d E =-.699891E-25

  free  energy   TOTEN  =      -838.98052415 eV
  energy  without entropy=     -838.98052415  energy(sigma->0) =     -838.98052415
```

At this charge every ion could keep its nominal one. It started from the perfect crystal's positions, slightly shaken. In 12 steps F fell by 0.83 eV, E0 ended at −838.9805 eV, and the largest force ended at 0.043 eV/Å. Its electrons are even in number, and this run had no unpaired spins. The relaxation and the second sampling of k took 17 min of wall time on 16 CPU cores.

Its atoms are F 1 to 63, Mg 64, Ga 65 to 69 and Sb 70 to 84. These are the relaxed atoms nearest to the defect, and any others that moved far.

| Atom | From the defect (Å) | Offset x, y, z (Å) | Moved (Å) |
|---|---|---|---|
| Mg64 (the defect's) | 0.00 | 0.00 0.00 0.00 | 0.06 |
| F21 | 1.93 | 1.18 1.24 0.90 | 0.09 |
| F8 | 1.97 | −1.39 −1.21 −0.69 | 0.07 |
| F16 | 1.99 | 1.26 0.16 −1.54 | 0.28 |
| F3 | 2.00 | 0.87 −1.66 0.70 | 0.13 |
| F10 | 2.01 | −1.04 1.43 −0.95 | 0.08 |
| F19 | 2.01 | −1.22 0.19 1.58 | 0.05 |
| F15 | 3.47 | 1.29 0.01 3.22 | 0.03 |
| F5 | 3.48 | −1.11 −0.78 −3.20 | 0.04 |
| Ga65 | 3.56 | 2.29 1.41 2.33 | 0.04 |
| F17 | 3.59 | 1.62 2.95 −1.25 | 0.03 |
| F29 | 3.60 | 3.34 −1.23 −0.59 | 0.06 |
| F9 | 3.62 | −0.19 −3.07 −1.91 | 0.06 |
| Ga69 | 3.64 | −2.44 1.36 2.34 | 0.04 |

VASP's levels round the last filled one were these, in eV.

```
 k-point     1 :       0.2300   -0.2300   -0.2500
  band No.  band energies     occupation
    287       0.2379      2.00000
    288       0.2625      2.00000
    289       0.3428      2.00000
    290       0.3958      2.00000
    291       0.4414      2.00000
    292       0.6570      2.00000
    293       5.7342      0.00000
    294       5.8099      0.00000
    295       5.8519      0.00000
    296       5.9233      0.00000
    297       6.0953      0.00000
    298       6.1550      0.00000
```

The mean potential at the atoms differs from the perfect cell's so that +0.011 eV is added to each, and the perfect cell's highest filled level, 0.519 eV, is taken away. The shares are from VASP's projections on the atoms.

| Band | Level (eV) | Filling | Atoms spanned | Largest shares |
|---|---|---|---|---|
| 292 | 0.15 | 1.00 | 6.3 | Sb73 30%, F32 18%, F16 15% |
| 293 | 5.23 | 0.00 | 27.9 | Ga68 9%, Ga66 7%, Sb80 7% |

VASP's potentials at the atoms were these, in eV.

```
       1 -81.4118       2 -81.3483       3 -81.2212       4 -81.5732       5 -81.8928
       6 -81.1251       7 -81.5440       8 -81.2005       9 -81.0604      10 -81.5869
      11 -81.3261      12 -81.8082      13 -81.2050      14 -81.6331      15 -81.9209
      16 -80.4002      17 -81.0897      18 -81.7116      19 -80.9198      20 -81.7431
      21 -81.0243      22 -81.4214      23 -81.2456      24 -81.5951      25 -81.4955
      26 -81.9349      27 -81.1866      28 -81.7799      29 -81.8334      30 -81.1221
      31 -82.0143      32 -80.6842      33 -81.7541      34 -81.1829      35 -81.8003
      36 -81.8244      37 -80.9171      38 -81.2794      39 -81.8530      40 -81.7168
      41 -81.7555      42 -81.8720      43 -81.3944      44 -81.3543      45 -81.7096
      46 -81.5632      47 -81.9191      48 -81.1986      49 -81.6154      50 -81.7882
      51 -81.1342      52 -82.0618      53 -81.4021      54 -81.5645      55 -81.0868
      56 -81.8216      57 -81.9376      58 -80.9059      59 -81.2094      60 -81.6851
      61 -81.7828      62 -81.3739      63 -81.8155      64 -40.2075      65 -72.2076
      66 -72.3799      67 -72.2926      68 -72.4082      69 -72.1686      70 -96.1415
      71 -96.4743      72 -96.2665      73 -96.0317      74 -96.3837      75 -96.3254
      76 -96.2227      77 -96.2655      78 -96.3589      79 -96.3818      80 -96.3129
      81 -96.4164      82 -96.2311      83 -96.1711      84 -96.4217
```

The point-charge model gives +0.188 eV for the images. Beyond 5.23 Å the 41 far atoms' potentials differ from the model's by −0.009 V, with a scatter of 0.130 V. So E_corr = 0.188 − (−1)(−0.009) = +0.179 eV.

E_defect − E_perfect = −838.9805 − (−845.8696) = 6.889 eV.

With the second sampling of k the same atoms gave this.

```
   1 F= -.83893778E+03 E0= -.83893778E+03  d E =-.782905E-28
```

There the difference is −838.9378 − (−845.8273) = 6.890 eV. The error bar is √(0.000² + 0.130² + 0.001²), which is rounded to 0.13 eV.

Against the pure elements, with E_F = 0, E_f = 6.889 + (0.179) + (−11.032) − (−4.028) + (−1)(−0.022) = 0.09 ± 0.13 eV. It becomes 0.09 + (−3.90) − (−6.58) = 2.77 eV when F-rich and 0.09 + (−1.54) − (−5.01) = 3.56 eV when F-poor.

##### Its transition levels

Its lowest states cross where E_F = (0.09 − (−3.65))/2 = 1.87 eV, from +1 to −1.

#### The H interstitial, from void 5

##### Charge +1

VASP printed this energy after each step of the relaxation, in eV, and then these last iterations.

```
   1 F= -.85183932E+03 E0= -.85183932E+03  d E =-.539479E-32
   1 F= -.85193780E+03 E0= -.85193780E+03  d E =-.851938E+03
   2 F= -.85204101E+03 E0= -.85204101E+03  d E =-.852041E+03
   3 F= -.85207052E+03 E0= -.85207052E+03  d E =-.852071E+03
   4 F= -.85209401E+03 E0= -.85209401E+03  d E =-.852094E+03
   5 F= -.85211462E+03 E0= -.85211462E+03  d E =-.852115E+03
   6 F= -.85212710E+03 E0= -.85212710E+03  d E =-.852127E+03
   7 F= -.85213688E+03 E0= -.85213688E+03  d E =-.852137E+03
   8 F= -.85214162E+03 E0= -.85214162E+03  d E =-.852142E+03
   9 F= -.85214632E+03 E0= -.85214632E+03  d E =-.852146E+03
  10 F= -.85214915E+03 E0= -.85214915E+03  d E =-.852149E+03
  11 F= -.85215071E+03 E0= -.85215071E+03  d E =-.852151E+03
  12 F= -.85215169E+03 E0= -.85215169E+03  d E =-.852152E+03
  13 F= -.85215268E+03 E0= -.85215268E+03  d E =-.852153E+03
  14 F= -.85215354E+03 E0= -.85215354E+03  d E =-.852154E+03
   1 F= -.85215392E+03 E0= -.85215392E+03  d E =-.263571E-32

       N       E                     dE             d eps       ncg     rms          rms(c)
...
DAV:   2    -0.852172151753E+03    0.20939E-01   -0.15064E-01   672   0.116E+00    0.650E-01
DAV:   3    -0.852156030619E+03    0.16121E-01   -0.23692E-02   672   0.708E-01    0.261E-01
DAV:   4    -0.852154021534E+03    0.20091E-02   -0.25948E-02   784   0.772E-01    0.131E-01
DAV:   5    -0.852154184183E+03   -0.16265E-03   -0.62564E-03   728   0.243E-01    0.113E-01
DAV:   6    -0.852153956207E+03    0.22798E-03   -0.25750E-03   744   0.163E-01    0.550E-02
DAV:   7    -0.852153923123E+03    0.33084E-04   -0.30538E-04   376   0.725E-02
   1 F= -.85215392E+03 E0= -.85215392E+03  d E =-.263571E-32

  free  energy   TOTEN  =      -852.15392312 eV
  energy  without entropy=     -852.15392312  energy(sigma->0) =     -852.15392312
```

At this charge every ion could keep its nominal one. It started from PET-MAD's structure, slightly shaken. In 16 steps F fell by 0.31 eV, E0 ended at −852.1539 eV, and the largest force ended at 0.029 eV/Å. Its electrons are even in number, and this run had no unpaired spins. The relaxation and the second sampling of k took 19 min of wall time on 16 CPU cores.

Its atoms are H 1, F 2 to 64, Ga 65 to 70 and Sb 71 to 85. These are the relaxed atoms nearest to the defect, and any others that moved far.

| Atom | From the defect (Å) | Offset x, y, z (Å) | Moved (Å) |
|---|---|---|---|
| H1 (the defect's) | 0.00 | 0.00 0.00 0.00 |  |
| F10 | 0.99 | −0.40 −0.39 0.82 | 0.51 |
| F14 | 1.44 | 0.66 0.71 −1.06 | 0.49 |
| F15 | 2.31 | −1.86 −0.56 −1.25 | 0.38 |
| F6 | 2.48 | −1.65 1.85 −0.10 | 0.38 |
| Sb76 | 2.80 | 2.62 0.08 0.97 | 0.10 |
| F29 | 2.83 | 0.03 −2.60 −1.13 | 0.14 |
| Sb71 | 2.83 | −2.68 0.38 0.84 | 0.59 |
| Sb73 | 2.93 | −0.59 1.82 −2.22 | 0.16 |
| F17 | 3.02 | 0.87 2.37 1.66 | 0.08 |
| F9 | 3.15 | −1.59 1.23 2.43 | 0.13 |
| F36 | 3.37 | 3.14 −0.60 −1.07 | 0.06 |
| F26 | 3.44 | −0.33 −1.08 −3.25 | 0.03 |
| F2 | 3.54 | 0.16 3.32 −1.24 | 0.12 |
| F59 | 4.68 | −3.88 2.06 1.61 | 0.42 |

VASP's levels round the last filled one were these, in eV.

```
 k-point     1 :       0.2300   -0.2300   -0.2500
  band No.  band energies     occupation
    292       0.3019      2.00000
    293       0.3692      2.00000
    294       0.3943      2.00000
    295       0.4074      2.00000
    296       0.5074      2.00000
    297       0.5697      2.00000
    298       5.6277      0.00000
    299       5.7892      0.00000
    300       5.8670      0.00000
    301       5.9598      0.00000
    302       6.0356      0.00000
    303       6.0691      0.00000
```

The mean potential at the atoms differs from the perfect cell's so that +0.008 eV is added to each, and the perfect cell's highest filled level, 0.519 eV, is taken away. The shares are from VASP's projections on the atoms.

| Band | Level (eV) | Filling | Atoms spanned | Largest shares |
|---|---|---|---|---|
| 297 | 0.06 | 1.00 | 16.5 | Sb78 15%, Sb80 10%, F49 9% |
| 298 | 5.12 | 0.00 | 21.8 | Ga69 13%, Sb84 9%, Sb71 8% |

VASP's potentials at the atoms were these, in eV.

```
       1 -39.2085       2 -81.2894       3 -81.0417       4 -81.4324       5 -81.4432
       6 -81.9644       7 -81.2971       8 -81.5115       9 -81.6440      10 -82.1735
      11 -81.8865      12 -81.6799      13 -81.6227      14 -81.6310      15 -81.2917
      16 -81.8937      17 -80.6957      18 -81.0692      19 -81.4371      20 -81.6561
      21 -81.4899      22 -81.7179      23 -81.1340      24 -81.1626      25 -81.3403
      26 -81.2533      27 -81.7685      28 -81.3788      29 -81.4358      30 -81.8225
      31 -81.2276      32 -81.8072      33 -81.1130      34 -81.6804      35 -81.0063
      36 -81.6547      37 -81.9882      38 -80.7284      39 -81.2747      40 -81.2846
      41 -81.6961      42 -81.5741      43 -81.8359      44 -81.3614      45 -81.1383
      46 -81.4959      47 -81.3316      48 -81.8396      49 -81.0936      50 -81.6761
      51 -81.7640      52 -81.2336      53 -81.9911      54 -81.2948      55 -81.2554
      56 -81.5280      57 -81.6520      58 -81.7882      59 -81.7723      60 -81.3478
      61 -81.5000      62 -81.7376      63 -81.5614      64 -81.8838      65 -72.1857
      66 -72.2787      67 -72.2034      68 -72.2553      69 -72.4712      70 -72.1809
      71 -96.6721      72 -96.0515      73 -96.3459      74 -96.0705      75 -96.2380
      76 -96.1728      77 -96.1726      78 -96.0248      79 -96.2722      80 -96.0654
      81 -96.2333      82 -96.1212      83 -96.3146      84 -96.3810      85 -96.2566
```

The point-charge model gives +0.188 eV for the images. Beyond 5.23 Å the 48 far atoms' potentials differ from the model's by +0.029 V, with a scatter of 0.142 V. So E_corr = 0.188 − (+1)(0.029) = +0.159 eV.

E_defect − E_perfect = −852.1539 − (−845.8696) = −6.284 eV.

With the second sampling of k the same atoms gave this.

```
   1 F= -.85210932E+03 E0= -.85210932E+03  d E =-.434841E-12
```

There the difference is −852.1093 − (−845.8273) = −6.282 eV. The error bar is √(0.002² + 0.142² + 0.001²), which is rounded to 0.14 eV.

Against the pure elements, with E_F = 0, E_f = −6.284 + (0.159) − (−3.410) + (+1)(−0.022) = −2.74 ± 0.14 eV. It becomes −2.74 − (−0.76) = −1.98 eV when F-rich and −2.74 − (0.00) = −2.74 eV when F-poor.

##### Charge 0

VASP printed this energy after each step of the relaxation, in eV, and then these last iterations.

```
   1 F= -.84601668E+03 E0= -.84601665E+03  d E =-.696538E-04  mag=    -1.0000
   1 F= -.84648073E+03 E0= -.84648073E+03  d E =-.846481E+03  mag=    -1.0000
   2 F= -.84670277E+03 E0= -.84670277E+03  d E =-.846703E+03  mag=    -1.0000
   3 F= -.84701278E+03 E0= -.84701278E+03  d E =-.847013E+03  mag=    -1.0000
   4 F= -.84715761E+03 E0= -.84715761E+03  d E =-.847158E+03  mag=    -1.0000
   5 F= -.84723317E+03 E0= -.84723317E+03  d E =-.847233E+03  mag=    -1.0000
   6 F= -.84727117E+03 E0= -.84727117E+03  d E =-.847271E+03  mag=    -1.0000
   7 F= -.84729101E+03 E0= -.84729101E+03  d E =-.847291E+03  mag=    -1.0000
   8 F= -.84730455E+03 E0= -.84730455E+03  d E =-.847305E+03  mag=    -1.0000
   9 F= -.84731166E+03 E0= -.84731166E+03  d E =-.847312E+03  mag=    -1.0000
  10 F= -.84731585E+03 E0= -.84731585E+03  d E =-.847316E+03  mag=    -1.0000
  11 F= -.84731827E+03 E0= -.84731827E+03  d E =-.847318E+03  mag=    -1.0000
  12 F= -.84731853E+03 E0= -.84731853E+03  d E =-.847319E+03  mag=    -1.0000
  13 F= -.84732039E+03 E0= -.84732039E+03  d E =-.847320E+03  mag=    -1.0000
   1 F= -.84732117E+03 E0= -.84732117E+03  d E =-.602583E-36  mag=    -1.0000

       N       E                     dE             d eps       ncg     rms          rms(c)
DAV:   1    -0.847321165708E+03   -0.84732E+03   -0.68853E-05   810   0.266E-02    0.344E-03
DAV:   2    -0.847321164883E+03    0.82474E-06   -0.70438E-06   720   0.984E-03    0.354E-03
DAV:   3    -0.847321165299E+03   -0.41583E-06   -0.22022E-06   720   0.466E-03    0.399E-03
DAV:   4    -0.847321165364E+03   -0.64960E-07   -0.89474E-07   720   0.327E-03
   1 F= -.84732117E+03 E0= -.84732117E+03  d E =-.602583E-36  mag=    -1.0000

  free  energy   TOTEN  =      -847.32116536 eV
  energy  without entropy=     -847.32116536  energy(sigma->0) =     -847.32116536
```

It has 1 electron more than the nominal charges would give. It started from PET-MAD's structure, with the bonds round one or two ions bent to hold the extra charge, slightly shaken. In 15 steps F fell by 1.30 eV, E0 ended at −847.3212 eV, and the largest force ended at 0.046 eV/Å. The cell's moment is −1.00 μB. The relaxation and the second sampling of k took 19 min of wall time on 60 CPU cores.

Its atoms are H 1, F 2 to 64, Ga 65 to 70 and Sb 71 to 85. These are the relaxed atoms nearest to the defect, and any others that moved far or hold much spin, with the moments that VASP found in their spheres.

| Atom | From the defect (Å) | Offset x, y, z (Å) | Moved (Å) | Moment (μB) |
|---|---|---|---|---|
| H1 (the defect's) | 0.00 | 0.00 0.00 0.00 |  | 0.00 |
| F10 | 0.96 | −0.17 −0.47 0.82 | 0.67 | −0.02 |
| F14 | 1.59 | 0.67 0.97 −1.07 | 0.29 | 0.00 |
| F15 | 2.19 | −1.64 −0.37 −1.40 | 0.43 | −0.02 |
| F6 | 2.52 | −1.66 1.89 −0.07 | 0.27 | −0.01 |
| F29 | 2.77 | −0.05 −2.53 −1.13 | 0.07 | 0.00 |
| Sb76 | 2.78 | 2.55 0.17 1.08 | 0.17 | 0.00 |
| Sb73 | 2.93 | −0.76 1.95 −2.05 | 0.15 | 0.00 |
| Sb71 | 3.03 | −2.85 0.40 0.97 | 0.56 | −0.42 |
| F17 | 3.13 | 0.82 2.46 1.75 | 0.14 | 0.00 |
| F9 | 3.15 | −1.54 1.20 2.47 | 0.34 | −0.01 |
| F36 | 3.23 | 3.04 −0.49 −0.99 | 0.02 | 0.00 |
| F54 | 3.44 | 2.14 −2.64 0.50 | 0.07 | 0.00 |
| F39 | 3.50 | −0.14 −2.80 2.10 | 0.19 | 0.00 |
| F33 | 3.79 | −2.45 −2.87 0.31 | 0.31 | −0.01 |
| F59 | 5.31 | −4.06 2.94 1.77 | 0.34 | −0.03 |

VASP's levels round the last filled one were these, in eV.

```
 spin component 1
 k-point     1 :       0.2300   -0.2300   -0.2500
  band No.  band energies     occupation
    292       0.3394      1.00000
    293       0.3901      1.00000
    294       0.4288      1.00000
    295       0.4431      1.00000
    296       0.5447      1.00000
    297       0.6379      1.00000
    298       5.5666      0.00000
    299       5.7783      0.00000
    300       5.8349      0.00000
    301       5.9212      0.00000
    302       5.9974      0.00000
    303       6.0846      0.00000
 spin component 2
 k-point     1 :       0.2300   -0.2300   -0.2500
  band No.  band energies     occupation
    293       0.3706      1.00000
    294       0.4196      1.00000
    295       0.4245      1.00000
    296       0.5391      1.00000
    297       0.6266      1.00000
    298       3.9497      1.00000
    299       5.7162      0.00000
    300       5.7913      0.00000
    301       5.8967      0.00000
    302       5.9619      0.00000
    303       6.0485      0.00000
    304       6.1503      0.00000
```

The mean potential at the atoms differs from the perfect cell's so that −0.025 eV is added to each, and the perfect cell's highest filled level, 0.519 eV, is taken away. The shares are from VASP's projections on the atoms.

| Spin | Band | Level (eV) | Filling | Atoms spanned | Largest shares |
|---|---|---|---|---|---|
| up | 297 | 0.09 | 1.00 | 16.8 | Sb73 16%, Sb80 9%, F15 8% |
| up | 298 | 5.02 | 0.00 | 5.8 | Sb71 40%, Ga69 7%, F59 3% |
| down | 298 | 3.41 | 1.00 | 1.9 | Sb71 72%, F59 6%, F15 4% |
| down | 299 | 5.17 | 0.00 | 28.8 | Ga65 10%, Sb71 7%, Ga66 6% |

E_defect − E_perfect = −847.3212 − (−845.8696) = −1.452 eV.

With the second sampling of k the same atoms gave this.

```
   1 F= -.84727828E+03 E0= -.84727828E+03  d E =-.288730E-16  mag=    -1.0000
```

There the difference is −847.2783 − (−845.8273) = −1.451 eV. The error bar is √(0.001² + 0.001²), which is rounded to 0.01 eV.

Against the pure elements, with E_F = 0, E_f = −1.452 − (−3.410) = 1.96 ± 0.01 eV. It becomes 1.96 − (−0.76) = 2.72 eV when F-rich and 1.96 − (0.00) = 1.96 eV when F-poor.

##### Charge −1, started in void 2, away from the host's anions

VASP printed this energy after each step of the relaxation, in eV, and then these last iterations.

```
   1 F= -.84137014E+03 E0= -.84137014E+03  d E =-.436989E-14
   1 F= -.84232803E+03 E0= -.84232803E+03  d E =-.842328E+03
   2 F= -.84283539E+03 E0= -.84283539E+03  d E =-.842835E+03
   3 F= -.84313978E+03 E0= -.84313978E+03  d E =-.843140E+03
   4 F= -.84344659E+03 E0= -.84344659E+03  d E =-.843447E+03
   5 F= -.84366191E+03 E0= -.84366191E+03  d E =-.843662E+03
   6 F= -.84376685E+03 E0= -.84376685E+03  d E =-.843767E+03
   7 F= -.84401271E+03 E0= -.84401271E+03  d E =-.844013E+03
   8 F= -.84423186E+03 E0= -.84423186E+03  d E =-.844232E+03
   9 F= -.84441229E+03 E0= -.84441229E+03  d E =-.844412E+03
  10 F= -.84456119E+03 E0= -.84456119E+03  d E =-.844561E+03
  11 F= -.84464274E+03 E0= -.84464274E+03  d E =-.844643E+03
  12 F= -.84467677E+03 E0= -.84467677E+03  d E =-.844677E+03
  13 F= -.84471410E+03 E0= -.84471410E+03  d E =-.844714E+03
  14 F= -.84474344E+03 E0= -.84474344E+03  d E =-.844743E+03
  15 F= -.84475436E+03 E0= -.84475436E+03  d E =-.844754E+03
  16 F= -.84476166E+03 E0= -.84476166E+03  d E =-.844762E+03
  17 F= -.84476764E+03 E0= -.84476764E+03  d E =-.844768E+03
  18 F= -.84477216E+03 E0= -.84477216E+03  d E =-.844772E+03
  19 F= -.84477619E+03 E0= -.84477619E+03  d E =-.844776E+03
  20 F= -.84477978E+03 E0= -.84477978E+03  d E =-.844780E+03
  21 F= -.84478123E+03 E0= -.84478123E+03  d E =-.844781E+03
  22 F= -.84478624E+03 E0= -.84478624E+03  d E =-.844786E+03
  23 F= -.84479045E+03 E0= -.84479045E+03  d E =-.844790E+03
  24 F= -.84479690E+03 E0= -.84479690E+03  d E =-.844797E+03
  25 F= -.84480471E+03 E0= -.84480471E+03  d E =-.844805E+03
  26 F= -.84481268E+03 E0= -.84481268E+03  d E =-.844813E+03
  27 F= -.84482465E+03 E0= -.84482465E+03  d E =-.844825E+03
  28 F= -.84482456E+03 E0= -.84482456E+03  d E =-.844825E+03
  29 F= -.84484206E+03 E0= -.84484206E+03  d E =-.844842E+03
  30 F= -.84485089E+03 E0= -.84485089E+03  d E =-.844851E+03
  31 F= -.84486163E+03 E0= -.84486163E+03  d E =-.844862E+03
  32 F= -.84486608E+03 E0= -.84486608E+03  d E =-.844866E+03
  33 F= -.84486904E+03 E0= -.84486904E+03  d E =-.844869E+03
  34 F= -.84487231E+03 E0= -.84487231E+03  d E =-.844872E+03
   1 F= -.84487401E+03 E0= -.84487401E+03  d E =-.337739E-27

       N       E                     dE             d eps       ncg     rms          rms(c)
...
DAV:   4    -0.844876352026E+03   -0.16321E-01   -0.25968E-01   656   0.137E+00    0.503E-01
DAV:   5    -0.844874760765E+03    0.15913E-02   -0.24671E-02   856   0.560E-01    0.297E-01
DAV:   6    -0.844874415209E+03    0.34556E-03   -0.10407E-02   712   0.368E-01    0.156E-01
DAV:   7    -0.844874176047E+03    0.23916E-03   -0.14887E-03   680   0.165E-01    0.116E-01
DAV:   8    -0.844873916902E+03    0.25914E-03   -0.36585E-03   800   0.320E-01    0.760E-02
DAV:   9    -0.844874006715E+03   -0.89813E-04   -0.13262E-03   600   0.963E-02
   1 F= -.84487401E+03 E0= -.84487401E+03  d E =-.337739E-27

  free  energy   TOTEN  =      -844.87400671 eV
  energy  without entropy=     -844.87400671  energy(sigma->0) =     -844.87400671
```

It has 2 electrons more than the nominal charges would give. It started from the perfect crystal's positions, slightly shaken. In 36 steps F fell by 3.50 eV, E0 ended at −844.8740 eV, and the largest force ended at 0.064 eV/Å. Its electrons are even in number, and this run had no unpaired spins. The relaxation and the second sampling of k took 34 min of wall time on 16 CPU cores.

Its atoms are H 1, F 2 to 64, Ga 65 to 70 and Sb 71 to 85. These are the relaxed atoms nearest to the defect, and any others that moved far.

| Atom | From the defect (Å) | Offset x, y, z (Å) | Moved (Å) |
|---|---|---|---|
| H1 (the defect's) | 0.00 | 0.00 0.00 0.00 |  |
| Sb83 | 1.70 | 1.13 1.01 0.79 | 0.57 |
| F57 | 2.54 | −0.42 −1.86 1.68 | 0.16 |
| F5 | 2.61 | 0.84 −2.42 −0.52 | 0.22 |
| F16 | 2.63 | 2.22 0.91 −1.07 | 0.29 |
| F7 | 2.63 | −0.50 2.58 −0.20 | 0.07 |
| F56 | 2.64 | 2.17 −0.56 1.39 | 0.41 |
| F48 | 2.70 | −0.16 0.59 2.63 | 0.08 |
| F20 | 2.88 | −0.30 1.27 −2.57 | 0.06 |
| F58 | 2.89 | −2.54 1.05 −0.91 | 0.09 |
| F35 | 2.93 | −2.52 −0.25 1.47 | 0.12 |
| F3 | 3.15 | −1.61 −2.05 −1.77 | 0.04 |
| Ga70 | 3.36 | −1.53 2.44 −1.72 | 0.09 |
| Sb75 | 3.60 | −0.37 −3.55 0.49 | 0.13 |
| F44 | 4.09 | 0.48 3.19 2.50 | 1.60 |
| Sb79 | 5.20 | −1.22 3.54 3.60 | 0.40 |
| F54 | 6.26 | −0.31 5.29 3.34 | 0.82 |
| F39 | 6.46 | 1.31 −4.18 −4.74 | 0.67 |

VASP's levels round the last filled one were these, in eV.

```
 k-point     1 :       0.2300   -0.2300   -0.2500
  band No.  band energies     occupation
    293       0.2884      2.00000
    294       0.3648      2.00000
    295       0.5486      2.00000
    296       0.5871      2.00000
    297       0.7820      2.00000
    298       1.4922      2.00000
    299       5.6980      0.00000
    300       5.8866      0.00000
    301       5.9249      0.00000
    302       6.0096      0.00000
    303       6.0349      0.00000
    304       6.1586      0.00000
```

The mean potential at the atoms differs from the perfect cell's so that −0.042 eV is added to each, and the perfect cell's highest filled level, 0.519 eV, is taken away. The shares are from VASP's projections on the atoms.

| Band | Level (eV) | Filling | Atoms spanned | Largest shares |
|---|---|---|---|---|
| 297 | 0.22 | 1.00 | 10.5 | Sb79 20%, F39 15%, Sb77 12% |
| 298 | 0.93 | 1.00 | 4.1 | Sb83 45%, H1 14%, F56 12% |
| 299 | 5.14 | 0.00 | 33.5 | Ga65 8%, Ga69 6%, Ga70 5% |

VASP's potentials at the atoms were these, in eV.

```
       1 -34.8881       2 -81.2846       3 -81.1978       4 -81.2932       5 -81.2641
       6 -81.9463       7 -80.9564       8 -81.7324       9 -81.6089      10 -81.1066
      11 -81.9366      12 -81.2616      13 -81.6060      14 -81.1272      15 -81.7756
      16 -81.5694      17 -80.8874      18 -81.2848      19 -81.5486      20 -81.6958
      21 -81.5772      22 -81.7683      23 -81.1808      24 -80.8848      25 -81.6030
      26 -81.6023      27 -81.6736      28 -81.0606      29 -81.4749      30 -81.5825
      31 -80.9938      32 -81.9552      33 -81.4412      34 -81.4873      35 -81.0530
      36 -81.6344      37 -81.8879      38 -80.4656      39 -80.7309      40 -81.6462
      41 -81.7697      42 -81.7093      43 -81.8477      44 -80.6944      45 -81.2165
      46 -81.6272      47 -81.5668      48 -81.7586      49 -81.0393      50 -81.7950
      51 -81.6231      52 -80.8784      53 -81.9536      54 -81.5891      55 -81.7842
      56 -80.7535      57 -81.5796      58 -81.6560      59 -81.0328      60 -81.3090
      61 -81.5707      62 -81.7625      63 -81.6885      64 -81.7779      65 -72.2719
      66 -72.2738      67 -72.2167      68 -72.2773      69 -72.3515      70 -72.2371
      71 -96.2919      72 -96.3503      73 -96.2062      74 -96.3392      75 -96.2825
      76 -96.1624      77 -96.1491      78 -96.0534      79 -96.1329      80 -96.3618
      81 -96.1299      82 -96.2937      83 -95.1566      84 -96.2899      85 -96.4472
```

The point-charge model gives +0.188 eV for the images. Beyond 5.23 Å the 43 far atoms' potentials differ from the model's by −0.054 V, with a scatter of 0.127 V. So E_corr = 0.188 − (−1)(−0.054) = +0.134 eV.

E_defect − E_perfect = −844.8740 − (−845.8696) = 0.996 eV.

With the second sampling of k the same atoms gave this.

```
   1 F= -.84483304E+03 E0= -.84483304E+03  d E =-.335606E-14
```

There the difference is −844.8330 − (−845.8273) = 0.994 eV. The error bar is √(0.001² + 0.127² + 0.002²), which is rounded to 0.13 eV.

Against the pure elements, with E_F = 0, E_f = 0.996 + (0.134) − (−3.410) + (−1)(−0.022) = 4.56 ± 0.13 eV. It becomes 4.56 − (−0.76) = 5.32 eV when F-rich and 4.56 − (0.00) = 4.56 eV when F-poor.

##### Charge −1, another start

VASP printed this energy after each step of the relaxation, in eV, and then these last iterations.

```
   1 F= -.84043438E+03 E0= -.84043125E+03  d E =-.626457E-02
   1 F= -.84082337E+03 E0= -.84082337E+03  d E =-.840823E+03
   2 F= -.84100734E+03 E0= -.84100734E+03  d E =-.841007E+03
   3 F= -.84120144E+03 E0= -.84120144E+03  d E =-.841201E+03
   4 F= -.84139735E+03 E0= -.84139735E+03  d E =-.841397E+03
   5 F= -.84166779E+03 E0= -.84166779E+03  d E =-.841668E+03
   6 F= -.84202410E+03 E0= -.84202410E+03  d E =-.842024E+03
   7 F= -.84235581E+03 E0= -.84235581E+03  d E =-.842356E+03
   8 F= -.84251399E+03 E0= -.84251399E+03  d E =-.842514E+03
   9 F= -.84283909E+03 E0= -.84283909E+03  d E =-.842839E+03
  10 F= -.84270486E+03 E0= -.84270486E+03  d E =-.842705E+03
  11 F= -.84301653E+03 E0= -.84301653E+03  d E =-.843017E+03
  12 F= -.84307041E+03 E0= -.84307041E+03  d E =-.843070E+03
  13 F= -.84317820E+03 E0= -.84317820E+03  d E =-.843178E+03
  14 F= -.84321628E+03 E0= -.84321628E+03  d E =-.843216E+03
  15 F= -.84326353E+03 E0= -.84326353E+03  d E =-.843264E+03
  16 F= -.84329503E+03 E0= -.84329503E+03  d E =-.843295E+03
  17 F= -.84333182E+03 E0= -.84333182E+03  d E =-.843332E+03
  18 F= -.84337434E+03 E0= -.84337434E+03  d E =-.843374E+03
  19 F= -.84343822E+03 E0= -.84343822E+03  d E =-.843438E+03
  20 F= -.84352418E+03 E0= -.84352418E+03  d E =-.843524E+03
  21 F= -.84355947E+03 E0= -.84355947E+03  d E =-.843559E+03
  22 F= -.84363639E+03 E0= -.84363639E+03  d E =-.843636E+03
  23 F= -.84367072E+03 E0= -.84367072E+03  d E =-.843671E+03
  24 F= -.84370196E+03 E0= -.84370196E+03  d E =-.843702E+03
  25 F= -.84372206E+03 E0= -.84372206E+03  d E =-.843722E+03
  26 F= -.84377121E+03 E0= -.84377121E+03  d E =-.843771E+03
  27 F= -.84379813E+03 E0= -.84379813E+03  d E =-.843798E+03
  28 F= -.84382377E+03 E0= -.84382377E+03  d E =-.843824E+03
  29 F= -.84384692E+03 E0= -.84384692E+03  d E =-.843847E+03
  30 F= -.84386326E+03 E0= -.84386326E+03  d E =-.843863E+03
  31 F= -.84387650E+03 E0= -.84387650E+03  d E =-.843877E+03
  32 F= -.84388542E+03 E0= -.84388542E+03  d E =-.843885E+03
  33 F= -.84388969E+03 E0= -.84388969E+03  d E =-.843890E+03
  34 F= -.84389108E+03 E0= -.84389108E+03  d E =-.843891E+03
  35 F= -.84389243E+03 E0= -.84389243E+03  d E =-.843892E+03
   1 F= -.84389379E+03 E0= -.84389379E+03  d E =-.205641E-12

       N       E                     dE             d eps       ncg     rms          rms(c)
...
DAV:   2    -0.843942744789E+03    0.65226E-01   -0.36709E-01   632   0.158E+00    0.107E+00
DAV:   3    -0.843896552617E+03    0.46192E-01   -0.66724E-02   656   0.111E+00    0.376E-01
DAV:   4    -0.843894281472E+03    0.22711E-02   -0.64700E-02   688   0.873E-01    0.222E-01
DAV:   5    -0.843894085984E+03    0.19549E-03   -0.11605E-02   816   0.356E-01    0.133E-01
DAV:   6    -0.843893842933E+03    0.24305E-03   -0.43359E-03   648   0.188E-01    0.782E-02
DAV:   7    -0.843893793862E+03    0.49070E-04   -0.60187E-04   432   0.959E-02
   1 F= -.84389379E+03 E0= -.84389379E+03  d E =-.205641E-12

  free  energy   TOTEN  =      -843.89379386 eV
  energy  without entropy=     -843.89379386  energy(sigma->0) =     -843.89379386
```

It has 2 electrons more than the nominal charges would give. It started from PET-MAD's structure, slightly shaken. In 37 steps F fell by 3.46 eV, E0 ended at −843.8938 eV, and the largest force ended at 0.061 eV/Å. Its electrons are even in number, and this run had no unpaired spins. The relaxation and the second sampling of k took 46 min of wall time on 16 CPU cores.

Its atoms are H 1, F 2 to 64, Ga 65 to 70 and Sb 71 to 85. These are the relaxed atoms nearest to the defect, and any others that moved far.

| Atom | From the defect (Å) | Offset x, y, z (Å) | Moved (Å) |
|---|---|---|---|
| H1 (the defect's) | 0.00 | 0.00 0.00 0.00 |  |
| F10 | 0.97 | 0.36 0.09 0.89 | 0.03 |
| F15 | 1.51 | −0.54 0.00 −1.41 | 0.26 |
| F6 | 2.73 | −0.50 2.63 −0.55 | 0.33 |
| F33 | 2.75 | −1.51 −2.29 −0.20 | 0.29 |
| F29 | 2.88 | 0.91 −2.14 −1.71 | 0.16 |
| F14 | 2.90 | 1.84 1.62 −1.54 | 0.14 |
| F39 | 3.08 | 0.98 −2.51 1.51 | 0.21 |
| Sb71 | 3.15 | −2.55 1.47 1.12 | 1.48 |
| F9 | 3.16 | −0.90 2.11 2.18 | 0.20 |
| Sb80 | 3.17 | −0.71 −1.60 −2.64 | 0.12 |
| Sb76 | 3.40 | 3.29 0.72 0.46 | 0.04 |
| Sb73 | 3.43 | 0.28 2.45 −2.38 | 0.15 |
| F40 | 3.49 | −2.29 −0.13 2.63 | 0.63 |
| F59 | 4.51 | −2.64 3.61 0.59 | 0.96 |
| Sb84 | 5.27 | −1.31 5.10 0.12 | 0.41 |
| Sb72 | 5.51 | −3.54 −0.69 4.17 | 0.43 |
| Ga69 | 5.75 | −4.19 2.76 2.81 | 0.34 |
| F46 | 5.91 | −3.89 1.33 4.26 | 0.93 |
| F12 | 6.52 | −6.35 −1.50 0.02 | 0.62 |

These pairs are much closer than any of their kind in the perfect crystal: Sb–Ga at 2.69 Å.

VASP's levels round the last filled one were these, in eV.

```
 k-point     1 :       0.2300   -0.2300   -0.2500
  band No.  band energies     occupation
    293       0.3414      2.00000
    294       0.3684      2.00000
    295       0.4191      2.00000
    296       0.7219      2.00000
    297       0.8699      2.00000
    298       2.1919      2.00000
    299       5.7043      0.00000
    300       5.7981      0.00000
    301       5.8952      0.00000
    302       5.9533      0.00000
    303       6.0789      0.00000
    304       6.1734      0.00000
```

The mean potential at the atoms differs from the perfect cell's so that −0.050 eV is added to each, and the perfect cell's highest filled level, 0.519 eV, is taken away. The shares are from VASP's projections on the atoms.

| Band | Level (eV) | Filling | Atoms spanned | Largest shares |
|---|---|---|---|---|
| 296 | 0.15 | 1.00 | 15.8 | Sb84 16%, Sb73 9%, Sb81 9% |
| 297 | 0.30 | 1.00 | 10.8 | Sb73 24%, F6 10%, F14 7% |
| 298 | 1.62 | 1.00 | 4.5 | Sb71 36%, Ga69 29%, F51 6% |
| 299 | 5.13 | 0.00 | 18.4 | Sb71 14%, Sb84 12%, Ga65 10% |

VASP's potentials at the atoms were these, in eV.

```
       1 -38.5956       2 -81.0131       3 -81.3273       4 -81.4839       5 -81.6311
       6 -80.7582       7 -80.8568       8 -81.6361       9 -81.8473      10 -81.1102
      11 -81.9458      12 -81.4004      13 -81.7304      14 -80.9713      15 -81.3041
      16 -81.6020      17 -80.8163      18 -81.1597      19 -81.9538      20 -81.5452
      21 -81.6831      22 -81.7761      23 -81.2695      24 -81.2169      25 -81.6270
      26 -81.5190      27 -81.9003      28 -81.0008      29 -81.5719      30 -81.7317
      31 -81.1238      32 -82.0079      33 -81.2674      34 -81.6939      35 -81.0329
      36 -81.7747      37 -80.9921      38 -81.0548      39 -81.2025      40 -81.7984
      41 -81.7459      42 -81.3193      43 -81.7698      44 -81.4037      45 -81.2415
      46 -81.5252      47 -81.7600      48 -81.4746      49 -80.9994      50 -81.8210
      51 -81.1330      52 -81.6573      53 -81.7793      54 -81.3550      55 -81.3226
      56 -81.0425      57 -81.5181      58 -81.8990      59 -81.6040      60 -80.8238
      61 -81.6679      62 -81.4574      63 -81.6409      64 -81.3706      65 -72.3149
      66 -72.1640      67 -72.3671      68 -72.0778      69 -71.8639      70 -72.1160
      71 -95.4835      72 -96.2920      73 -95.6981      74 -96.2391      75 -96.3817
      76 -96.2580      77 -96.3506      78 -96.1799      79 -96.2327      80 -96.2469
      81 -96.3294      82 -96.4136      83 -96.1270      84 -96.0988      85 -96.4978
```

The point-charge model gives +0.188 eV for the images. Beyond 5.23 Å the 47 far atoms' potentials differ from the model's by −0.124 V, with a scatter of 0.217 V. So E_corr = 0.188 − (−1)(−0.124) = +0.065 eV.

E_defect − E_perfect = −843.8938 − (−845.8696) = 1.976 eV.

With the second sampling of k the same atoms gave this.

```
   1 F= -.84384646E+03 E0= -.84384646E+03  d E =-.336106E-21
```

There the difference is −843.8465 − (−845.8273) = 1.981 eV. The error bar is √(0.005² + 0.217² + 0.003²), which is rounded to 0.22 eV.

Against the pure elements, with E_F = 0, E_f = 1.976 + (0.065) − (−3.410) + (−1)(−0.022) = 5.47 ± 0.22 eV. It becomes 5.47 − (−0.76) = 6.23 eV when F-rich and 5.47 − (0.00) = 5.47 eV when F-poor. The first start shown for this charge has a formation energy lower by 0.911 eV, and that one counts.

##### Its transition levels

Its lowest states cross where E_F = (4.56 − (−2.74))/2 = 3.65 eV, from +1 to −1.

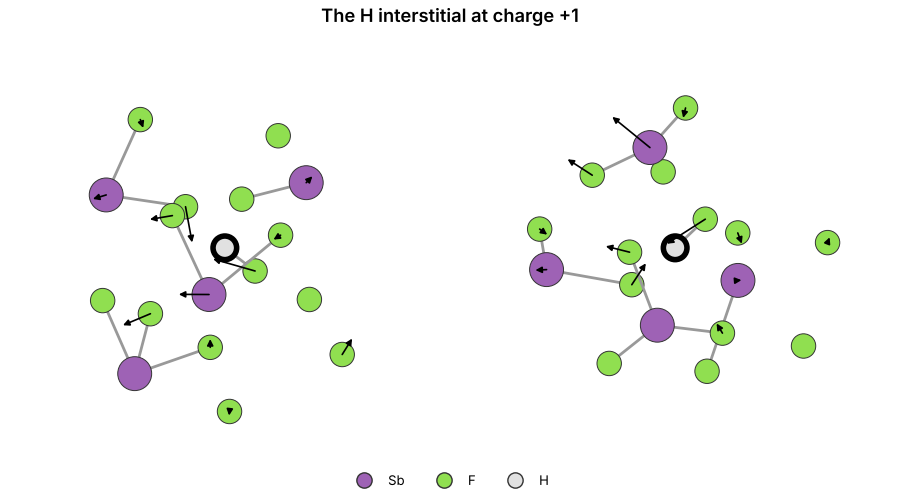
The relaxed atoms within 3.8 Å of the H interstitial at charge +1, in two views. The defect's own atom has a thick black ring. An arrow starts at an atom's new place and shows the move that brought it there, 2 times enlarged, where that is over 0.1 Å.

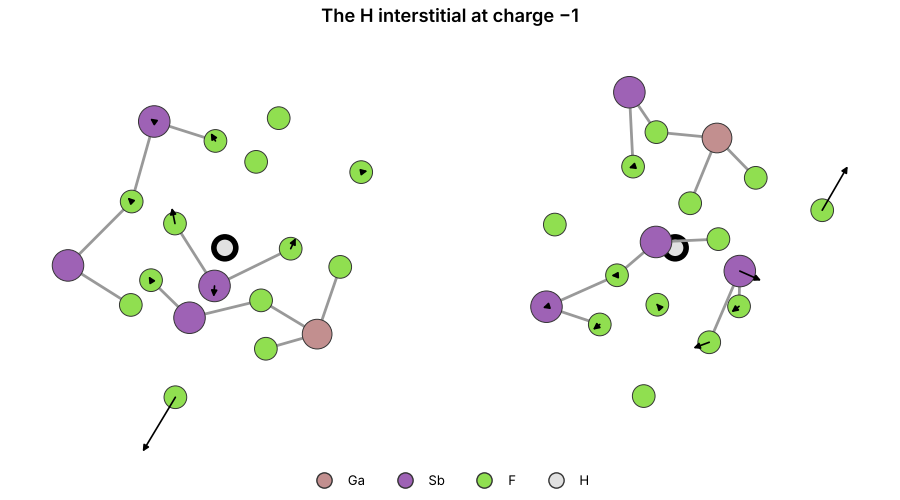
The relaxed atoms within 4.1 Å of the H interstitial at charge −1, in two views. The defect's own atom has a thick black ring. An arrow starts at an atom's new place and shows the move that brought it there, at true scale, where that is over 0.1 Å.

### All the dopants' energies

| Dopant | Charge | F-rich (eV) | F-poor (eV) | Error bar (eV) |
|---|---|---|---|---|
| Ti-on-Ga substitute | +1 | −2.42 | −3.20 | 0.12 |
| Ti-on-Ga substitute | 0 | 0.96 | 0.18 | 0.01 |
| Ti-on-Ga substitute | −1 | 6.28 | 5.49 | 0.11 |
| Zn-on-Sb substitute | +1 | −0.46 | 0.32 | 0.18 |
| Zn-on-Sb substitute | 0 | 2.30 | 3.08 | 0.01 |
| Zn-on-Sb substitute | −1 | 3.64 | 4.42 | 0.16 |
| Zr-on-Sb substitute | +1 | −1.38 | −2.16 | 0.11 |
| Zr-on-Sb substitute | 0 | 3.09 | 2.30 | 0.01 |
| Zr-on-Sb substitute | −1 | 7.24 | 6.45 | 0.20 |
| O-on-F substitute | +1 | −1.59 | −1.08 | 0.14 |
| O-on-F substitute | 0 | 1.55 | 2.05 | 0.01 |
| O-on-F substitute | −1 | 3.29 | 3.80 | 0.07 |
| Mg-on-Ga substitute | +1 | −0.96 | −0.18 | 0.23 |
| Mg-on-Ga substitute | 0 | 1.44 | 2.22 | 0.01 |
| Mg-on-Ga substitute | −1 | 2.77 | 3.56 | 0.13 |
| H interstitial | +1 | −1.98 | −2.74 | 0.14 |
| H interstitial | 0 | 2.72 | 1.96 | 0.01 |
| H interstitial | −1 | 5.32 | 4.56 | 0.13 |

These are for a Fermi level at the valence band's top. A value that stays negative at the crystal's own Fermi level means that the dopant would alloy with it, or form a compound that wasn't counted.

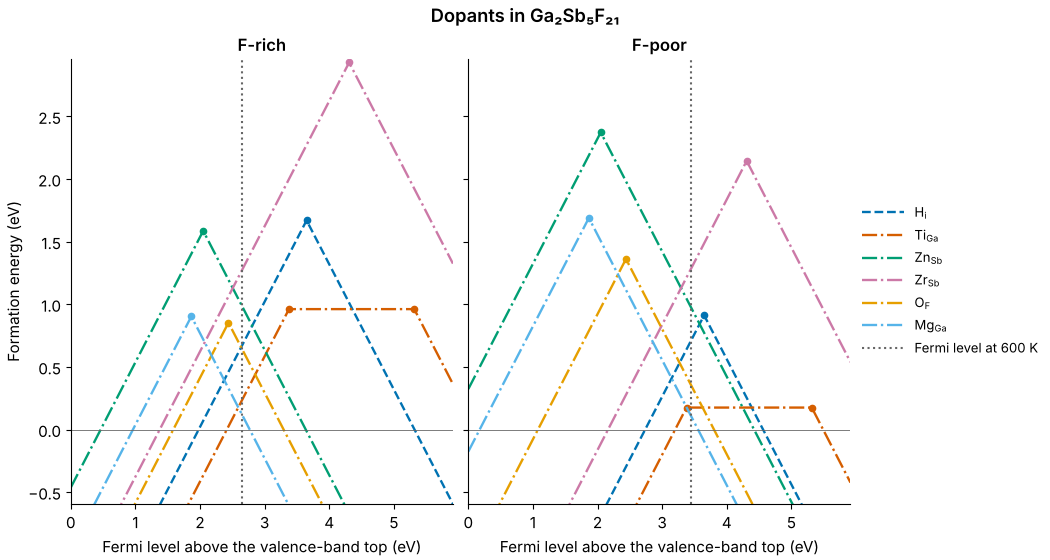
Each dopant's formation energy against the Fermi level, in the lowest of the charge states that gave an energy, under F-rich and F-poor conditions. A line's slope is the charge, and a dot is a transition level. Each dopant is as rich as its element and the binaries that were calculated allow, and its subscript is the site that it takes, or i between the sites. The dotted line is the Fermi level at which the undoped crystal is neutral at 600 K. Lines above 3.0 eV or below −0.6 eV are cut off.

| Dopant | Transition levels (eV above the valence band's top) |
|---|---|
| Ti-on-Ga substitute | (+1/0) at 3.38 ± 0.12; (0/−1) at 5.32 ± 0.11 |
| Zn-on-Sb substitute | (+1/−1) at 2.05 ± 0.12; at +1 a hole is mainly on a host Sb |
| Zr-on-Sb substitute | (+1/−1) at 4.31 ± 0.12 |
| O-on-F substitute | (+1/−1) at 2.44 ± 0.08 |
| Mg-on-Ga substitute | (+1/−1) at 1.87 ± 0.13; at +1 a hole is mainly on a host Sb |
| H interstitial | (+1/−1) at 3.65 ± 0.10; at −1 an electron is mainly on a host Sb |

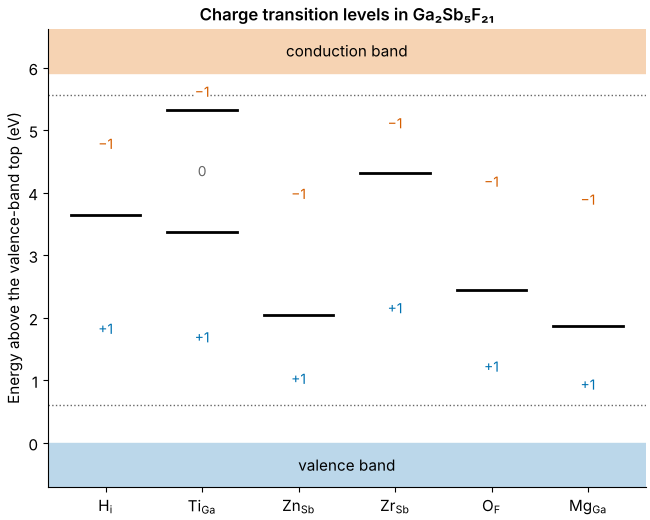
Each dopant's transition levels in the gap, as black bars, with the charge that it takes for a Fermi level between them. Only some charges were tried, so a level can be missing, most of all for a dear defect. One without a bar keeps one of those charges across the gap, and a range too narrow for a label has none. The band edges are HSE06's, and the dotted lines are those of r²SCAN+rVV10.

### What doping would give

For each dopant the neutrality of the crystal was solved again, with 1.0×10¹⁸ of its atoms per cm³ put in whether or not they would dissolve. The native defects reach equilibrium with them at 600 K, and all are then frozen and cooled to 300 K. Where native defects are cheap they take up a dopant's charge, and the carriers stay near the undoped crystal's, which has under 1 holes and under 1 electrons per cm³ when F-rich and under 1 holes and under 1 electrons per cm³ when F-poor. Holes are taken to trap themselves, by 0.72 ± 0.08 eV with HSE06's edge, and those that have aren't counted as free. Electrons are taken to trap themselves, by 0.68 ± 0.14 eV with HSE06's edge, and those that have aren't counted as free.

| Dopant | Condition | Fermi level at 600 K (eV) | Commonest native defect (cm⁻³) | Fermi level at 300 K (eV) | Free holes (cm⁻³) | Free electrons (cm⁻³) | Self-trapped carriers (cm⁻³) | The sought free carrier, middle 68% of 150 draws from the error bars |
|---|---|---|---|---|---|---|---|---|
| Ti-on-Ga substitute | F-rich | 2.81 | F interstitial, 1.0×10¹⁸ | 3.09 | under 1 | under 1 | under 1 | electrons, under 1 |
| Ti-on-Ga substitute | F-poor | 3.49 | Sb-on-Ga antisite, 2.2×10¹⁷ | 3.43 | under 1 | under 1 | under 1 | electrons, under 1 |
| Zn-on-Sb substitute | F-rich | 2.51 | F vacancy, 1.0×10¹⁸ | 2.29 | under 1 | under 1 | under 1 | holes, under 1 |
| Zn-on-Sb substitute | F-poor | 3.29 | F vacancy, 1.0×10¹⁸ | 3.72 | under 1 | under 1 | under 1 | holes, under 1 |
| Zr-on-Sb substitute | F-rich | 2.81 | F interstitial, 1.0×10¹⁸ | 2.71 | under 1 | under 1 | under 1 | electrons, under 1 |
| Zr-on-Sb substitute | F-poor | 3.59 | F interstitial, 1.0×10¹⁸ | 3.82 | under 1 | under 1 | under 1 | electrons, under 1 |
| O-on-F substitute | F-rich | 2.51 | F vacancy, 8.9×10¹⁷ | 2.48 | under 1 | under 1 | under 1 | holes, under 1 |
| O-on-F substitute | F-poor | 3.29 | F vacancy, 1.0×10¹⁸ | 3.72 | under 1 | under 1 | under 1 | holes, under 1 |
| Mg-on-Ga substitute | F-rich | 2.51 | F vacancy, 1.0×10¹⁸ | 2.30 | under 1 | under 1 | under 1 | holes, under 1 |
| Mg-on-Ga substitute | F-poor | 3.29 | F vacancy, 1.0×10¹⁸ | 3.72 | under 1 | under 1 | under 1 | holes, under 1 |
| H interstitial | F-rich | 2.81 | F interstitial, 1.0×10¹⁸ | 2.71 | under 1 | under 1 | under 1 | electrons, under 1 |
| H interstitial | F-poor | 3.59 | F interstitial, 8.5×10¹⁷ | 3.62 | under 1 | under 1 | under 1 | electrons, under 1 |

### Limits

Each dopant was tried on one site, from one start for each charge, or from two spin states for a second carrier on an anion or in a d shell, and all of hydrogen's charges started from its neutral structure, and −1 was also started in the void furthest from the anions, where it may have bonded to a cation. One that would rather sit elsewhere, or pair with a native defect, could compensate itself, and that wasn't tested. The error bars leave out the cell's size and the functional.

## Optical transitions of the defects in polymorph S2 of Ga₂Sb₅F₂₁

Light moves an electron faster than the atoms can follow. So a defect absorbs at its level's distance from a band plus the energy by which its new charge then relaxes, and emits at that distance less the relaxation of its old one. Each of those relaxation energies needs one charge calculated with the atoms where the other charge had left them.

The supercell of 84 atoms, the settings of VASP's r²SCAN+rVV10, the formation energy and the crystal's chemical potentials are those of the native point defects. There the perfect cell's energy was −845.8696 eV, and HSE06's band edges gave E_v = −0.022 eV and a gap of 5.91 eV.

In such a cell the atoms screen the old charge q′, and only the electrons screen the new one, q. A unit charge's images cost 0.7183 eV with the electronic permittivity (as DFT gave it for the dielectric response, with principal values of 2.57, 2.70 and 2.85) and 0.1883 eV with the static one, so the relaxed atoms hold a charge p = −q′(1 − 0.1883/0.7183). After Gake, Kumagai, Freysoldt and Oba, the correction is then the old charge's own, less 0.7183(q′ + p)², plus 0.7183(q + p)², less (q + p)C + (q − q′)C′. C is the constant by which the sudden change of potential at the far atoms differs from a point charge's, and C′ is the old charge's such constant, from its table. That point charge is put on the atom with the largest share of the orbital, if that is over a quarter, and otherwise on the defect. A transition's error bar has those two constants' scatter and the two states' change with k. Levels in the gap were taken with common defects first. The list needn't be complete, and some of its defects may be rare.

### The Sb-on-Ga antisite (0/−1)

Among the native defects, the two relaxed states gave these values.

| State | E_defect − E_perfect (eV) | Far atoms' constant (V) | E_corr (eV) | E_f against the pure elements, at E_F = 0 (eV) |
|---|---|---|---|---|
| Sb-on-Ga antisite at 0 | −12.460 | 0.000 | 0.000 | 2.05 |
| Sb-on-Ga antisite at −1 | −7.440 | −0.208 | −0.019 | 7.07 |

At charge 0, with the atoms of charge −1, VASP ended with these iterations and levels, in eV.

```
       N       E                     dE             d eps       ncg     rms          rms(c)
...
DAV:   3    -0.856704232567E+03    0.51644E-01   -0.49775E-01   672   0.228E+00    0.867E-01
DAV:   4    -0.856706044605E+03   -0.18120E-02   -0.67565E-02   832   0.848E-01    0.568E-01
DAV:   5    -0.856703031174E+03    0.30134E-02   -0.25673E-02   832   0.575E-01    0.276E-01
DAV:   6    -0.856702110272E+03    0.92090E-03   -0.92997E-03   832   0.324E-01    0.123E-01
DAV:   7    -0.856701461232E+03    0.64904E-03   -0.20560E-03   768   0.187E-01    0.553E-02
DAV:   8    -0.856701405088E+03    0.56144E-04   -0.46865E-04   416   0.803E-02
   1 F= -.85670141E+03 E0= -.85670141E+03  d E =-.254128E-22

  free  energy   TOTEN  =      -856.70140509 eV
  energy  without entropy=     -856.70140509  energy(sigma->0) =     -856.70140509

 k-point     1 :       0.2300   -0.2300   -0.2500
  band No.  band energies     occupation
    288       0.5450      2.00000
    289       0.6862      2.00000
    290       0.7688      2.00000
    291       0.8528      2.00000
    292       0.8879      2.00000
    293       1.3536      2.00000
    294       2.8431      0.00000
    295       5.0184      0.00000
    296       5.5307      0.00000
    297       5.8803      0.00000
    298       6.0098      0.00000
    299       6.0993      0.00000
```

This single point took 1 min of wall time on 16 CPU cores. Its potentials at the atoms were these, and are compared with those of the old charge's relaxed cell. Its atoms are F 1 to 63, Ga 64 to 68 and Sb 69 to 84.

```
       1 -81.1584       2 -80.7822       3 -80.6308       4 -81.2905       5 -81.6340
       6 -80.9085       7 -81.5179       8 -81.1979       9 -80.8149      10 -81.8236
      11 -82.0856      12 -81.7570      13 -80.8732      14 -81.3314      15 -81.4937
      16 -80.9853      17 -80.6919      18 -81.5322      19 -81.5840      20 -81.6293
      21 -81.5768      22 -80.8825      23 -80.8563      24 -81.0123      25 -81.0998
      26 -81.5306      27 -80.8687      28 -81.3017      29 -81.3617      30 -81.4177
      31 -81.4882      32 -80.6697      33 -81.3666      34 -80.8129      35 -81.7099
      36 -81.2209      37 -80.6345      38 -80.9427      39 -81.4996      40 -81.3337
      41 -81.2666      42 -81.2693      43 -81.4457      44 -80.8951      45 -81.4113
      46 -81.5719      47 -81.5479      48 -80.6398      49 -82.1259      50 -81.3290
      51 -80.8713      52 -81.9181      53 -81.6767      54 -81.3372      55 -80.8795
      56 -81.5748      57 -81.4433      58 -81.2236      59 -82.2681      60 -81.0542
      61 -81.3673      62 -80.8156      63 -81.7199      64 -71.9843      65 -71.9140
      66 -71.7227      67 -72.1845      68 -72.0661      69 -96.0529      70 -95.9007
      71 -95.9921      72 -95.8607      73 -95.7265      74 -96.2529      75 -96.2240
      76 -95.5675      77 -95.7525      78 -96.1911      79 -95.9293      80 -96.0791
      81 -96.1484      82 -95.9539      83 -98.2528      84 -96.4788
```

Here p = 0.738, and C = 0.037 V with a scatter of 0.045 V, so the correction is −0.019 − 0.7183 × (−0.262)² + 0.7183 × (0.738)² − (0.738)(0.037) − (+1)(−0.208) = +0.503 eV. Charge 0 then relaxes by (−856.7014 + (0.503)) − (−858.3292 + (0.000)) = 2.13 eV.

At charge −1, with the atoms of charge 0, VASP ended with these iterations and levels, in eV.

```
       N       E                     dE             d eps       ncg     rms          rms(c)
DAV:   1    -0.852436653966E+03   -0.85244E+03   -0.13329E-03   810   0.338E-02    0.199E-02
DAV:   2    -0.852436656512E+03   -0.25459E-05   -0.51848E-05   780   0.184E-02    0.169E-02
DAV:   3    -0.852436650194E+03    0.63175E-05   -0.29420E-05   810   0.271E-02    0.880E-03
DAV:   4    -0.852436650555E+03   -0.36033E-06   -0.18115E-05   735   0.154E-02
   1 F= -.85243665E+03 E0= -.85243449E+03  d E =-.431405E-02  mag=     1.0000

  free  energy   TOTEN  =      -852.43665055 eV
  energy  without entropy=     -852.43233651  energy(sigma->0) =     -852.43449353

 spin component 1
 k-point     1 :       0.2300   -0.2300   -0.2500
  band No.  band energies     occupation
    289       0.4978      1.00000
    290       0.5872      1.00000
    291       0.6490      1.00000
    292       0.7507      1.00000
    293       1.2332      1.00000
    294       5.8915      0.91724
    295       5.9307      0.08276
    296       5.9795      0.00000
    297       6.0314      0.00000
    298       6.1467      0.00000
    299       6.2755      0.00000
    300       6.3228      0.00000
 spin component 2
 k-point     1 :       0.2300   -0.2300   -0.2500
  band No.  band energies     occupation
    288       0.4943      1.00000
    289       0.5217      1.00000
    290       0.6137      1.00000
    291       0.6694      1.00000
    292       0.7771      1.00000
    293       1.2956      1.00000
    294       5.9889      0.00000
    295       6.0324      0.00000
    296       6.0451      0.00000
    297       6.1126      0.00000
    298       6.2312      0.00000
    299       6.3335      0.00000
```

This single point took 3 min of wall time on 60 CPU cores. Its potentials at the atoms were these, and are compared with those of the old charge's relaxed cell. Its atoms are F 1 to 63, Ga 64 to 68 and Sb 69 to 84.

```
       1 -81.1505       2 -81.0485       3 -81.3399       4 -81.3813       5 -81.1240
       6 -80.8919       7 -81.5681       8 -81.0475       9 -80.9195      10 -81.8423
      11 -81.0909      12 -81.6706      13 -81.0121      14 -81.6446      15 -81.6700
      16 -80.8254      17 -80.7417      18 -81.5813      19 -81.7831      20 -81.4845
      21 -81.1962      22 -81.0879      23 -81.1424      24 -81.4815      25 -81.4642
      26 -81.6721      27 -80.8753      28 -81.4516      29 -81.5232      30 -81.0279
      31 -81.6809      32 -81.0953      33 -81.6528      34 -80.9639      35 -81.6682
      36 -81.3596      37 -80.6278      38 -80.9423      39 -81.7853      40 -81.5468
      41 -81.5141      42 -81.5913      43 -81.1699      44 -81.0950      45 -81.5168
      46 -81.4463      47 -81.7047      48 -80.9668      49 -81.5712      50 -81.5426
      51 -81.0095      52 -81.7701      53 -81.0581      54 -81.6765      55 -81.0186
      56 -81.6407      57 -81.6835      58 -80.6164      59 -80.9838      60 -81.2296
      61 -81.5579      62 -81.3698      63 -81.6000      64 -71.9957      65 -72.0815
      66 -72.0003      67 -72.0516      68 -72.0094      69 -95.8108      70 -95.9900
      71 -96.2121      72 -95.9037      73 -95.7200      74 -96.2432      75 -96.0052
      76 -95.9530      77 -95.9339      78 -95.8806      79 -96.1729      80 -96.0551
      81 -96.1857      82 -96.0103      83 -95.9568      84 -96.2149
```

Here p = 0.000, and C = −0.237 V with a scatter of 0.085 V, so the correction is 0.000 − 0.7183 × (0.000)² + 0.7183 × (−1.000)² − (−1.000)(−0.237) − (−1)(0.000) = +0.481 eV. Charge −1 then relaxes by (−852.4345 + (0.481)) − (−853.3097 + (−0.019)) = 1.38 eV. At these atoms the electron is spread widely enough to count as a band's, so the defect's own relaxation energy may be larger than this.

The level is the difference of the two formation energies, 7.07 − (2.05) = 5.02 eV above the valence band. At charge −1 the electron is on a host Sb 4.3 Å away. Charge −1 is never the lowest, so it is metastable. A carrier spread out at the other charge's atoms, so the marked energies may be only bounds, with no band shape.

| The carrier comes from or goes to the | Zero-phonon line (eV) | Absorption (eV) | Emission (eV) | Width at 300 K (eV) |
|---|---|---|---|---|
| conduction band | 5.91 − 5.02 = 0.89 | 0.89 + 2.13 = 3.02 ± 0.16 | 0.89 − 1.38 = −0.48 ± 0.09 or less (so no light) |  |
| valence band | 5.02 | 5.02 + 1.38 = 6.40 ± 0.09 or more | 5.02 − 2.13 = 2.89 ± 0.16 |  |

### The F interstitial (0/−1)

Among the native defects, the two relaxed states gave these values.

| State | E_defect − E_perfect (eV) | Far atoms' constant (V) | E_corr (eV) | E_f against the pure elements, at E_F = 0 (eV) |
|---|---|---|---|---|
| F interstitial at 0 | −3.413 | 0.000 | 0.000 | −0.56 |
| F interstitial at −1 | −2.261 | −0.103 | 0.085 | 0.70 |

At charge 0, with the atoms of charge −1, VASP ended with these iterations and levels, in eV.

```
       N       E                     dE             d eps       ncg     rms          rms(c)
DAV:   1    -0.848805121886E+03   -0.84881E+03   -0.29017E-04   735   0.427E-02    0.728E-02
DAV:   2    -0.848805056535E+03    0.65352E-04   -0.55123E-05   720   0.276E-02    0.354E-02
DAV:   3    -0.848805058257E+03   -0.17219E-05   -0.24349E-05   720   0.204E-02    0.177E-02
DAV:   4    -0.848805060029E+03   -0.17722E-05   -0.18282E-05   720   0.156E-02
   1 F= -.84880506E+03 E0= -.84880313E+03  d E =-.385465E-02  mag=     1.0000

  free  energy   TOTEN  =      -848.80506003 eV
  energy  without entropy=     -848.80120538  energy(sigma->0) =     -848.80313271

 spin component 1
 k-point     1 :       0.2300   -0.2300   -0.2500
  band No.  band energies     occupation
    296       0.2781      1.00000
    297       0.3187      1.00000
    298       0.3620      1.00000
    299       0.4121      1.00000
    300       0.4466      1.00000
    301       0.5015      1.00000
    302       5.7572      0.00000
    303       5.8920      0.00000
    304       5.9791      0.00000
    305       6.0124      0.00000
    306       6.0560      0.00000
    307       6.1460      0.00000
 spin component 2
 k-point     1 :       0.2300   -0.2300   -0.2500
  band No.  band energies     occupation
    295       0.2561      1.00000
    296       0.3342      1.00000
    297       0.3435      1.00000
    298       0.4428      1.00000
    299       0.5050      1.00000
    300       0.5642      0.92863
    301       0.6056      0.07137
    302       5.7890      0.00000
    303       5.9313      0.00000
    304       6.0133      0.00000
    305       6.0517      0.00000
    306       6.0940      0.00000
```

This single point took 1 min of wall time on 60 CPU cores. Its potentials at the atoms were these, and are compared with those of the old charge's relaxed cell. Its atoms are F 1 to 64, Ga 65 to 70 and Sb 71 to 85.

```
       1 -81.3320       2 -81.0097       3 -81.3870       4 -81.3018       5 -81.9764
       6 -80.9581       7 -81.6236       8 -81.6140       9 -81.1709      10 -81.7028
      11 -81.1786      12 -81.5276      13 -81.2676      14 -81.6342      15 -81.6461
      16 -80.8647      17 -81.1288      18 -81.4856      19 -81.5020      20 -81.4671
      21 -81.6048      22 -81.1334      23 -80.9484      24 -81.4304      25 -81.3820
      26 -81.9642      27 -81.1261      28 -81.3431      29 -81.6742      30 -81.2084
      31 -81.8464      32 -81.2745      33 -81.5240      34 -81.1648      35 -81.7348
      36 -81.7805      37 -80.6621      38 -81.1866      39 -81.5705      40 -81.5652
      41 -81.4323      42 -81.6738      43 -81.0356      44 -81.0778      45 -81.4496
      46 -81.5176      47 -81.7924      48 -81.0109      49 -81.5617      50 -81.6995
      51 -81.0154      52 -82.0548      53 -81.4345      54 -81.5390      55 -81.0209
      56 -81.6974      57 -81.5798      58 -80.9400      59 -81.3437      60 -81.7625
      61 -81.6545      62 -81.6007      63 -81.6672      64 -81.8427      65 -72.1283
      66 -72.1114      67 -72.1484      68 -72.1800      69 -72.2228      70 -72.0889
      71 -96.2976      72 -96.1282      73 -96.2987      74 -96.2130      75 -96.2981
      76 -96.7028      77 -96.2599      78 -96.1286      79 -96.7428      80 -96.2064
      81 -96.4035      82 -96.1670      83 -96.0346      84 -96.5734      85 -96.3599
```

Here p = 0.738, and C = 0.190 V with a scatter of 0.086 V, so the correction is 0.085 − 0.7183 × (−0.262)² + 0.7183 × (0.738)² − (0.738)(0.190) − (+1)(−0.103) = +0.390 eV. Charge 0 then relaxes by (−848.8031 + (0.390)) − (−849.2821 + (0.000)) = 0.87 eV. At these atoms the hole is spread widely enough to count as a band's, so the defect's own relaxation energy may be larger than this.

At charge −1, with the atoms of charge 0, VASP ended with these iterations and levels, in eV.

```
       N       E                     dE             d eps       ncg     rms          rms(c)
...
DAV:   3    -0.847004891136E+03    0.56778E-01   -0.54595E-01   720   0.242E+00    0.847E-01
DAV:   4    -0.847007681009E+03   -0.27899E-02   -0.69744E-02   856   0.920E-01    0.567E-01
DAV:   5    -0.847004847938E+03    0.28331E-02   -0.24996E-02   832   0.606E-01    0.315E-01
DAV:   6    -0.847003597672E+03    0.12503E-02   -0.10431E-02   856   0.376E-01    0.124E-01
DAV:   7    -0.847002931150E+03    0.66652E-03   -0.17192E-03   712   0.166E-01    0.588E-02
DAV:   8    -0.847002806114E+03    0.12504E-03   -0.64543E-04   456   0.118E-01
   1 F= -.84700281E+03 E0= -.84700281E+03  d E =-.305598E-32

  free  energy   TOTEN  =      -847.00280611 eV
  energy  without entropy=     -847.00280611  energy(sigma->0) =     -847.00280611

 k-point     1 :       0.2300   -0.2300   -0.2500
  band No.  band energies     occupation
    296       0.2811      2.00000
    297       0.3182      2.00000
    298       0.4137      2.00000
    299       0.5539      2.00000
    300       0.6092      2.00000
    301       2.7958      2.00000
    302       5.7141      0.00000
    303       5.8296      0.00000
    304       5.9116      0.00000
    305       6.0230      0.00000
    306       6.0622      0.00000
    307       6.1169      0.00000
```

This single point took 2 min of wall time on 16 CPU cores. Its potentials at the atoms were these, and are compared with those of the old charge's relaxed cell. Its atoms are F 1 to 64, Ga 65 to 70 and Sb 71 to 85.

```
       1 -81.3696       2 -81.4861       3 -81.3860       4 -81.6277       5 -81.8910
       6 -81.1917       7 -81.8602       8 -81.6972       9 -80.7653      10 -81.8670
      11 -81.1890      12 -82.0405      13 -80.6412      14 -81.6471      15 -81.9569
      16 -80.1934      17 -81.3246      18 -81.5935      19 -81.8005      20 -81.7925
      21 -81.8469      22 -81.0154      23 -81.0422      24 -81.4440      25 -81.4762
      26 -80.7795      27 -81.2839      28 -81.2441      29 -80.4368      30 -80.1635
      31 -81.8690      32 -81.3886      33 -81.7672      34 -80.9611      35 -80.9786
      36 -81.8386      37 -80.2913      38 -80.9335      39 -81.8651      40 -81.6162
      41 -81.8278      42 -81.7650      43 -81.3000      44 -81.2429      45 -81.8279
      46 -81.6212      47 -81.8614      48 -81.1062      49 -81.5704      50 -81.8537
      51 -81.1230      52 -81.8477      53 -80.9796      54 -81.8221      55 -81.2553
      56 -81.8606      57 -82.0260      58 -80.9141      59 -81.3145      60 -81.0366
      61 -81.8490      62 -81.5416      63 -81.9708      64 -80.5032      65 -72.1637
      66 -72.4572      67 -71.9431      68 -72.3622      69 -72.4123      70 -72.4310
      71 -96.2502      72 -96.5735      73 -96.1383      74 -96.2467      75 -96.5500
      76 -94.3822      77 -96.1404      78 -95.9171      79 -96.0787      80 -96.3006
      81 -96.2914      82 -96.2505      83 -96.3079      84 -96.3128      85 -96.3943
```

Here p = 0.000, and C = −0.057 V with a scatter of 0.037 V, so the correction is 0.000 − 0.7183 × (0.000)² + 0.7183 × (−1.000)² − (−1.000)(−0.057) − (−1)(0.000) = +0.661 eV. Charge −1 then relaxes by (−847.0028 + (0.661)) − (−848.1310 + (0.085)) = 1.70 eV.

The level is the difference of the two formation energies, 0.70 − (−0.56) = 1.26 eV above the valence band. Charge 0 is never the lowest, so it is metastable. A carrier spread out at the other charge's atoms, so the marked energies may be only bounds, with no band shape.

| The carrier comes from or goes to the | Zero-phonon line (eV) | Absorption (eV) | Emission (eV) | Width at 300 K (eV) |
|---|---|---|---|---|
| conduction band | 5.91 − 1.26 = 4.66 | 4.66 + 0.87 = 5.53 ± 0.11 or more | 4.66 − 1.70 = 2.95 ± 0.04 |  |
| valence band | 1.26 | 1.26 + 1.70 = 2.96 ± 0.04 | 1.26 − 0.87 = 0.39 ± 0.11 or less |  |

### The F interstitial (+1/0)

Among the native defects, the two relaxed states gave these values.

| State | E_defect − E_perfect (eV) | Far atoms' constant (V) | E_corr (eV) | E_f against the pure elements, at E_F = 0 (eV) |
|---|---|---|---|---|
| F interstitial at +1 | −5.763 | −0.033 | 0.222 | −2.71 |
| F interstitial at 0 | −3.413 | 0.000 | 0.000 | −0.56 |

At charge +1, with the atoms of charge 0, VASP ended with these iterations and levels, in eV.

```
       N       E                     dE             d eps       ncg     rms          rms(c)
...
DAV:  13    -0.849965522312E+03   -0.25926E-02   -0.12441E-02   664   0.295E-01    0.350E-01
DAV:  14    -0.849964913545E+03    0.60877E-03   -0.10829E-03   552   0.141E-01    0.303E-01
DAV:  15    -0.849963444055E+03    0.14695E-02   -0.44115E-03   728   0.191E-01    0.140E-01
DAV:  16    -0.849963794604E+03   -0.35055E-03   -0.78793E-04   464   0.680E-02    0.150E-01
DAV:  17    -0.849963369532E+03    0.42507E-03   -0.43316E-04   360   0.687E-02    0.106E-01
DAV:  18    -0.849963357955E+03    0.11577E-04   -0.16323E-04   360   0.448E-02
   1 F= -.84996336E+03 E0= -.84996325E+03  d E =-.210041E-03

  free  energy   TOTEN  =      -849.96335795 eV
  energy  without entropy=     -849.96314791  energy(sigma->0) =     -849.96325293

 k-point     1 :       0.2300   -0.2300   -0.2500
  band No.  band energies     occupation
    295       0.2642      2.00000
    296       0.2863      2.00000
    297       0.3641      2.00000
    298       0.4547      2.00000
    299       0.5023      2.00000
    300       0.5779      1.99777
    301       0.6644      0.00223
    302       5.7694      0.00000
    303       5.9376      0.00000
    304       6.0005      0.00000
    305       6.0332      0.00000
    306       6.0742      0.00000
```

This single point took 7 min of wall time on 16 CPU cores. Its potentials at the atoms were these, and are compared with those of the old charge's relaxed cell. Its atoms are F 1 to 64, Ga 65 to 70 and Sb 71 to 85.

```
       1 -81.4718       2 -81.0016       3 -81.4409       4 -81.3251       5 -82.0437
       6 -80.9221       7 -81.5703       8 -81.5973       9 -81.4411      10 -81.6417
      11 -80.9423      12 -81.7998      13 -82.0787      14 -81.6570      15 -81.6731
      16 -81.0182      17 -81.1029      18 -81.2762      19 -81.3907      20 -81.3994
      21 -81.5925      22 -81.1717      23 -81.0364      24 -81.4206      25 -81.3367
      26 -82.6830      27 -81.3699      28 -81.2541      29 -82.2038      30 -81.8413
      31 -81.9209      32 -81.2908      33 -81.4786      34 -81.0858      35 -82.2747
      36 -81.8890      37 -80.6262      38 -81.2774      39 -81.5183      40 -81.6068
      41 -81.4187      42 -81.5726      43 -81.0034      44 -80.9621      45 -81.3326
      46 -81.4595      47 -81.6641      48 -81.0935      49 -81.4730      50 -81.5479
      51 -80.8246      52 -81.9212      53 -81.2922      54 -81.5124      55 -81.0087
      56 -81.5531      57 -81.9302      58 -80.6226      59 -81.1611      60 -82.4164
      61 -81.5599      62 -81.4049      63 -81.5483      64 -82.5887      65 -72.0992
      66 -72.1977      67 -72.2315      68 -72.1341      69 -72.0379      70 -72.0391
      71 -96.3564      72 -96.0721      73 -96.7096      74 -96.2353      75 -96.2155
      76 -98.4719      77 -96.3071      78 -96.2762      79 -96.7241      80 -96.1372
      81 -96.1114      82 -95.9825      83 -96.0130      84 -96.1203      85 -96.4271
```

Here p = 0.000, and C = 0.164 V with a scatter of 0.075 V, so the correction is 0.000 − 0.7183 × (0.000)² + 0.7183 × (1.000)² − (1.000)(0.164) − (+1)(0.000) = +0.554 eV. Charge +1 then relaxes by (−849.9633 + (0.554)) − (−851.6329 + (0.222)) = 2.00 eV.

At charge 0, with the atoms of charge +1, VASP ended with these iterations and levels, in eV.

```
       N       E                     dE             d eps       ncg     rms          rms(c)
DAV:   1    -0.847179760273E+03   -0.84718E+03   -0.31979E-04   720   0.261E-02    0.986E-03
DAV:   2    -0.847179773501E+03   -0.13228E-04   -0.22289E-05   690   0.123E-02    0.113E-02
DAV:   3    -0.847179779680E+03   -0.61788E-05   -0.67814E-06   720   0.667E-03    0.140E-02
DAV:   4    -0.847179773747E+03    0.59323E-05   -0.52597E-06   720   0.103E-02
   1 F= -.84717977E+03 E0= -.84717977E+03  d E =-.223795E-24  mag=     1.0000

  free  energy   TOTEN  =      -847.17977375 eV
  energy  without entropy=     -847.17977375  energy(sigma->0) =     -847.17977375

 spin component 1
 k-point     1 :       0.2300   -0.2300   -0.2500
  band No.  band energies     occupation
    296       0.3029      1.00000
    297       0.3439      1.00000
    298       0.4037      1.00000
    299       0.4890      1.00000
    300       0.5285      1.00000
    301       4.7969      1.00000
    302       5.5025      0.00000
    303       5.6959      0.00000
    304       5.8676      0.00000
    305       5.9152      0.00000
    306       6.0021      0.00000
    307       6.0963      0.00000
 spin component 2
 k-point     1 :       0.2300   -0.2300   -0.2500
  band No.  band energies     occupation
    295       0.2805      1.00000
    296       0.3156      1.00000
    297       0.3519      1.00000
    298       0.4160      1.00000
    299       0.5002      1.00000
    300       0.5403      1.00000
    301       5.2861      0.00000
    302       5.6576      0.00000
    303       5.7973      0.00000
    304       5.8938      0.00000
    305       5.9378      0.00000
    306       6.0280      0.00000
```

This single point took 2 min of wall time on 60 CPU cores. Its potentials at the atoms were these, and are compared with those of the old charge's relaxed cell. Its atoms are F 1 to 64, Ga 65 to 70 and Sb 71 to 85.

```
       1 -81.3966       2 -81.4436       3 -81.4101       4 -81.5846       5 -81.7042
       6 -80.9726       7 -81.6157       8 -81.6497       9 -80.8377      10 -81.9616
      11 -81.1175      12 -82.1223      13 -80.7083      14 -81.5400      15 -81.8556
      16 -80.6702      17 -81.2058      18 -81.5715      19 -81.8838      20 -81.8665
      21 -81.8960      22 -81.2369      23 -80.9010      24 -81.5310      25 -81.3221
      26 -81.2815      27 -82.2881      28 -81.4366      29 -81.1685      30 -80.7800
      31 -81.9699      32 -81.1383      33 -81.7039      34 -80.9098      35 -81.4700
      36 -81.6441      37 -80.8387      38 -80.9340      39 -81.7316      40 -81.8820
      41 -81.7077      42 -81.7979      43 -81.1227      44 -81.0897      45 -81.8586
      46 -81.5883      47 -81.8649      48 -80.8837      49 -81.7571      50 -81.7838
      51 -81.1799      52 -81.9522      53 -81.0757      54 -81.7672      55 -81.0941
      56 -81.8432      57 -82.1104      58 -80.8653      59 -81.1947      60 -81.3916
      61 -81.8380      62 -81.3422      63 -81.7685      64 -80.0939      65 -72.2094
      66 -72.5922      67 -72.2086      68 -72.2126      69 -72.3815      70 -72.3409
      71 -96.2097      72 -96.5229      73 -96.1709      74 -96.1188      75 -96.3961
      76 -95.7087      77 -96.1419      78 -95.9601      79 -96.1248      80 -96.2751
      81 -96.2632      82 -96.2032      83 -96.1473      84 -96.2092      85 -96.4875
```

Here p = −0.738, and C = −0.087 V with a scatter of 0.092 V, so the correction is 0.222 − 0.7183 × (0.262)² + 0.7183 × (−0.738)² − (−0.738)(−0.087) − (−1)(−0.033) = +0.466 eV. Charge 0 then relaxes by (−847.1798 + (0.466)) − (−849.2821 + (0.000)) = 2.57 eV.

The level is the difference of the two formation energies, −0.56 − (−2.71) = 2.15 eV above the valence band. Between the two relaxed structures the atoms move by ΔQ = √(Σ m Δr²) = 11.35 amu^½ Å, and the furthest by 0.96 Å. Charge 0 is never the lowest, so it is metastable. ΔQ counts only the supercell's atoms, so the frequency takes the relaxation energies E′ before any correction, 1.670 eV at charge +1 and 2.102 eV at 0. Taking that one coordinate as harmonic, ħω = ħ√(2E′)/ΔQ is then 10.4 and 11.7 meV. The Huang–Rhys factors, the corrected energies over those, are 192.4 and 219.9. An emission band's width is √(8 ln 2) S_g ħω_g √(coth(ħω_e/2kT)/S_e), where g is the state that it ends in and e the one that it starts from.

| The carrier comes from or goes to the | Zero-phonon line (eV) | Absorption (eV) | Emission (eV) | Width at 300 K (eV) |
|---|---|---|---|---|
| conduction band | 5.91 − 2.15 = 3.76 | 3.76 + 2.00 = 5.77 ± 0.08 | 3.76 − 2.57 = 1.19 ± 0.15 | 0.98 |
| valence band | 2.15 | 2.15 + 2.57 = 4.72 ± 0.15 | 2.15 − 2.00 = 0.15 ± 0.08 | 0.67 |

### The F vacancy (0/−1)

Among the native defects, the two relaxed states gave these values.

| State | E_defect − E_perfect (eV) | Far atoms' constant (V) | E_corr (eV) | E_f against the pure elements, at E_F = 0 (eV) |
|---|---|---|---|---|
| F vacancy at 0 | 7.492 | 0.000 | 0.000 | 4.64 |
| F vacancy at −1 | 11.025 | −0.035 | 0.153 | 8.34 |

At charge 0, with the atoms of charge −1, VASP ended with these iterations and levels, in eV.

```
       N       E                     dE             d eps       ncg     rms          rms(c)
DAV:   1    -0.836661945617E+03   -0.83666E+03   -0.49703E-05   810   0.178E-02    0.398E-03
DAV:   2    -0.836661941244E+03    0.43733E-05   -0.74231E-06   765   0.853E-03    0.486E-03
DAV:   3    -0.836661938828E+03    0.24160E-05   -0.26075E-06   810   0.492E-03    0.624E-03
DAV:   4    -0.836661942677E+03   -0.38493E-05   -0.16540E-06   780   0.579E-03
   1 F= -.83666194E+03 E0= -.83666194E+03  d E =-.180010E-27  mag=     1.0000

  free  energy   TOTEN  =      -836.66194268 eV
  energy  without entropy=     -836.66194268  energy(sigma->0) =     -836.66194268

 spin component 1
 k-point     1 :       0.2300   -0.2300   -0.2500
  band No.  band energies     occupation
    289       0.3059      1.00000
    290       0.3514      1.00000
    291       0.4101      1.00000
    292       0.4724      1.00000
    293       0.5533      1.00000
    294       0.6420      1.00000
    295       4.5946      0.00000
    296       5.0184      0.00000
    297       5.3880      0.00000
    298       5.8660      0.00000
    299       5.9648      0.00000
    300       6.0026      0.00000
 spin component 2
 k-point     1 :       0.2300   -0.2300   -0.2500
  band No.  band energies     occupation
    288       0.3004      1.00000
    289       0.3132      1.00000
    290       0.3831      1.00000
    291       0.4689      1.00000
    292       0.5424      1.00000
    293       0.6312      1.00000
    294       1.4287      0.00000
    295       4.8667      0.00000
    296       5.2628      0.00000
    297       5.5591      0.00000
    298       5.8874      0.00000
    299       5.9779      0.00000
```

This single point took 3 min of wall time on 60 CPU cores. Its potentials at the atoms were these, and are compared with those of the old charge's relaxed cell. Its atoms are F 1 to 62, Ga 63 to 68 and Sb 69 to 83.

```
       1 -81.3669       2 -81.4467       3 -82.1474       4 -81.3561       5 -82.7221
       6 -80.9825       7 -81.4563       8 -82.1119       9 -82.4666      10 -81.4992
      11 -81.6313      12 -81.1353      13 -81.3612      14 -81.8328      15 -81.4589
      16 -81.2142      17 -81.4234      18 -81.9751      19 -81.5852      20 -81.7614
      21 -81.0848      22 -81.1741      23 -81.3273      24 -81.1858      25 -81.8421
      26 -80.7680      27 -81.6354      28 -81.7414      29 -80.9217      30 -81.9850
      31 -81.1052      32 -81.6163      33 -80.8113      34 -81.5882      35 -81.5517
      36 -80.6457      37 -81.1998      38 -82.5301      39 -81.6054      40 -81.7977
      41 -81.5828      42 -81.1389      43 -81.1102      44 -81.8388      45 -81.3676
      46 -81.7109      47 -80.8228      48 -81.3902      49 -81.6297      50 -81.0305
      51 -81.8772      52 -81.2125      53 -80.9430      54 -80.9453      55 -81.5923
      56 -81.7978      57 -81.6545      58 -81.3729      59 -81.6327      60 -81.5937
      61 -81.3480      62 -81.8133      63 -73.6054      64 -72.2239      65 -72.1521
      66 -72.0495      67 -72.4550      68 -72.1334      69 -97.5849      70 -96.6287
      71 -96.2307      72 -96.2755      73 -96.1785      74 -96.2206      75 -96.3173
      76 -95.9371      77 -96.1696      78 -96.0978      79 -96.0811      80 -96.1289
      81 -96.0049      82 -96.4562      83 -96.1598
```

Here p = 0.738, and C = 0.060 V with a scatter of 0.053 V, so the correction is 0.153 − 0.7183 × (−0.262)² + 0.7183 × (0.738)² − (0.738)(0.060) − (+1)(−0.035) = +0.486 eV. Charge 0 then relaxes by (−836.6619 + (0.486)) − (−838.3775 + (0.000)) = 2.20 eV.

At charge −1, with the atoms of charge 0, VASP ended with these iterations and levels, in eV.

```
       N       E                     dE             d eps       ncg     rms          rms(c)
...
DAV:   3    -0.833300493254E+03    0.44512E-01   -0.61022E-01   720   0.287E+00    0.872E-01
DAV:   4    -0.833303062217E+03   -0.25690E-02   -0.85846E-02   840   0.106E+00    0.575E-01
DAV:   5    -0.833300755627E+03    0.23066E-02   -0.24007E-02   864   0.765E-01    0.283E-01
DAV:   6    -0.833300019430E+03    0.73620E-03   -0.10739E-02   904   0.425E-01    0.109E-01
DAV:   7    -0.833299418102E+03    0.60133E-03   -0.15113E-03   568   0.181E-01    0.450E-02
DAV:   8    -0.833299419407E+03   -0.13052E-05   -0.10109E-03   520   0.110E-01
   1 F= -.83329942E+03 E0= -.83329942E+03  d E =-.709197E-11

  free  energy   TOTEN  =      -833.29941941 eV
  energy  without entropy=     -833.29941941  energy(sigma->0) =     -833.29941941

 k-point     1 :       0.2300   -0.2300   -0.2500
  band No.  band energies     occupation
    289       0.2197      2.00000
    290       0.2539      2.00000
    291       0.3476      2.00000
    292       0.4311      2.00000
    293       0.8199      2.00000
    294       5.2878      2.00000
    295       5.5921      0.00000
    296       5.7182      0.00000
    297       5.7702      0.00000
    298       5.8407      0.00000
    299       5.9719      0.00000
    300       6.1208      0.00000
```

This single point took 9 min of wall time on 16 CPU cores. Its potentials at the atoms were these, and are compared with those of the old charge's relaxed cell. Its atoms are F 1 to 62, Ga 63 to 68 and Sb 69 to 83.

```
       1 -81.4029       2 -81.2879       3 -81.4637       4 -81.6088       5 -81.0394
       6 -81.2730       7 -81.8231       8 -80.8837       9 -82.0672      10 -81.3259
      11 -82.0122      12 -81.0559      13 -81.1701      14 -81.9562      15 -80.8498
      16 -81.2396      17 -81.8737      18 -81.9082      19 -81.9392      20 -82.0268
      21 -81.5084      22 -81.3805      23 -81.7790      24 -81.6409      25 -81.9876
      26 -81.2122      27 -81.6418      28 -81.8380      29 -81.1931      30 -82.0613
      31 -81.1703      32 -81.8962      33 -81.3131      34 -81.9054      35 -81.9059
      36 -81.0309      37 -81.1116      38 -81.2523      39 -81.9420      40 -81.7767
      41 -82.0543      42 -81.4394      43 -81.4938      44 -81.6168      45 -81.7190
      46 -81.8750      47 -81.2889      48 -81.8466      49 -81.8648      50 -80.8206
      51 -82.1075      52 -81.4125      53 -81.9204      54 -80.7340      55 -81.8948
      56 -82.1082      57 -80.7718      58 -81.2987      59 -81.5021      60 -81.9655
      61 -81.8288      62 -82.0212      63 -72.2425      64 -72.4797      65 -72.5324
      66 -72.4976      67 -72.4333      68 -72.4929      69 -93.3087      70 -96.3101
      71 -96.1358      72 -96.2883      73 -96.5500      74 -96.2106      75 -96.1452
      76 -96.4116      77 -96.2837      78 -96.3300      79 -96.2125      80 -96.5746
      81 -96.1300      82 -96.3047      83 -96.5841
```

Here p = 0.000, and C = −0.078 V with a scatter of 0.058 V, so the correction is 0.000 − 0.7183 × (0.000)² + 0.7183 × (−1.000)² − (−1.000)(−0.078) − (−1)(0.000) = +0.641 eV. Charge −1 then relaxes by (−833.2994 + (0.641)) − (−834.8447 + (0.153)) = 2.03 eV.

The level is the difference of the two formation energies, 8.34 − (4.64) = 3.71 eV above the valence band. Charge 0 is never the lowest, so it is metastable. No band shape: the two structures differ by up to 2.3 Å, by a rebuilding or a change of site, so absorption and emission needn't belong to one cycle.

| The carrier comes from or goes to the | Zero-phonon line (eV) | Absorption (eV) | Emission (eV) | Width at 300 K (eV) |
|---|---|---|---|---|
| conduction band | 5.91 − 3.71 = 2.21 | 2.21 + 2.20 = 4.41 ± 0.14 | 2.21 − 2.03 = 0.17 ± 0.06 |  |
| valence band | 3.71 | 3.71 + 2.03 = 5.74 ± 0.06 | 3.71 − 2.20 = 1.51 ± 0.14 |  |

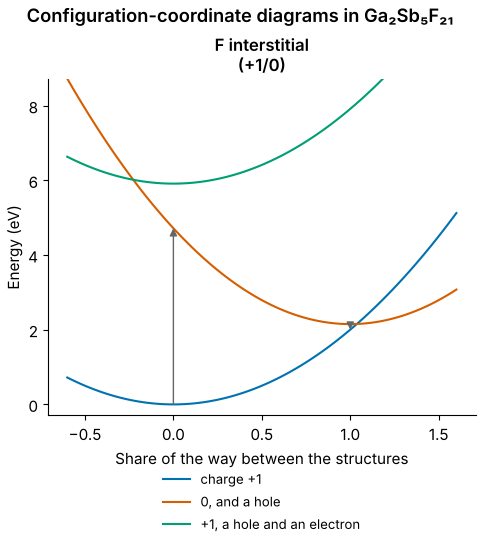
For one transition that has a band shape, each charge state's energy along the straight line between the two relaxed structures, drawn as a parabola through its two calculated points. The arrow up is absorption of an electron from the valence band into the defect, and any arrow down is emission as a hole is caught. The green curve is the blue one raised by the gap.

### Limits

Only two points fix each parabola, so a large change of structure is described roughly. No transition's strength was calculated, nor the rate at which it would pass without light, so these are where bands would lie and not how bright they would be. An absorption above the gap would be hidden by the crystal's own. The error bars leave out the cell's size and the functional. The Sb-on-Ga antisite (−1/−2) is left out, as the orbital that would be filled or emptied is centred far from the defect.
